# Simulated properties of Mn3Sn2SO9, polymorph S1 (part 2 of 2)

The nominal charges in Mn3Sn2SO9 are Mn +4, Sn +4, S -2 and O -2. A structure search gave the polymorphs and their orderings their names. “The learned potential” is the interatomic potential of that search. PET-MAD and PET-OMat are open learned potentials, and are named wherever they're used. These logs supplement a report on the compound, whose other calculations supply the inputs that aren't derived here.

S1, an ordered state, as relaxed in r²SCAN+rVV10 with no U, in fractional coordinates:
C2; a 16.096, b 5.346, c 8.696, α 90.0, β 97.5, γ 90.0
Mn 4c 0.743 0.523 0.379
Mn 4c 0.592 0.151 0.975
Mn 4c 0.593 0.608 0.573
Sn 4c 0.932 0.132 0.821
Sn 4c 0.921 0.630 0.635
S 4c 0.802 0.151 0.105
O 4c 0.644 0.793 0.370
O 4c 0.510 0.458 0.346
O 4c 0.985 0.476 0.837
O 4c 0.829 0.791 0.481
O 2b 0.000 0.455 0.500
O 2a 0.000 0.952 0.000
O 4c 0.674 0.812 0.746
O 4c 0.656 0.405 0.851
O 4c 0.643 0.329 0.201
O 4c 0.644 0.784 0.011
Mn has 5 or 6 O at 2.04–2.41 Å; Sn has 6 O at 2.02–2.19 Å; S–O contacts of 1.51–1.59 Å.
By those neighbours, the Mn polyhedra share corners, edges and faces with one another and form a three-dimensional network; the Sn polyhedra share corners and edges with one another and form sheets. All the bonds between cations and anions together form isolated groups and a three-dimensional network.

A calculation below may use another cell or other axes, or relax the structure again.

## Native point defects in polymorph S1 of Mn₃Sn₂SO₉

### The set-up

The host is state S1. Its space group is C2, with 30 atoms in its smallest cell.

Each defect is put in a supercell of 90 atoms, whose edges are 10.21, 11.36 and 11.36 Å and whose angles are 90.2°, 63.3° and 73.1°. A defect lies 10.21 Å from its nearest image. The supercell's vectors are the rows (−1, 0, −1), (−1, −1, 0) and (−2, 1, 0) in the small cell's. The cell is held at the perfect crystal's size and shape, as suits a dilute defect, and all the atoms move, with no symmetry imposed.

The energies are from VASP in r²SCAN+rVV10, with plane waves to 420 eV and lighter PAW datasets than the crystal's own relaxation had, as is usual for supercells. The supercell has one k-point, (0.230, 0.270, −0.167), chosen so that the waves of the shortest lattice vectors are small there, which is meant to average a defect level's dispersion. A second point, (0.188, 0.395, −0.167), is used to measure the error of that choice. VASP's output for the small cell, with these settings, ended as follows.

```
       N       E                     dE             d eps       ncg     rms          rms(c)
...
DAV:  12    -0.354469194463E+03    0.69137E-03   -0.53063E-02 18903   0.720E-01    0.105E+00
DAV:  13    -0.354468486293E+03    0.70817E-03   -0.21713E-02 18084   0.842E-01    0.473E-01
DAV:  14    -0.354471860737E+03   -0.33744E-02   -0.11755E-02 17400   0.413E-01    0.290E-01
DAV:  15    -0.354472089678E+03   -0.22894E-03   -0.21741E-03 17409   0.332E-01    0.994E-02
DAV:  16    -0.354472367665E+03   -0.27799E-03   -0.10796E-03 19245   0.130E-01    0.682E-02
DAV:  17    -0.354472349586E+03    0.18078E-04   -0.11705E-04 15339   0.451E-02    0.429E-02
DAV:  18    -0.354472372735E+03   -0.23149E-04   -0.12287E-04 16032   0.473E-02    0.321E-02
DAV:  19    -0.354472375656E+03   -0.29202E-05   -0.33045E-05  9957   0.204E-02
   1 F= -.35447238E+03 E0= -.35447238E+03  d E =-.221338E-48  mag=    -0.0000

  free  energy   TOTEN  =      -354.47237566 eV
  energy  without entropy=     -354.47237566  energy(sigma->0) =     -354.47237566
```

The perfect supercell's runs took 8 min of wall time on 16 CPU cores. VASP's last iterations for it, and its energy in eV, were these.

```
       N       E                     dE             d eps       ncg     rms          rms(c)
...
DAV:   5    -0.106340874015E+04   -0.53610E-02   -0.68516E-02  1712   0.648E-01    0.535E-01
DAV:   6    -0.106340852929E+04    0.21085E-03   -0.47951E-03  2136   0.168E-01    0.468E-01
DAV:   7    -0.106340802505E+04    0.50424E-03   -0.13449E-03  1512   0.109E-01    0.360E-01
DAV:   8    -0.106340780360E+04    0.22145E-03   -0.63120E-03  1856   0.225E-01    0.174E-01
DAV:   9    -0.106340744909E+04    0.35451E-03   -0.20495E-03  1856   0.144E-01    0.121E-01
DAV:  10    -0.106340747687E+04   -0.27786E-04   -0.12777E-03  1432   0.771E-02
   1 F= -.10634075E+04 E0= -.10634075E+04  d E =-.206961E-50  mag=    -0.0000

  free  energy   TOTEN  =     -1063.40747687 eV
  energy  without entropy=    -1063.40747687  energy(sigma->0) =    -1063.40747687
```

With the second sampling of k, which measures the error of the first, it gave this.

```
   1 F= -.10633734E+04 E0= -.10633734E+04  d E =-.401303E-11  mag=     0.0000
```

Its levels round the gap, in eV, were these.

```
 spin component 1
 k-point     1 :       0.2300    0.2700   -0.1670
  band No.  band energies     occupation
    376       4.7819      1.00000
    377       4.8616      1.00000
    378       4.8827      1.00000
    379       4.9270      1.00000
    380       4.9416      1.00000
    381       4.9555      1.00000
    382       7.6907      0.00000
    383       8.6225      0.00000
    384       8.6359      0.00000
    385       8.6472      0.00000
    386       9.0009      0.00000
    387       9.0278      0.00000
 spin component 2
 k-point     1 :       0.2300    0.2700   -0.1670
  band No.  band energies     occupation
    376       4.7904      1.00000
    377       4.8485      1.00000
    378       4.8792      1.00000
    379       4.9180      1.00000
    380       4.9185      1.00000
    381       4.9527      1.00000
    382       7.6753      0.00000
    383       8.6396      0.00000
    384       8.6593      0.00000
    385       8.6952      0.00000
    386       8.9561      0.00000
    387       8.9683      0.00000
```

It printed this electrostatic potential at each atom, as an electron's energy in eV. Its atoms are O 1 to 54, S 55 to 60, Mn 61 to 78 and Sn 79 to 90.

```
       1 -73.2230       2 -73.1613       3 -73.2806       4 -72.7271       5 -72.9511
       6 -73.2068       7 -73.4468       8 -73.2943       9 -72.7305      10 -73.1683
      11 -74.4274      12 -74.4109      13 -74.1268      14 -74.1209      15 -72.8100
      16 -74.5119      17 -74.5010      18 -72.8128      19 -73.2230      20 -73.1614
      21 -73.2807      22 -72.7269      23 -72.9511      24 -73.2069      25 -73.4468
      26 -73.2944      27 -72.7305      28 -73.1682      29 -74.4273      30 -74.4111
      31 -74.1269      32 -74.1209      33 -72.8100      34 -74.5120      35 -74.5010
      36 -72.8129      37 -73.2231      38 -73.1611      39 -73.2808      40 -72.7270
      41 -72.9510      42 -73.2068      43 -73.4468      44 -73.2944      45 -72.7305
      46 -73.1683      47 -74.4273      48 -74.4109      49 -74.1269      50 -74.1209
      51 -72.8100      52 -74.5119      53 -74.5010      54 -72.8129      55 -92.4986
      56 -92.5077      57 -92.4986      58 -92.5078      59 -92.4987      60 -92.5078
      61 -73.3399      62 -73.2885      63 -73.2863      64 -73.3423      65 -73.1970
      66 -73.1851      67 -73.3398      68 -73.2885      69 -73.2862      70 -73.3422
      71 -73.1969      72 -73.1852      73 -73.3397      74 -73.2886      75 -73.2862
      76 -73.3422      77 -73.1970      78 -73.1852      79-106.7451      80-106.5019
      81-106.4995      82-106.7440      83-106.7452      84-106.5020      85-106.4995
      86-106.7440      87-106.7451      88-106.5020      89-106.4995      90-106.7440
```

With these settings the largest force in the small cell was 0.171 eV/Å, so its atoms were relaxed again, which left 0.014 eV/Å on a 5×3×3 mesh. All the work on the small cell took 83 min of wall time on 60 CPU cores. The perfect supercell's energy is −1063.4075 eV, or −11.8156 eV per atom, against −354.4724/30 = −11.8157 from the small cell on that mesh. Defects are compared with the perfect supercell, and the second sampling shows how much of that difference cancels. The ions' moments start with 3 Mn up and 3 Mn down in the cell of 30 atoms, an order taken from the study of its magnetism. A Hubbard term is added, with U − J = 1.7 eV on the d shell of Mn (fitted so that the shell has HSE06's moment), in the crystal and in every phase that holds that element.

A defect's formation energy is

E_f = E_defect − E_perfect + E_corr − Σ n_i μ_i + q (E_v + E_F),

where n_i atoms of element i are added from a reservoir at the chemical potential μ_i, q is the defect's charge, E_v is the top of the valence band, E_F is the Fermi level above it, and E_corr removes what the charge owes to the cell's finite size. The sections that follow find each term.

### The band edges and the screening

These are the small cell's levels, in eV, at the k-points that hold the valence band's top and the conduction band's bottom.

```
 spin component 1
 k-point    22 :      -0.4000   -0.3333    0.3333
  band No.  band energies     occupation
    124       4.6270      1.00000
    125       4.6710      1.00000
    126       4.8429      1.00000
    127       4.9839      1.00000
    128       8.7649      0.00000
    129       9.2149      0.00000
    130       9.3072      0.00000

 spin component 2
 k-point     1 :       0.0000    0.0000    0.0000
  band No.  band energies     occupation
    125       4.7278      1.00000
    126       4.8421      1.00000
    127       4.9263      1.00000
    128       7.3578      0.00000
    129       8.8739      0.00000
    130       9.3571      0.00000
    131       9.5767      0.00000
```

In the small cell the valence band's top is at 4.984 eV and the conduction band's bottom at 7.358 eV, from the cell's mean electrostatic potential. That is a gap of 2.37 eV with the Hubbard term, against 1.52 eV with the fuller PAW datasets and cutoff of the crystal's own relaxation and no such term, where the spins were also parallel.

The edges aren't shifted to a hybrid functional's here, so E_v = 4.984 eV and the gap of 2.37 eV are those of r²SCAN+rVV10+U. The calculation of the optical properties, which has its error bar, gave this polymorph an HSE06 gap of 3.34 eV, 0.97 eV wider than the one used here. So a level's distance from an edge may be off by about that much, and the free carriers are probably overcounted.

A charged defect is screened by both the electrons and the relaxed ions, so its correction needs the static permittivity.

The tensor is the one that DFT gave for this polymorph's dielectric response, and its principal values are 10.3, 10.8 and 13.4.

| Static permittivity | x | y | z |
|---|---|---|---|
| x | 10.75 | 0.00 | 1.07 |
| y | 0.00 | 10.82 | 0.00 |
| z | 1.07 | 0.00 | 12.91 |

### The chemical potentials

The potentials must add up to the crystal's energy, and mustn't be so high that another phase would grow instead. From the competing phases that the structure search had relaxed in its learned potential, those that bound this region were picked, with the pure elements, and calculated with the supercells' settings. Each takes the form that that potential puts lowest at 0 K, or a nearly equal one, so molecular elements are solids or lone molecules with no thermal energy. A U suits ions and not metals, so the pure metals that have one, and their alloys, may be far too high, the more so if they ran without moments. That shifts their Δμ and every value against the pure elements, but cancels under any condition that those phases don't bound. A phase whose cell had already been relaxed in DFT, for the crystal's stability, keeps that cell, and only its atoms move.

VASP's last line for each phase is this, with the cell that it's for.

```
S1Mn1           1 F= -.23974209E+02 E0= -.23974208E+02  d E =-.103060E-05  mag=     4.9999
O8S2Mn2         1 F= -.11134082E+03 E0= -.11134082E+03  d E =-.219048E-24  mag=     9.9999
Mn6O8           1 F= -.15827755E+03 E0= -.15827755E+03  d E =-.429538E-23  mag=    25.9999
O6Mn2Sn2        1 F= -.13072483E+03 E0= -.13072483E+03  d E =-.297918E-13  mag=    10.0001
Mn29            1 F= -.38036341E+03 E0= -.38031481E+03  d E =-.972098E-01  mag=   113.2269
Sn2O4           1 F= -.83340218E+02 E0= -.83340218E+02  d E =-.624533E-23
O8Mn4Sn2        1 F= -.17792486E+03 E0= -.17792465E+03  d E =-.436029E-03  mag=    20.0003
S32             1 F= -.25209725E+03 E0= -.25209725E+03  d E =-.267840E-29
O2              1 F= -.11352063E+02 E0= -.11352063E+02  d E =-.307837E-23  mag=     2.0000
Sn2             1 F= -.48676828E+02 E0= -.48676575E+02  d E =-.505333E-03
```

A phase's energy is its E0 over its atoms, and its formation energy is that less the pure elements' in the same proportions. For the crystal that is −11.8157 − (0.2000 × (−13.1143) + 0.1333 × (−24.3383) + 0.0667 × (−7.8780) + 0.6000 × (−5.6760)) = −2.017 eV per atom.

| Phase | Space group | Energy (eV/atom) | Formation energy (eV/atom) | In the learned potential | Source | Wall time |
|---|---|---|---|---|---|---|
| MnS | Fm-3m | −11.9871 | −1.491 | −1.123 | DFT | 35 s on 16 CPU cores, with the cell held |
| MnSO₄ | Cmcm | −9.2784 | −1.996 | −1.859 | DFT | 3 min on 16 CPU cores, with the cell held |
| Mn₃O₄ | I4_1/amd | −11.3055 | −2.442 | −2.063 | DFT | 5 min on 16 CPU cores, with the cell's relaxation |
| MnSnO₃ | R-3 | −13.0725 | −2.176 | −2.002 | DFT | 3 min on 16 CPU cores, with the cell held |
| Mn | I-43m | −13.1143 | 0.000 | 0.000 | DFT | 134 min on 60 CPU cores, with the cell's relaxation |
| SnO₂ | P4_2/mnm | −13.8900 | −1.993 | −1.961 | DFT | 2 min on 16 CPU cores, with the cell's relaxation |
| Mn₂SnO₄ | Imma | −12.7089 | −2.242 | −2.014 | DFT | 20 min on 16 CPU cores, with the cell held |
| S | Fddd | −7.8780 | 0.000 | 0.000 | DFT | 8 min on 60 CPU cores, with the cell's relaxation |
| O | a lone molecule | −5.6760 | 0.000 | 0.000 | DFT | 9 min on 16 CPU cores, with the cell held |
| Sn | Fd-3m | −24.3383 | 0.000 | 0.000 | DFT | 2 min on 16 CPU cores, with the cell's relaxation |
| Mn₃Sn₂SO₉ | C2 | −11.8157 | −2.017 |  | DFT |  |

With these settings the crystal lies 88 meV per atom above a mixture of MnS, MnSO₄, Mn₃O₄ and SnO₂, so no chemical potentials make it stable. A choice has to be made, and the one made here is to raise every other phase by those 88 meV per atom. The crystal then just touches that mixture, and the potentials can move only as far as the mixture's own can. This describes a metastable crystal that is kept from splitting, and a potential can exceed its pure element's by that much.

Writing Δμ for a potential less the pure element's, the crystal requires 0.2000 Δμ(Mn) + 0.1333 Δμ(Sn) + 0.0667 Δμ(S) + 0.6000 Δμ(O) = −2.017 eV. The region's corners are these, in eV.

| Δμ(Mn) | Δμ(Sn) | Δμ(S) | Δμ(O) | Phases that it touches |
|---|---|---|---|---|
| −2.61 | −1.40 | −0.19 | −2.16 | MnS, MnSO₄, Mn₃O₄, SnO₂ |

So the neighbouring phases leave the potentials no room, and there is only one condition, fixed by those rival phases.

### Choosing each defect's site

The small cell has 16 distinct sites, and the widest corners of the atoms' Voronoi cells give 8 distinct voids. Its vectors are (0.000, −5.346, 0.000), (8.048, −2.673, −0.024) and (−1.112, 0.000, 8.625) Å.

| Site | Fractional coordinates | In the small cell | Nearest atom (Å) |
|---|---|---|---|
| Mn1 | 0.220 0.513 0.621 | 2 |  |
| Mn2 | 0.441 0.816 0.025 | 2 |  |
| Mn3 | 0.984 0.815 0.428 | 2 |  |
| Sn1 | 0.800 0.135 0.179 | 2 |  |
| Sn2 | 0.290 0.159 0.366 | 2 |  |
| S1 | 0.651 0.396 0.895 | 2 |  |
| O1 | 0.851 0.711 0.630 | 2 |  |
| O2 | 0.052 0.979 0.654 | 2 |  |
| O3 | 0.508 0.031 0.163 | 2 |  |
| O4 | 0.038 0.342 0.520 | 2 |  |
| O5 | 0.545 0.000 0.500 | 1 |  |
| O6 | 0.048 0.000 0.000 | 1 |  |
| O7 | 0.861 0.652 0.254 | 2 |  |
| O8 | 0.250 0.688 0.149 | 2 |  |
| O9 | 0.315 0.713 0.799 | 2 |  |
| O10 | 0.860 0.711 0.989 | 2 |  |
| void 1 | 0.293 0.163 0.700 | 2 | 2.23 |
| void 2 | 0.182 0.485 0.369 | 2 | 2.19 |
| void 3 | 0.636 0.505 0.141 | 2 | 2.15 |
| void 4 | 0.812 0.556 0.792 | 2 | 2.1 |
| void 5 | 0.759 0.127 0.814 | 2 | 2.07 |
| void 6 | 0.640 0.580 0.076 | 2 | 2.06 |
| void 7 | 0.404 0.239 0.563 | 2 | 1.93 |
| void 8 | 0.589 0.427 0.559 | 2 | 1.93 |

Every vacancy, interstitial and antisite was first relaxed, shaken and neutral, in the potential PET-MAD, with the far atoms held, and the lowest site of each kind went on to DFT. Cations and anions were put on one another's sites only where their electronegativities are close. Such a potential knows no charge states, so a charged defect may prefer another site. The table gives the energy that it returned for each, in eV, with a star where the relaxation hadn't ended. The perfect supercell's was −666.833.

| Defect | Sites | Chosen |
|---|---|---|
| Mn vacancy | Mn1 −656.356; Mn2 −657.380; Mn3 −656.713 | Mn2 |
| Mn interstitial | void 1 −674.965; void 2 −674.286; void 3 −675.501*; void 4 −674.963*; void 5 −673.737; void 6 −675.585*; void 7 −674.187; void 8 −674.525* | void 6 |
| Mn-on-Sn antisite | Sn1 −672.526; Sn2 −672.435 | Sn1 |
| Sn vacancy | Sn1 −661.513; Sn2 −662.011 | Sn2 |
| Sn interstitial | void 1 −670.416; void 2 −669.616*; void 3 −670.307; void 4 −669.953; void 5 −669.127*; void 6 −670.019; void 7 −669.926; void 8 −669.016* | void 1 |
| Sn-on-Mn antisite | Mn1 −661.317; Mn2 −661.716; Mn3 −660.735 | Mn2 |
| S vacancy | S1 −661.281 | S1 |
| S interstitial | void 1 −671.590; void 2 −669.324*; void 3 −671.389*; void 4 −670.286; void 5 −669.716*; void 6 −670.578*; void 7 −671.628; void 8 −668.677* | void 7 |
| S-on-O antisite | O1 −662.885; O2 −662.404; O3 −662.979; O4 −662.698; O5 −662.127; O6 −661.389; O7 −663.597; O8 −663.530; O9 −663.484; O10 −663.608 | O10 |
| O vacancy | O1 −657.632; O2 −657.621; O3 −657.412; O4 −657.197; O5 −658.476; O6 −658.010; O7 −657.974; O8 −657.864; O9 −657.466; O10 −658.211 | O5 |
| O interstitial | void 1 −673.961; void 2 −674.980*; void 3 −673.805; void 4 −674.017*; void 5 −673.618*; void 6 −673.387*; void 7 −672.968; void 8 −671.063 | void 2 |
| O-on-S antisite | S1 −665.725 | S1 |

Together these 64 relaxations took 3 min of wall time on 60 CPU cores.

As a check on that choice, the same relaxations were made in PET-OMat. The two potentials move the perfect crystal's atoms from DFT's places by 0.50 and 0.04 Å (root mean square). Where the second prefers another site, that one went to DFT too, and the lower energy counts.

| Defect | Sites |
|---|---|
| Mn vacancy | Mn1 −596.942; Mn2 −596.714; Mn3 −596.836 |
| Mn interstitial | void 1 −613.416; void 2 −613.183*; void 3 −613.056*; void 4 −612.822; void 5 −611.068; void 6 −612.934*; void 7 −613.377; void 8 −613.223 |
| Mn-on-Sn antisite | Sn1 −610.865; Sn2 −610.381 |
| Sn vacancy | Sn1 −598.804; Sn2 −597.998 |
| Sn interstitial | void 1 −607.425; void 2 −607.871; void 3 −607.484; void 4 −607.780*; void 5 −606.433*; void 6 −607.443; void 7 −607.344; void 8 −607.859 |
| Sn-on-Mn antisite | Mn1 −601.922; Mn2 −601.869; Mn3 −601.947 |
| S vacancy | S1 −599.323 |
| S interstitial | void 1 −607.537; void 2 −608.500*; void 3 −607.881; void 4 −608.239; void 5 −606.947*; void 6 −608.358; void 7 −608.658; void 8 −607.466 |
| S-on-O antisite | O1 −603.184; O2 −602.811; O3 −603.166; O4 −603.877; O5 −603.488; O6 −602.159; O7 −603.408; O8 −603.363; O9 −603.215; O10 −603.188 |
| O vacancy | O1 −598.534; O2 −598.867; O3 −599.144; O4 −598.824; O5 −598.728; O6 −599.169; O7 −598.965; O8 −599.563; O9 −598.998; O10 −599.203 |
| O interstitial | void 1 −610.579; void 2 −611.459; void 3 −611.000; void 4 −611.139; void 5 −610.526; void 6 −613.510; void 7 −610.973; void 8 −611.484 |
| O-on-S antisite | S1 −603.240 |

Together these 64 relaxations took 2 min of wall time on 60 CPU cores.

### How a charged supercell is read

A charged supercell has a neutralising background, and its charge meets its own images. The correction is that of Kumagai and Oba: the energy of a point charge's lattice in the permittivity above is taken away, and so is q times the constant by which the potential at the far atoms differs from that point charge's. The scatter about that constant, to which strain, shifted layers and any carrier held far from the defect also add, goes into the error bar. One thing is added to their method. A host atom whose potential misses the far atoms' median by over 1.5 V, and five times their median miss, has usually changed its charge or its bonds. So it and its nearest neighbours aren't counted among the far atoms.

Each defect's orbitals are measured from the perfect supercell's highest filled level, 4.956 eV, after aligning the two cells' mean potentials. Those well inside its gap, which ends at 2.72 eV on this scale, are listed, with the last filled and first empty ones. That highest level isn't E_v, since the supercell's one k-point misses the true band edges. In the same functional those lie at 0.03 and 2.40 eV on this scale. Atoms are numbered as in each supercell.

An orbital spans 1/Σw² atoms, where w are its shares in the atoms' spheres. The perfect supercell's highest filled and lowest empty orbitals span 15.7 and 61.6. A carrier counts as gone to a band if its orbital spans over 40% as many atoms as that band's, and lies no more than 0.35 eV into the gap from it. If the orbital closely resembles the band's own, twice that depth is allowed. An orbital that spans at most 12 atoms, and is centred within 3.2 Å of the defect, always counts as the defect's own. So does one that is mostly on a single ion, or whose band's edge is itself a level of single ions.

### The defects, one by one

Each energy's error bar adds these in quadrature, in this order: its change with the second sampling of k, the charge times the scatter of the far atoms' potentials, and the energy that the optimiser still expected to gain, or that of the last three steps where a large force was left. The sum goes up to the next 0.01 eV, unless it's within 0.003 eV of the one below, and is never under 0.01 eV. In VASP's lines F is the free energy and E0 the energy without smearing, which is the one used, and the count of steps starts again whenever the program did. Each defect's first charges were guessed from its ions' nominal charges or valence electrons, and go up to three steps towards neutral or just past it. The cheaper defects at least got a further charge where the last was stable and wouldn't repel another carrier, or lost a carrier to a band, and some a second start where two charges had relaxed to different structures. Where a cation can lose or gain a lone pair, a charge two away from the nominal one was also started that way, though its carriers may have ended elsewhere, as its orbitals show. A transition level's error bar is found in the same way, from the difference of its two states' changes with k and from their other parts, over the change of charge.

The nominal charges, +4 for Mn, +4 for Sn, −2 for S and −2 for O, balance the formula and choose the charges and dopants that are tried. They needn't be the ions' real ones.

#### The Mn vacancy, on site Mn2

##### Charge 0

VASP printed this energy after each step of the relaxation, in eV, and then these last iterations.

```
   1 F= -.10387411E+04 E0= -.10387355E+04  d E =-.112553E-01  mag=     3.8538
   1 F= -.10427570E+04 E0= -.10427501E+04  d E =-.104276E+04  mag=     3.6018
   2 F= -.10435835E+04 E0= -.10435770E+04  d E =-.104358E+04  mag=     3.4028
   3 F= -.10440633E+04 E0= -.10440563E+04  d E =-.104406E+04  mag=     3.2825
   4 F= -.10442506E+04 E0= -.10442457E+04  d E =-.104425E+04  mag=     3.0787
   5 F= -.10444015E+04 E0= -.10443989E+04  d E =-.104440E+04  mag=     2.9532
   6 F= -.10445102E+04 E0= -.10445102E+04  d E =-.104451E+04  mag=     2.9566
   7 F= -.10445648E+04 E0= -.10445648E+04  d E =-.104456E+04  mag=     3.0005
   8 F= -.10446067E+04 E0= -.10446067E+04  d E =-.104461E+04  mag=     3.0003
   9 F= -.10446725E+04 E0= -.10446725E+04  d E =-.104467E+04  mag=     2.9997
  10 F= -.10446806E+04 E0= -.10446806E+04  d E =-.104468E+04  mag=     3.0001
  11 F= -.10446924E+04 E0= -.10446924E+04  d E =-.104469E+04  mag=     3.0008
  12 F= -.10446989E+04 E0= -.10446989E+04  d E =-.104470E+04  mag=     3.0005
  13 F= -.10447064E+04 E0= -.10447064E+04  d E =-.104471E+04  mag=     2.9993
  14 F= -.10447126E+04 E0= -.10447126E+04  d E =-.104471E+04  mag=     3.0000
  15 F= -.10447189E+04 E0= -.10447189E+04  d E =-.104472E+04  mag=     3.0003
  16 F= -.10447219E+04 E0= -.10447219E+04  d E =-.104472E+04  mag=     2.9996
  17 F= -.10447216E+04 E0= -.10447216E+04  d E =-.104472E+04  mag=     3.0000
  18 F= -.10447261E+04 E0= -.10447261E+04  d E =-.104473E+04  mag=     2.9999
  19 F= -.10447231E+04 E0= -.10447231E+04  d E =-.104472E+04  mag=     3.0002
  20 F= -.10447267E+04 E0= -.10447267E+04  d E =-.104473E+04  mag=     2.9999
   1 F= -.10447274E+04 E0= -.10447274E+04  d E =-.123310E-27  mag=     3.0000

       N       E                     dE             d eps       ncg     rms          rms(c)
...
DAV:   5    -0.104472875857E+04   -0.65547E-02   -0.99144E-02  1672   0.683E-01    0.610E-01
DAV:   6    -0.104472847452E+04    0.28405E-03   -0.71136E-03  2144   0.202E-01    0.512E-01
DAV:   7    -0.104472763398E+04    0.84054E-03   -0.25874E-03  1680   0.146E-01    0.381E-01
DAV:   8    -0.104472761295E+04    0.21026E-04   -0.59431E-03  1712   0.216E-01    0.196E-01
DAV:   9    -0.104472739973E+04    0.21322E-03   -0.18453E-03  1760   0.132E-01    0.131E-01
DAV:  10    -0.104472744242E+04   -0.42696E-04   -0.62512E-04  1176   0.690E-02
   1 F= -.10447274E+04 E0= -.10447274E+04  d E =-.123310E-27  mag=     3.0000

  free  energy   TOTEN  =     -1044.72744242 eV
  energy  without entropy=    -1044.72744242  energy(sigma->0) =    -1044.72744242
```

It has 4 holes more than the nominal charges would give. It started from PET-MAD's structure, with the bonds round one or two ions bent to hold the extra charge, slightly shaken. In 22 steps F fell by 5.99 eV, E0 ended at −1044.7274 eV, and the largest force ended at 0.044 eV/Å. The cell's moment is 3.00 μB, against 0.00 without the defect. The relaxation and the second sampling of k took 140 min of wall time on 16 CPU cores.

Its atoms are O 1 to 54, S 55 to 60, Mn 61 to 77 and Sn 78 to 89. These are the relaxed atoms nearest to the defect, and any others that moved far, with the moments that VASP found in their spheres.

| Atom | From the defect (Å) | Offset x, y, z (Å) | Moved (Å) | Moment (μB) |
|---|---|---|---|---|
| O16 | 2.18 | −0.85 −1.98 −0.32 | 0.04 | 0.00 |
| O21 | 2.24 | 1.62 −0.94 1.22 | 0.05 | 0.02 |
| O49 | 2.25 | −1.21 1.47 1.19 | 0.17 | 0.00 |
| O43 | 2.26 | 1.54 1.65 −0.16 | 0.06 | 0.02 |
| O8 | 2.47 | 1.46 −0.93 −1.77 | 0.16 | 0.02 |
| O15 | 2.60 | −0.78 1.14 −2.20 | 0.38 | −0.05 |
| Mn74 | 2.80 | 2.77 −0.02 −0.40 | 0.24 | 4.59 |
| Sn89 | 3.06 | 0.59 2.52 −1.63 | 0.14 | 0.01 |
| O47 | 3.18 | −1.51 −1.92 2.04 | 0.14 | 0.01 |
| Sn81 | 3.24 | 0.53 −2.69 −1.72 | 0.12 | 0.01 |
| S56 | 3.29 | −1.81 −2.66 0.69 | 0.02 | 0.00 |
| S60 | 3.37 | −1.84 2.73 0.74 | 0.07 | 0.00 |
| S55 | 3.38 | −3.18 0.08 −1.15 | 0.10 | 0.01 |
| Sn80 | 3.48 | 0.64 −0.09 −3.42 | 0.06 | 0.02 |
| Mn76 | 4.61 | −0.38 −2.83 3.62 | 0.17 | 3.85 |
| O9 | 4.94 | −0.46 0.94 −4.83 | 0.31 | −0.01 |

VASP's levels round the last filled one were these, in eV.

```
 spin component 1
 k-point     1 :       0.2300    0.2700   -0.1670
  band No.  band energies     occupation
    371       4.4864      1.00000
    372       4.5652      1.00000
    373       4.6426      1.00000
    374       4.7100      1.00000
    375       4.9061      1.00000
    376       5.0479      1.00000
    377       5.5194      0.00000
    378       5.6944      0.00000
    379       7.4597      0.00000
    380       8.3371      0.00000
    381       8.3940      0.00000
    382       8.4452      0.00000
 spin component 2
 k-point     1 :       0.2300    0.2700   -0.1670
  band No.  band energies     occupation
    368       4.5085      1.00000
    369       4.5778      1.00000
    370       4.6231      1.00000
    371       4.6712      1.00000
    372       4.7425      1.00000
    373       4.7923      1.00000
    374       7.2852      0.00000
    375       7.4816      0.00000
    376       7.6491      0.00000
    377       7.6952      0.00000
    378       7.8970      0.00000
    379       7.9909      0.00000
```

The mean potential at the atoms differs from the perfect cell's so that +0.264 eV is added to each, and the perfect cell's highest filled level, 4.956 eV, is taken away. The shares are from VASP's projections on the atoms.

| Spin | Band | Level (eV) | Filling | Atoms spanned | Largest shares |
|---|---|---|---|---|---|
| up | 375 | 0.21 | 1.00 | 3 | Mn74 56%, O21 12%, O43 4% |
| up | 376 | 0.36 | 1.00 | 3.5 | Mn74 51%, Mn67 9%, O8 7% |
| up | 377 | 0.83 | 0.00 | 2.8 | Mn76 58%, O9 9%, O41 7% |
| up | 378 | 1.00 | 0.00 | 3.1 | Mn61 54%, O15 10%, O37 8% |
| down | 373 | 0.10 | 1.00 | 6.1 | Mn75 36%, Mn62 12%, O45 6% |
| down | 374 | 2.59 | 0.00 | 4.4 | Mn61 47%, Mn76 3%, Sn80 3% |

E_defect − E_perfect = −1044.7274 − (−1063.4075) = 18.680 eV.

With the second sampling of k the same atoms gave this.

```
   1 F= -.10446971E+04 E0= -.10446971E+04  d E =-.422411E-26  mag=     3.0000
```

There the difference is −1044.6971 − (−1063.3734) = 18.676 eV. The error bar is √(0.004² + 0.001²), which is rounded to 0.01 eV.

Against the pure elements, with E_F = 0, E_f = 18.680 + (−13.114) = 5.57 ± 0.01 eV. It becomes 5.57 + (−2.61) = 2.95 eV when fixed by the rival phases.

##### Charge −1

VASP printed this energy after each step of the relaxation, in eV, and then these last iterations.

```
   1 F= -.10371671E+04 E0= -.10371634E+04  d E =-.740357E-02  mag=     4.2444
   1 F= -.10384126E+04 E0= -.10384098E+04  d E =-.103841E+04  mag=     4.2110
   2 F= -.10393204E+04 E0= -.10393188E+04  d E =-.103932E+04  mag=     4.0002
   3 F= -.10394884E+04 E0= -.10394864E+04  d E =-.103949E+04  mag=     4.0222
   4 F= -.10396241E+04 E0= -.10396222E+04  d E =-.103962E+04  mag=     4.0012
   5 F= -.10396783E+04 E0= -.10396783E+04  d E =-.103968E+04  mag=     3.9907
   6 F= -.10397370E+04 E0= -.10397370E+04  d E =-.103974E+04  mag=     4.0006
   7 F= -.10397721E+04 E0= -.10397721E+04  d E =-.103977E+04  mag=     4.0005
   8 F= -.10397849E+04 E0= -.10397849E+04  d E =-.103978E+04  mag=     3.9996
   9 F= -.10397920E+04 E0= -.10397920E+04  d E =-.103979E+04  mag=     3.9998
  10 F= -.10397949E+04 E0= -.10397949E+04  d E =-.103979E+04  mag=     4.0005
  11 F= -.10397964E+04 E0= -.10397964E+04  d E =-.103980E+04  mag=     4.0004
  12 F= -.10397963E+04 E0= -.10397963E+04  d E =-.103980E+04  mag=     3.9990
  13 F= -.10397976E+04 E0= -.10397976E+04  d E =-.103980E+04  mag=     3.9999
  14 F= -.10397976E+04 E0= -.10397976E+04  d E =-.103980E+04  mag=     4.0004
  15 F= -.10397991E+04 E0= -.10397991E+04  d E =-.103980E+04  mag=     3.9998
  16 F= -.10397993E+04 E0= -.10397993E+04  d E =-.103980E+04  mag=     3.9997
  17 F= -.10398002E+04 E0= -.10398002E+04  d E =-.103980E+04  mag=     4.0000
   1 F= -.10397999E+04 E0= -.10397999E+04  d E =-.277472E-35  mag=     4.0000

       N       E                     dE             d eps       ncg     rms          rms(c)
...
DAV:   4    -0.103980136875E+04    0.77021E-01   -0.16228E-01  2368   0.202E+00    0.796E-01
DAV:   5    -0.103980285519E+04   -0.14864E-02   -0.10902E-01  1840   0.811E-01    0.661E-01
DAV:   6    -0.103980134751E+04    0.15077E-02   -0.15407E-02  2120   0.303E-01    0.462E-01
DAV:   7    -0.103980025116E+04    0.10964E-02   -0.36154E-03  1920   0.234E-01    0.309E-01
DAV:   8    -0.103979996662E+04    0.28454E-03   -0.44729E-03  1952   0.200E-01    0.166E-01
DAV:   9    -0.103979985566E+04    0.11096E-03   -0.12262E-03  1448   0.104E-01
   1 F= -.10397999E+04 E0= -.10397999E+04  d E =-.277472E-35  mag=     4.0000

  free  energy   TOTEN  =     -1039.79985566 eV
  energy  without entropy=    -1039.79985566  energy(sigma->0) =    -1039.79985566
```

It has 3 holes more than the nominal charges would give. It started from the perfect crystal's positions, with the bonds round one or two ions bent to hold the extra charge, slightly shaken. In 19 steps F fell by 2.63 eV, E0 ended at −1039.7999 eV, and the largest force ended at 0.097 eV/Å. The cell's moment is 4.00 μB, against 0.00 without the defect. The relaxation and the second sampling of k took 30 min of wall time on 16 CPU cores.

Its atoms are O 1 to 54, S 55 to 60, Mn 61 to 77 and Sn 78 to 89. These are the relaxed atoms nearest to the defect, and any others that moved far, with the moments that VASP found in their spheres.

| Atom | From the defect (Å) | Offset x, y, z (Å) | Moved (Å) | Moment (μB) |
|---|---|---|---|---|
| O16 | 2.16 | −0.81 −1.97 −0.31 | 0.01 | 0.00 |
| O49 | 2.21 | −1.13 1.47 1.20 | 0.18 | 0.00 |
| O21 | 2.23 | 1.58 −1.01 1.21 | 0.09 | 0.02 |
| O43 | 2.27 | 1.53 1.66 −0.27 | 0.06 | 0.01 |
| O15 | 2.44 | −0.69 1.01 −2.11 | 0.20 | 0.02 |
| O8 | 2.47 | 1.59 −0.90 −1.67 | 0.16 | −0.02 |
| Mn74 | 2.60 | 2.59 −0.01 −0.28 | 0.45 | 3.87 |
| Sn89 | 3.14 | 0.51 2.56 −1.74 | 0.11 | 0.01 |
| O47 | 3.15 | −1.58 −1.85 2.00 | 0.06 | −0.01 |
| Sn81 | 3.23 | 0.60 −2.70 −1.67 | 0.11 | 0.01 |
| S56 | 3.27 | −1.79 −2.65 0.67 | 0.04 | 0.00 |
| S60 | 3.32 | −1.80 2.69 0.75 | 0.05 | 0.00 |
| Sn80 | 3.40 | 0.61 −0.06 −3.34 | 0.05 | 0.01 |
| S55 | 3.41 | −3.21 0.00 −1.14 | 0.04 | 0.01 |
| O36 | 3.76 | 3.44 0.80 1.29 | 0.32 | −0.07 |

VASP's levels round the last filled one were these, in eV.

```
 spin component 1
 k-point     1 :       0.2300    0.2700   -0.1670
  band No.  band energies     occupation
    372       4.4800      1.00000
    373       4.5763      1.00000
    374       4.6119      1.00000
    375       4.6904      1.00000
    376       4.7662      1.00000
    377       5.0269      1.00000
    378       5.6885      0.00000
    379       7.4858      0.00000
    380       8.3958      0.00000
    381       8.4116      0.00000
    382       8.4908      0.00000
    383       8.7867      0.00000
 spin component 2
 k-point     1 :       0.2300    0.2700   -0.1670
  band No.  band energies     occupation
    368       4.5267      1.00000
    369       4.6307      1.00000
    370       4.6378      1.00000
    371       4.6668      1.00000
    372       4.7208      1.00000
    373       4.7346      1.00000
    374       7.4427      0.00000
    375       7.8937      0.00000
    376       8.0651      0.00000
    377       8.1701      0.00000
    378       8.2900      0.00000
    379       8.4454      0.00000
```

The mean potential at the atoms differs from the perfect cell's so that +0.222 eV is added to each, and the perfect cell's highest filled level, 4.956 eV, is taken away. The shares are from VASP's projections on the atoms.

| Spin | Band | Level (eV) | Filling | Atoms spanned | Largest shares |
|---|---|---|---|---|---|
| up | 377 | 0.29 | 1.00 | 3.3 | Mn61 52%, O15 16%, O4 6% |
| up | 378 | 0.95 | 0.00 | 2.6 | Mn74 60%, O36 10%, O8 7% |
| down | 373 | 0.00 | 1.00 | 7.2 | Mn72 33%, Mn62 8%, O2 7% |
| down | 374 | 2.71 | 0.00 | 57.6 | Mn74 4%, Sn84 4%, Sn78 3% |

VASP's potentials at the atoms were these, in eV.

```
       1 -73.5369       2 -73.2229       3 -73.6119       4 -73.0240       5 -73.1711
       6 -73.6532       7 -73.6545       8 -73.7211       9 -72.8962      10 -73.4024
      11 -74.7385      12 -74.5486      13 -73.9479      14 -74.3002      15 -72.5748
      16 -74.0766      17 -74.7178      18 -73.0947      19 -73.4308      20 -73.3133
      21 -73.3369      22 -73.1608      23 -73.2136      24 -73.4259      25 -73.6927
      26 -73.5651      27 -72.9648      28 -73.5124      29 -74.3112      30 -74.6116
      31 -74.3561      32 -74.1460      33 -72.9184      34 -74.7346      35 -74.7477
      36 -73.6469      37 -73.2588      38 -73.3826      39 -73.5430      40 -72.9988
      41 -73.2465      42 -73.4916      43 -73.6092      44 -73.3968      45 -72.9523
      46 -73.4009      47 -74.2367      48 -74.6549      49 -73.5891      50 -74.3705
      51 -73.0628      52 -74.5071      53 -74.6590      54 -73.1087      55 -92.6135
      56 -92.2975      57 -92.6690      58 -92.7412      59 -92.7575      60 -92.2836
      61 -73.4603      62 -73.4412      63 -73.5945      64 -73.7876      65 -73.4989
      66 -73.5137      67 -73.7652      68 -73.4689      69 -73.6359      70 -73.5647
      71 -73.5099      72 -73.3596      73 -73.5599      74 -75.6483      75 -73.5826
      76 -73.2809      77 -73.4705      78-107.1442      79-106.8385      80-106.6864
      81-107.0026      82-106.9285      83-106.8541      84-106.7768      85-107.0387
      86-107.0374      87-106.8096      88-106.7237      89-106.7815
```

The point-charge model gives +0.173 eV for the images. Beyond 5.10 Å the 44 far atoms' potentials differ from the model's by +0.207 V, with a scatter of 0.079 V. So E_corr = 0.173 − (−1)(0.207) = +0.380 eV.

E_defect − E_perfect = −1039.7999 − (−1063.4075) = 23.608 eV.

With the second sampling of k the same atoms gave this.

```
   1 F= -.10397626E+04 E0= -.10397626E+04  d E =-.105675E-21  mag=     4.0000
```

There the difference is −1039.7626 − (−1063.3734) = 23.611 eV. The error bar is √(0.003² + 0.079² + 0.001²), which is rounded to 0.08 eV.

Against the pure elements, with E_F = 0, E_f = 23.608 + (0.380) + (−13.114) + (−1)(4.984) = 5.89 ± 0.08 eV. It becomes 5.89 + (−2.61) = 3.28 eV when fixed by the rival phases.

##### Charge −2

VASP printed this energy after each step of the relaxation, in eV, and then these last iterations.

```
   1 F= -.10318941E+04 E0= -.10318941E+04  d E =-.453327E-13  mag=     4.9998
   1 F= -.10332098E+04 E0= -.10332098E+04  d E =-.103321E+04  mag=     4.9868
   2 F= -.10342178E+04 E0= -.10342178E+04  d E =-.103422E+04  mag=     5.0024
   3 F= -.10343953E+04 E0= -.10343953E+04  d E =-.103440E+04  mag=     4.9996
   4 F= -.10345060E+04 E0= -.10345060E+04  d E =-.103451E+04  mag=     4.9994
   5 F= -.10345289E+04 E0= -.10345289E+04  d E =-.103453E+04  mag=     4.9998
   6 F= -.10345416E+04 E0= -.10345416E+04  d E =-.103454E+04  mag=     5.0011
   7 F= -.10345457E+04 E0= -.10345457E+04  d E =-.103455E+04  mag=     5.0003
   8 F= -.10345498E+04 E0= -.10345498E+04  d E =-.103455E+04  mag=     5.0001
   9 F= -.10345525E+04 E0= -.10345525E+04  d E =-.103455E+04  mag=     5.0000
  10 F= -.10345539E+04 E0= -.10345539E+04  d E =-.103455E+04  mag=     5.0002
  11 F= -.10345561E+04 E0= -.10345561E+04  d E =-.103456E+04  mag=     5.0006
  12 F= -.10345562E+04 E0= -.10345562E+04  d E =-.103456E+04  mag=     5.0004
  13 F= -.10345570E+04 E0= -.10345570E+04  d E =-.103456E+04  mag=     4.9996
  14 F= -.10345576E+04 E0= -.10345576E+04  d E =-.103456E+04  mag=     4.9998
  15 F= -.10345585E+04 E0= -.10345585E+04  d E =-.103456E+04  mag=     5.0004
   1 F= -.10345585E+04 E0= -.10345585E+04  d E =-.297656E-49  mag=     5.0000

       N       E                     dE             d eps       ncg     rms          rms(c)
...
DAV:   5    -0.103455924322E+04   -0.30761E-02   -0.44737E-02  1800   0.492E-01    0.384E-01
DAV:   6    -0.103455919550E+04    0.47723E-04   -0.28019E-03  1888   0.133E-01    0.346E-01
DAV:   7    -0.103455872784E+04    0.46766E-03   -0.88313E-04  1320   0.104E-01    0.267E-01
DAV:   8    -0.103455872721E+04    0.63234E-06   -0.53563E-03  1912   0.231E-01    0.154E-01
DAV:   9    -0.103455851180E+04    0.21541E-03   -0.11368E-03  1488   0.108E-01    0.106E-01
DAV:  10    -0.103455850534E+04    0.64538E-05   -0.82651E-04  1312   0.597E-02
   1 F= -.10345585E+04 E0= -.10345585E+04  d E =-.297656E-49  mag=     5.0000

  free  energy   TOTEN  =     -1034.55850534 eV
  energy  without entropy=    -1034.55850534  energy(sigma->0) =    -1034.55850534
```

It has 2 holes more than the nominal charges would give. It started from the perfect crystal's positions, with the bonds round one or two ions bent to hold the extra charge, slightly shaken. In 17 steps F fell by 2.66 eV, E0 ended at −1034.5585 eV, and the largest force ended at 0.036 eV/Å. The cell's moment is 5.00 μB, against 0.00 without the defect. The relaxation and the second sampling of k took 35 min of wall time on 16 CPU cores.

Its atoms are O 1 to 54, S 55 to 60, Mn 61 to 77 and Sn 78 to 89. These are the relaxed atoms nearest to the defect, and any others that moved far, with the moments that VASP found in their spheres.

| Atom | From the defect (Å) | Offset x, y, z (Å) | Moved (Å) | Moment (μB) |
|---|---|---|---|---|
| O16 | 2.16 | −0.82 −1.98 −0.30 | 0.02 | 0.00 |
| O49 | 2.21 | −1.17 1.45 1.19 | 0.15 | 0.00 |
| O21 | 2.27 | 1.67 −0.95 1.21 | 0.11 | 0.02 |
| O43 | 2.33 | 1.56 1.71 −0.24 | 0.11 | 0.02 |
| O15 | 2.45 | −0.69 1.01 −2.12 | 0.21 | 0.02 |
| O8 | 2.57 | 1.55 −0.99 −1.79 | 0.22 | 0.03 |
| Mn74 | 2.78 | 2.75 0.00 −0.42 | 0.24 | 4.59 |
| Sn89 | 3.11 | 0.53 2.53 −1.72 | 0.09 | 0.01 |
| O47 | 3.15 | −1.58 −1.85 2.00 | 0.06 | −0.01 |
| Sn81 | 3.26 | 0.57 −2.72 −1.71 | 0.08 | 0.01 |
| S56 | 3.27 | −1.79 −2.65 0.67 | 0.04 | 0.00 |
| S60 | 3.32 | −1.81 2.69 0.74 | 0.04 | 0.00 |
| S55 | 3.41 | −3.22 0.03 −1.12 | 0.02 | 0.01 |
| Sn80 | 3.42 | 0.59 −0.10 −3.36 | 0.04 | 0.01 |

VASP's levels round the last filled one were these, in eV.

```
 spin component 1
 k-point     1 :       0.2300    0.2700   -0.1670
  band No.  band energies     occupation
    373       4.6235      1.00000
    374       4.6720      1.00000
    375       4.7278      1.00000
    376       4.8740      1.00000
    377       4.9497      1.00000
    378       5.0109      1.00000
    379       7.5111      0.00000
    380       8.3897      0.00000
    381       8.4600      0.00000
    382       8.5116      0.00000
    383       8.8267      0.00000
    384       8.8756      0.00000
 spin component 2
 k-point     1 :       0.2300    0.2700   -0.1670
  band No.  band energies     occupation
    368       4.5483      1.00000
    369       4.6171      1.00000
    370       4.6779      1.00000
    371       4.6868      1.00000
    372       4.7024      1.00000
    373       4.7700      1.00000
    374       7.5005      0.00000
    375       8.3982      0.00000
    376       8.4746      0.00000
    377       8.5360      0.00000
    378       8.7540      0.00000
    379       8.8117      0.00000
```

The mean potential at the atoms differs from the perfect cell's so that +0.174 eV is added to each, and the perfect cell's highest filled level, 4.956 eV, is taken away. The shares are from VASP's projections on the atoms.

| Spin | Band | Level (eV) | Filling | Atoms spanned | Largest shares |
|---|---|---|---|---|---|
| up | 377 | 0.17 | 1.00 | 4.1 | Mn61 46%, O15 16%, O4 5% |
| up | 378 | 0.23 | 1.00 | 3.6 | Mn74 50%, O8 9%, Mn67 8% |
| up | 379 | 2.73 | 0.00 | 60.5 | Sn79 4%, Sn87 3%, Sn84 3% |
| down | 373 | −0.01 | 1.00 | 5.8 | Mn64 37%, Mn72 13%, O9 7% |
| down | 374 | 2.72 | 0.00 | 60.8 | Sn84 3%, Sn88 3%, Sn86 3% |

VASP's potentials at the atoms were these, in eV.

```
       1 -73.3655       2 -73.2238       3 -73.5708       4 -73.0126       5 -73.1424
       6 -73.4648       7 -73.6197       8 -73.1032       9 -72.8319      10 -73.4841
      11 -74.6984      12 -74.5714      13 -73.9991      14 -74.3300      15 -72.5640
      16 -74.1139      17 -74.6747      18 -73.1223      19 -73.5346      20 -73.3283
      21 -73.0467      22 -72.9432      23 -73.2313      24 -73.3469      25 -73.7695
      26 -73.6336      27 -73.0155      28 -73.3728      29 -74.3729      30 -74.6410
      31 -74.4097      32 -74.2226      33 -73.0425      34 -74.7978      35 -74.6409
      36 -72.9396      37 -73.2873      38 -73.4306      39 -73.6117      40 -73.0510
      41 -73.1801      42 -73.5343      43 -73.1121      44 -73.4125      45 -73.0417
      46 -73.4310      47 -74.2923      48 -74.6546      49 -73.6312      50 -74.3521
      51 -73.1158      52 -74.5335      53 -74.7059      54 -73.1533      55 -92.6613
      56 -92.3510      57 -92.6967      58 -92.7844      59 -92.7282      60 -92.3379
      61 -73.4912      62 -73.5404      63 -73.6046      64 -73.5559      65 -73.4449
      66 -73.4220      67 -73.6225      68 -73.5442      69 -73.6548      70 -73.5941
      71 -73.5493      72 -73.4288      73 -73.6703      74 -73.0524      75 -73.6329
      76 -73.3403      77 -73.5342      78-106.9276      79-106.8373      80-106.5918
      81-106.8927      82-106.9453      83-106.6958      84-106.8292      85-107.1190
      86-107.1217      87-106.8635      88-106.7885      89-106.7636
```

The point-charge model gives +0.692 eV for the images. Beyond 5.10 Å the 45 far atoms' potentials differ from the model's by +0.159 V, with a scatter of 0.045 V. So E_corr = 0.692 − (−2)(0.159) = +1.009 eV.

E_defect − E_perfect = −1034.5585 − (−1063.4075) = 28.849 eV.

With the second sampling of k the same atoms gave this.

```
   1 F= -.10345253E+04 E0= -.10345253E+04  d E =-.131385E-13  mag=     5.0000
```

There the difference is −1034.5253 − (−1063.3734) = 28.848 eV. The error bar is √(0.001² + 0.090² + 0.001²), which is rounded to 0.09 eV.

Against the pure elements, with E_F = 0, E_f = 28.849 + (1.009) + (−13.114) + (−2)(4.984) = 6.78 ± 0.09 eV. It becomes 6.78 + (−2.61) = 4.16 eV when fixed by the rival phases.

##### Charge −3

VASP printed this energy after each step of the relaxation, in eV, and then these last iterations.

```
   1 F= -.10249646E+04 E0= -.10249646E+04  d E =-.327910E-04  mag=     4.0006
   1 F= -.10257901E+04 E0= -.10257898E+04  d E =-.102579E+04  mag=     4.0120
   2 F= -.10268551E+04 E0= -.10268550E+04  d E =-.102686E+04  mag=     4.0048
   3 F= -.10269632E+04 E0= -.10269631E+04  d E =-.102696E+04  mag=     4.0037
   4 F= -.10270637E+04 E0= -.10270636E+04  d E =-.102706E+04  mag=     4.0045
   5 F= -.10270754E+04 E0= -.10270753E+04  d E =-.102708E+04  mag=     4.0065
   6 F= -.10270850E+04 E0= -.10270849E+04  d E =-.102709E+04  mag=     4.0029
   7 F= -.10270873E+04 E0= -.10270872E+04  d E =-.102709E+04  mag=     4.0065
   8 F= -.10270899E+04 E0= -.10270898E+04  d E =-.102709E+04  mag=     4.0064
   9 F= -.10270914E+04 E0= -.10270913E+04  d E =-.102709E+04  mag=     4.0057
  10 F= -.10270917E+04 E0= -.10270916E+04  d E =-.102709E+04  mag=     4.0053
  11 F= -.10270932E+04 E0= -.10270931E+04  d E =-.102709E+04  mag=     4.0047
  12 F= -.10270929E+04 E0= -.10270928E+04  d E =-.102709E+04  mag=     4.0049
  13 F= -.10270941E+04 E0= -.10270940E+04  d E =-.102709E+04  mag=     4.0053
   1 F= -.10270946E+04 E0= -.10270944E+04  d E =-.239517E-03  mag=     4.0055

       N       E                     dE             d eps       ncg     rms          rms(c)
...
DAV:   4    -0.102709100343E+04    0.44746E-01   -0.12752E-01  1992   0.136E+00    0.518E-01
DAV:   5    -0.102709580930E+04   -0.48059E-02   -0.59603E-02  1712   0.537E-01    0.458E-01
DAV:   6    -0.102709541685E+04    0.39245E-03   -0.38353E-03  2144   0.151E-01    0.373E-01
DAV:   7    -0.102709475659E+04    0.66026E-03   -0.25860E-03  1648   0.137E-01    0.237E-01
DAV:   8    -0.102709469832E+04    0.58269E-04   -0.19772E-03  1608   0.113E-01    0.128E-01
DAV:   9    -0.102709456111E+04    0.13721E-03   -0.33543E-04   976   0.757E-02
   1 F= -.10270946E+04 E0= -.10270944E+04  d E =-.239517E-03  mag=     4.0055

  free  energy   TOTEN  =     -1027.09456111 eV
  energy  without entropy=    -1027.09432159  energy(sigma->0) =    -1027.09444135
```

It started from the perfect crystal's positions, with the bonds round one or two ions bent to hold the extra charge, slightly shaken. In 15 steps F fell by 2.13 eV, E0 ended at −1027.0944 eV, and the largest force ended at 0.045 eV/Å. The cell's moment is 4.01 μB, against 0.00 without the defect. The relaxation and the second sampling of k took 40 min of wall time on 16 CPU cores.

Its atoms are O 1 to 54, S 55 to 60, Mn 61 to 77 and Sn 78 to 89. These are the relaxed atoms nearest to the defect, and any others that moved far, with the moments that VASP found in their spheres.

| Atom | From the defect (Å) | Offset x, y, z (Å) | Moved (Å) | Moment (μB) |
|---|---|---|---|---|
| O16 | 2.15 | −0.81 −1.97 −0.29 | 0.02 | 0.00 |
| O49 | 2.21 | −1.18 1.45 1.18 | 0.14 | 0.00 |
| O21 | 2.27 | 1.68 −0.95 1.21 | 0.11 | 0.01 |
| O43 | 2.33 | 1.56 1.71 −0.24 | 0.11 | 0.02 |
| O15 | 2.46 | −0.70 1.01 −2.13 | 0.21 | 0.01 |
| O8 | 2.56 | 1.56 −0.98 −1.78 | 0.22 | 0.02 |
| Mn74 | 2.78 | 2.75 0.00 −0.41 | 0.24 | 4.58 |
| Sn89 | 3.11 | 0.53 2.53 −1.72 | 0.09 | 0.00 |
| O47 | 3.15 | −1.58 −1.85 2.00 | 0.06 | −0.01 |
| Sn81 | 3.25 | 0.57 −2.71 −1.70 | 0.08 | −0.01 |
| S56 | 3.27 | −1.79 −2.65 0.67 | 0.04 | −0.01 |
| S60 | 3.33 | −1.82 2.69 0.74 | 0.04 | 0.00 |
| S55 | 3.40 | −3.21 0.02 −1.12 | 0.03 | 0.01 |
| Sn80 | 3.42 | 0.59 −0.10 −3.37 | 0.04 | −0.01 |

VASP's levels round the last filled one were these, in eV.

```
 spin component 1
 k-point     1 :       0.2300    0.2700   -0.1670
  band No.  band energies     occupation
    373       4.6575      1.00000
    374       4.7060      1.00000
    375       4.7518      1.00000
    376       4.8976      1.00000
    377       4.9811      1.00000
    378       5.0378      1.00000
    379       7.5111      0.00275
    380       8.3758      0.00000
    381       8.4513      0.00000
    382       8.5071      0.00000
    383       8.8119      0.00000
    384       8.8613      0.00000
 spin component 2
 k-point     1 :       0.2300    0.2700   -0.1670
  band No.  band energies     occupation
    369       4.6304      1.00000
    370       4.6777      1.00000
    371       4.7008      1.00000
    372       4.7242      1.00000
    373       4.7783      1.00000
    374       7.4326      0.99725
    375       8.3233      0.00000
    376       8.4105      0.00000
    377       8.4846      0.00000
    378       8.6952      0.00000
    379       8.7611      0.00000
    380       8.9326      0.00000
```

The mean potential at the atoms differs from the perfect cell's so that +0.156 eV is added to each, and the perfect cell's highest filled level, 4.956 eV, is taken away. The shares are from VASP's projections on the atoms.

| Spin | Band | Level (eV) | Filling | Atoms spanned | Largest shares |
|---|---|---|---|---|---|
| up | 377 | 0.18 | 1.00 | 4 | Mn61 46%, O15 16%, O4 5% |
| up | 378 | 0.24 | 1.00 | 3.7 | Mn74 50%, O8 9%, Mn67 8% |
| up | 379 | 2.71 | 0.00 | 60.5 | Sn79 4%, Sn85 3%, Sn87 3% |
| down | 374 | 2.63 | 1.00 | 60.1 | Sn84 4%, Sn88 3%, Sn86 3% |
| down | 375 | 3.52 | 0.00 | 30.2 | Sn85 12%, Sn87 5%, Sn86 4% |

The defect, or an ion beside it, has given up one or more of the electrons that its nominal charge would keep. The orbital that holds the electron, or part of it, spans 60.1 atoms and lies near the conduction band's edge, so the electron has gone to the band. From this start the defect doesn't localise that carrier, so this isn't counted as a charge state of its own. The carrier is taken as free, which leaves out any weaker binding.

##### Charge −4

VASP printed this energy after each step of the relaxation, in eV, and then these last iterations.

```
   1 F= -.10182753E+04 E0= -.10182753E+04  d E =-.114779E-20  mag=     5.0002
   1 F= -.10188766E+04 E0= -.10188766E+04  d E =-.101888E+04  mag=     5.0000
   2 F= -.10194869E+04 E0= -.10194869E+04  d E =-.101949E+04  mag=     5.0000
   3 F= -.10195491E+04 E0= -.10195491E+04  d E =-.101955E+04  mag=     5.0000
   4 F= -.10196015E+04 E0= -.10196015E+04  d E =-.101960E+04  mag=     5.0000
   5 F= -.10196078E+04 E0= -.10196078E+04  d E =-.101961E+04  mag=     5.0000
   6 F= -.10196136E+04 E0= -.10196136E+04  d E =-.101961E+04  mag=     5.0000
   7 F= -.10196157E+04 E0= -.10196157E+04  d E =-.101962E+04  mag=     5.0000
   8 F= -.10196176E+04 E0= -.10196176E+04  d E =-.101962E+04  mag=     5.0000
   9 F= -.10196191E+04 E0= -.10196191E+04  d E =-.101962E+04  mag=     5.0000
  10 F= -.10196194E+04 E0= -.10196194E+04  d E =-.101962E+04  mag=     5.0000
  11 F= -.10196200E+04 E0= -.10196200E+04  d E =-.101962E+04  mag=     5.0000
  12 F= -.10196206E+04 E0= -.10196206E+04  d E =-.101962E+04  mag=     5.0000
  13 F= -.10196211E+04 E0= -.10196211E+04  d E =-.101962E+04  mag=     5.0000
  14 F= -.10196215E+04 E0= -.10196215E+04  d E =-.101962E+04  mag=     5.0000
   1 F= -.10196218E+04 E0= -.10196218E+04  d E =-.792317E-64  mag=     5.0000

       N       E                     dE             d eps       ncg     rms          rms(c)
DAV:   1    -0.101963849601E+04   -0.10196E+04   -0.13220E+00  2136   0.556E+00    0.119E+00
DAV:   2    -0.101964452167E+04   -0.60257E-02   -0.20553E-01  1776   0.129E+00    0.895E-01
DAV:   3    -0.101963117046E+04    0.13351E-01   -0.11797E-02  1528   0.518E-01    0.610E-01
DAV:   4    -0.101962046894E+04    0.10702E-01   -0.34328E-02  2024   0.854E-01    0.253E-01
DAV:   5    -0.101962184118E+04   -0.13722E-02   -0.16293E-02  1696   0.294E-01    0.245E-01
DAV:   6    -0.101962182424E+04    0.16934E-04   -0.72498E-04  1264   0.667E-02
   1 F= -.10196218E+04 E0= -.10196218E+04  d E =-.792317E-64  mag=     5.0000

  free  energy   TOTEN  =     -1019.62182424 eV
  energy  without entropy=    -1019.62182424  energy(sigma->0) =    -1019.62182424
```

It started from the perfect crystal's positions, slightly shaken. In 16 steps F fell by 1.35 eV, E0 ended at −1019.6218 eV, and the largest force ended at 0.054 eV/Å. The cell's moment is 5.00 μB, against 0.00 without the defect. The relaxation and the second sampling of k took 42 min of wall time on 16 CPU cores.

Its atoms are O 1 to 54, S 55 to 60, Mn 61 to 77 and Sn 78 to 89. These are the relaxed atoms nearest to the defect, and any others that moved far, with the moments that VASP found in their spheres.

| Atom | From the defect (Å) | Offset x, y, z (Å) | Moved (Å) | Moment (μB) |
|---|---|---|---|---|
| O16 | 2.14 | −0.82 −1.96 −0.29 | 0.02 | 0.00 |
| O49 | 2.20 | −1.18 1.44 1.17 | 0.13 | 0.00 |
| O21 | 2.27 | 1.67 −0.95 1.20 | 0.11 | 0.02 |
| O43 | 2.32 | 1.56 1.70 −0.24 | 0.10 | 0.02 |
| O15 | 2.46 | −0.70 1.00 −2.13 | 0.22 | 0.02 |
| O8 | 2.56 | 1.56 −0.97 −1.78 | 0.21 | 0.03 |
| Mn74 | 2.79 | 2.76 0.00 −0.40 | 0.24 | 4.58 |
| Sn89 | 3.10 | 0.53 2.53 −1.72 | 0.09 | 0.01 |
| O47 | 3.16 | −1.59 −1.85 2.00 | 0.06 | −0.01 |
| Sn81 | 3.25 | 0.57 −2.71 −1.70 | 0.08 | 0.01 |
| S56 | 3.27 | −1.79 −2.65 0.67 | 0.04 | 0.00 |
| S60 | 3.33 | −1.82 2.69 0.73 | 0.04 | 0.00 |
| S55 | 3.39 | −3.21 0.03 −1.11 | 0.03 | 0.01 |
| Sn80 | 3.42 | 0.59 −0.10 −3.37 | 0.04 | 0.00 |

VASP's levels round the last filled one were these, in eV.

```
 spin component 1
 k-point     1 :       0.2300    0.2700   -0.1670
  band No.  band energies     occupation
    374       4.7221      1.00000
    375       4.7638      1.00000
    376       4.9053      1.00000
    377       4.9693      1.00000
    378       5.0488      1.00000
    379       7.4398      1.00000
    380       8.3013      0.00000
    381       8.3877      0.00000
    382       8.4519      0.00000
    383       8.7412      0.00000
    384       8.8150      0.00000
    385       8.9647      0.00000
 spin component 2
 k-point     1 :       0.2300    0.2700   -0.1670
  band No.  band energies     occupation
    369       4.6586      1.00000
    370       4.7012      1.00000
    371       4.7302      1.00000
    372       4.7556      1.00000
    373       4.8057      1.00000
    374       7.4278      1.00000
    375       8.3075      0.00000
    376       8.3964      0.00000
    377       8.4783      0.00000
    378       8.6767      0.00000
    379       8.7500      0.00000
    380       8.9166      0.00000
```

The mean potential at the atoms differs from the perfect cell's so that +0.138 eV is added to each, and the perfect cell's highest filled level, 4.956 eV, is taken away. The shares are from VASP's projections on the atoms.

| Spin | Band | Level (eV) | Filling | Atoms spanned | Largest shares |
|---|---|---|---|---|---|
| up | 377 | 0.15 | 1.00 | 4.3 | Mn61 45%, O15 15%, Mn74 6% |
| up | 378 | 0.23 | 1.00 | 3.6 | Mn74 50%, O8 9%, Mn67 8% |
| up | 379 | 2.62 | 1.00 | 59.3 | Sn79 4%, Sn85 3%, Sn84 3% |
| up | 380 | 3.48 | 0.00 | 31.6 | Sn85 10%, Sn86 7%, Sn87 5% |
| down | 374 | 2.61 | 1.00 | 59.4 | Sn84 4%, Sn85 3%, Sn86 3% |
| down | 375 | 3.49 | 0.00 | 29 | Sn85 13%, Sn86 5%, Sn87 5% |

The defect, or an ion beside it, has given up one or more of the electrons that its nominal charge would keep. The orbital that holds the electron, or part of it, spans 59.3 atoms and lies near the conduction band's edge, so the electron has gone to the band. From this start the defect doesn't localise that carrier, so this isn't counted as a charge state of its own. The carrier is taken as free, which leaves out any weaker binding.

##### Charge −4, another start, from Mn1

VASP printed this energy after each step of the relaxation, in eV, and then these last iterations.

```
   1 F= -.10178661E+04 E0= -.10178661E+04  d E =-.440375E-34  mag=    -5.0000
   1 F= -.10191819E+04 E0= -.10191819E+04  d E =-.101918E+04  mag=    -5.0000
   2 F= -.10194009E+04 E0= -.10194009E+04  d E =-.101940E+04  mag=    -5.0000
   3 F= -.10194832E+04 E0= -.10194832E+04  d E =-.101948E+04  mag=    -5.0000
   4 F= -.10195124E+04 E0= -.10195124E+04  d E =-.101951E+04  mag=    -5.0000
   5 F= -.10195237E+04 E0= -.10195237E+04  d E =-.101952E+04  mag=    -5.0000
   6 F= -.10195311E+04 E0= -.10195311E+04  d E =-.101953E+04  mag=    -5.0000
   7 F= -.10195330E+04 E0= -.10195330E+04  d E =-.101953E+04  mag=    -5.0000
   8 F= -.10195363E+04 E0= -.10195363E+04  d E =-.101954E+04  mag=    -5.0000
   9 F= -.10195368E+04 E0= -.10195368E+04  d E =-.101954E+04  mag=    -5.0000
  10 F= -.10195373E+04 E0= -.10195373E+04  d E =-.101954E+04  mag=    -5.0000
  11 F= -.10195379E+04 E0= -.10195379E+04  d E =-.101954E+04  mag=    -5.0000
  12 F= -.10195378E+04 E0= -.10195378E+04  d E =-.101954E+04  mag=    -5.0000
  13 F= -.10195383E+04 E0= -.10195383E+04  d E =-.101954E+04  mag=    -5.0000
   1 F= -.10195388E+04 E0= -.10195388E+04  d E =-.170891E-17  mag=    -5.0000

       N       E                     dE             d eps       ncg     rms          rms(c)
DAV:   1    -0.101957562206E+04   -0.10196E+04   -0.31180E+00  2056   0.739E+00    0.181E+00
DAV:   2    -0.101958629809E+04   -0.10676E-01   -0.40954E-01  1688   0.179E+00    0.140E+00
DAV:   3    -0.101955770935E+04    0.28589E-01   -0.26123E-02  1808   0.692E-01    0.933E-01
DAV:   4    -0.101953588311E+04    0.21826E-01   -0.71259E-02  2016   0.112E+00    0.353E-01
DAV:   5    -0.101953880326E+04   -0.29202E-02   -0.32654E-02  1680   0.410E-01    0.359E-01
DAV:   6    -0.101953875296E+04    0.50292E-04   -0.16201E-03  1664   0.924E-02
   1 F= -.10195388E+04 E0= -.10195388E+04  d E =-.170891E-17  mag=    -5.0000

  free  energy   TOTEN  =     -1019.53875296 eV
  energy  without entropy=    -1019.53875296  energy(sigma->0) =    -1019.53875296
```

It started from the perfect crystal's positions, slightly shaken. In 15 steps F fell by 1.67 eV, E0 ended at −1019.5388 eV, and the largest force ended at 0.049 eV/Å. The cell's moment is −5.00 μB, against 0.00 without the defect. The relaxation and the second sampling of k took 19 min of wall time on 16 CPU cores.

Its atoms are O 1 to 54, S 55 to 60, Mn 61 to 77 and Sn 78 to 89. These are the relaxed atoms nearest to the defect, and any others that moved far, with the moments that VASP found in their spheres.

| Atom | From the defect (Å) | Offset x, y, z (Å) | Moved (Å) | Moment (μB) |
|---|---|---|---|---|
| O19 | 2.22 | 1.61 1.52 −0.06 | 0.15 | 0.01 |
| O48 | 2.22 | −1.53 −1.13 1.14 | 0.07 | −0.01 |
| O40 | 2.30 | −1.41 1.61 −0.83 | 0.22 | −0.07 |
| O51 | 2.47 | 1.47 −1.19 1.59 | 0.18 | −0.03 |
| O45 | 2.55 | 1.57 −1.45 −1.39 | 0.37 | 0.01 |
| O42 | 2.95 | −1.52 −1.21 −2.21 | 0.07 | −0.05 |
| Sn85 | 2.99 | 2.44 0.58 1.63 | 0.19 | 0.00 |
| Mn71 | 3.03 | 2.51 0.33 −1.66 | 0.20 | 4.57 |
| Mn70 | 3.15 | 0.10 2.56 −1.83 | 0.27 | −4.57 |
| S59 | 3.31 | −1.23 −1.97 2.36 | 0.02 | 0.00 |
| Mn77 | 3.32 | −2.53 −2.11 −0.42 | 0.10 | −4.59 |
| Mn75 | 3.33 | 0.07 −2.60 −2.08 | 0.08 | −4.55 |
| Sn87 | 3.38 | −2.54 0.61 −2.14 | 0.05 | −0.01 |
| Sn88 | 3.39 | 2.64 −2.13 0.14 | 0.05 | −0.01 |

VASP's levels round the last filled one were these, in eV.

```
 spin component 1
 k-point     1 :       0.2300    0.2700   -0.1670
  band No.  band energies     occupation
    369       4.6559      1.00000
    370       4.6792      1.00000
    371       4.7337      1.00000
    372       4.7440      1.00000
    373       4.8862      1.00000
    374       7.4778      1.00000
    375       8.3138      0.00000
    376       8.3934      0.00000
    377       8.4875      0.00000
    378       8.7197      0.00000
    379       8.7799      0.00000
    380       8.9814      0.00000
 spin component 2
 k-point     1 :       0.2300    0.2700   -0.1670
  band No.  band energies     occupation
    374       4.7297      1.00000
    375       4.8601      1.00000
    376       4.9134      1.00000
    377       4.9455      1.00000
    378       5.3891      1.00000
    379       7.4649      1.00000
    380       8.3272      0.00000
    381       8.4277      0.00000
    382       8.5356      0.00000
    383       8.6886      0.00000
    384       8.7319      0.00000
    385       8.9578      0.00000
```

The mean potential at the atoms differs from the perfect cell's so that +0.142 eV is added to each, and the perfect cell's highest filled level, 4.956 eV, is taken away. The shares are from VASP's projections on the atoms.

| Spin | Band | Level (eV) | Filling | Atoms spanned | Largest shares |
|---|---|---|---|---|---|
| up | 374 | 2.66 | 1.00 | 59.8 | Sn83 4%, Sn81 3%, Sn80 3% |
| up | 375 | 3.50 | 0.00 | 32.3 | Sn78 10%, Sn81 8%, Sn83 5% |
| down | 377 | 0.13 | 1.00 | 8.4 | Mn75 30%, Mn68 10%, Mn62 8% |
| down | 378 | 0.57 | 1.00 | 3.1 | Mn72 53%, O40 19%, O41 5% |
| down | 379 | 2.65 | 1.00 | 60 | Sn80 4%, Sn83 3%, Sn78 3% |
| down | 380 | 3.51 | 0.00 | 35.2 | Sn81 9%, Sn78 8%, Sn83 4% |

The defect, or an ion beside it, has given up one or more of the electrons that its nominal charge would keep. The orbital that holds the electron, or part of it, spans 59.8 atoms and lies near the conduction band's edge, so the electron has gone to the band. From this start the defect doesn't localise that carrier, so this isn't counted as a charge state of its own. The carrier is taken as free, which leaves out any weaker binding.

##### Its transition levels

Its lowest states cross where E_F = (5.89 − (5.57))/1 = 0.32 eV, from 0 to −1 and E_F = (6.78 − (5.89))/1 = 0.89 eV, from −1 to −2.

#### The Mn interstitial, from void 6

##### Charge +4, from void 1

VASP printed this energy after each step of the relaxation, in eV, and then these last iterations.

```
   1 F= -.11003418E+04 E0= -.11003332E+04  d E =-.171876E-01  mag=     4.9236
   1 F= -.11006039E+04 E0= -.11005968E+04  d E =-.110060E+04  mag=     4.8868
   2 F= -.11007050E+04 E0= -.11006978E+04  d E =-.110070E+04  mag=     4.8934
   3 F= -.11007491E+04 E0= -.11007419E+04  d E =-.110075E+04  mag=     4.9090
   4 F= -.11007830E+04 E0= -.11007764E+04  d E =-.110078E+04  mag=     4.9599
   5 F= -.11008528E+04 E0= -.11008483E+04  d E =-.110085E+04  mag=     5.0796
   6 F= -.11009802E+04 E0= -.11009802E+04  d E =-.110098E+04  mag=     5.0076
   7 F= -.11005953E+04 E0= -.11005953E+04  d E =-.110060E+04  mag=     5.0006
   8 F= -.11011352E+04 E0= -.11011352E+04  d E =-.110114E+04  mag=     5.0003
   9 F= -.11012315E+04 E0= -.11012315E+04  d E =-.110123E+04  mag=     5.0000
  10 F= -.11012843E+04 E0= -.11012843E+04  d E =-.110128E+04  mag=     5.0003
  11 F= -.11013011E+04 E0= -.11013011E+04  d E =-.110130E+04  mag=     5.0004
  12 F= -.11013112E+04 E0= -.11013112E+04  d E =-.110131E+04  mag=     4.9993
  13 F= -.11013132E+04 E0= -.11013132E+04  d E =-.110131E+04  mag=     4.9990
  14 F= -.11013166E+04 E0= -.11013166E+04  d E =-.110132E+04  mag=     5.0001
  15 F= -.11013173E+04 E0= -.11013173E+04  d E =-.110132E+04  mag=     5.0000
  16 F= -.11013176E+04 E0= -.11013176E+04  d E =-.110132E+04  mag=     5.0000
  17 F= -.11013181E+04 E0= -.11013181E+04  d E =-.110132E+04  mag=     4.9999
  18 F= -.11013186E+04 E0= -.11013186E+04  d E =-.110132E+04  mag=     5.0001
   1 F= -.11013189E+04 E0= -.11013189E+04  d E =-.625104E-49  mag=     5.0000

       N       E                     dE             d eps       ncg     rms          rms(c)
...
DAV:   4    -0.110131563487E+04    0.46313E-01   -0.12537E-01  2256   0.178E+00    0.578E-01
DAV:   5    -0.110132008515E+04   -0.44503E-02   -0.70114E-02  1824   0.621E-01    0.536E-01
DAV:   6    -0.110131976535E+04    0.31980E-03   -0.57940E-03  2152   0.183E-01    0.436E-01
DAV:   7    -0.110131897391E+04    0.79144E-03   -0.27849E-03  1832   0.184E-01    0.291E-01
DAV:   8    -0.110131894889E+04    0.25022E-04   -0.27635E-03  2008   0.172E-01    0.157E-01
DAV:   9    -0.110131891523E+04    0.33656E-04   -0.52908E-04  1064   0.697E-02
   1 F= -.11013189E+04 E0= -.11013189E+04  d E =-.625104E-49  mag=     5.0000

  free  energy   TOTEN  =     -1101.31891523 eV
  energy  without entropy=    -1101.31891523  energy(sigma->0) =    -1101.31891523
```

At this charge every ion could keep its nominal one. It started from PET-OMat's structure, slightly shaken. In 20 steps F fell by 0.98 eV, E0 ended at −1101.3189 eV, and the largest force ended at 0.061 eV/Å. The cell's moment is 5.00 μB, against 0.00 without the defect. The relaxation and the second sampling of k took 54 min of wall time on 16 CPU cores.

Its atoms are O 1 to 54, S 55 to 60, Mn 61 to 79 and Sn 80 to 91. These are the relaxed atoms nearest to the defect, and any others that moved far, with the moments that VASP found in their spheres.

| Atom | From the defect (Å) | Offset x, y, z (Å) | Moved (Å) | Moment (μB) |
|---|---|---|---|---|
| Mn79 (the defect's) | 0.00 | 0.00 0.00 0.00 |  | 4.55 |
| O32 | 2.12 | 0.91 1.25 1.45 | 0.23 | 0.04 |
| O40 | 2.13 | 1.38 0.66 −1.48 | 0.20 | 0.02 |
| O48 | 2.16 | 1.25 −1.73 0.37 | 0.04 | 0.03 |
| O5 | 2.17 | −1.12 −0.94 −1.60 | 0.19 | 0.03 |
| O2 | 2.18 | −1.52 1.54 −0.29 | 0.20 | 0.02 |
| O8 | 2.34 | −1.87 −0.84 1.13 | 0.06 | 0.02 |
| Mn75 | 2.74 | −0.28 0.01 2.73 | 0.38 | 4.56 |
| Sn82 | 2.90 | −2.84 −0.09 −0.62 | 0.17 | 0.01 |
| Mn72 | 2.92 | −0.01 2.64 −1.23 | 0.25 | −4.57 |
| Sn89 | 2.99 | 0.19 −0.10 −2.98 | 0.09 | 0.00 |
| Mn73 | 3.05 | 2.84 −0.76 −0.81 | 0.17 | 4.57 |
| Mn78 | 3.21 | 0.23 −3.01 −1.10 | 0.19 | −4.59 |
| O35 | 3.35 | 0.50 −1.96 2.67 | 0.06 | 0.01 |
| Mn76 | 5.25 | 2.79 −3.21 −3.09 | 0.32 | −3.84 |
| Mn61 | 5.68 | −5.24 2.14 −0.45 | 0.27 | 3.86 |

VASP's levels round the last filled one were these, in eV.

```
 spin component 1
 k-point     1 :       0.2300    0.2700   -0.1670
  band No.  band energies     occupation
    383       4.8405      1.00000
    384       4.9890      1.00000
    385       5.0136      1.00000
    386       5.0800      1.00000
    387       5.2087      1.00000
    388       5.2921      1.00000
    389       5.9420      0.00000
    390       7.7188      0.00000
    391       8.0998      0.00000
    392       8.1628      0.00000
    393       8.2676      0.00000
    394       8.4632      0.00000
 spin component 2
 k-point     1 :       0.2300    0.2700   -0.1670
  band No.  band energies     occupation
    378       4.8441      1.00000
    379       4.9007      1.00000
    380       5.0550      1.00000
    381       5.1027      1.00000
    382       5.1580      1.00000
    383       5.2162      1.00000
    384       6.1435      0.00000
    385       7.7138      0.00000
    386       8.1221      0.00000
    387       8.1642      0.00000
    388       8.3108      0.00000
    389       8.5510      0.00000
```

The mean potential at the atoms differs from the perfect cell's so that −0.051 eV is added to each, and the perfect cell's highest filled level, 4.956 eV, is taken away. The shares are from VASP's projections on the atoms.

| Spin | Band | Level (eV) | Filling | Atoms spanned | Largest shares |
|---|---|---|---|---|---|
| up | 387 | 0.20 | 1.00 | 6.2 | Mn67 30%, Mn75 24%, O36 7% |
| up | 388 | 0.29 | 1.00 | 3.5 | Mn71 51%, O19 8%, O28 8% |
| up | 389 | 0.94 | 0.00 | 2.7 | Mn61 59%, O15 9%, O37 7% |
| down | 382 | 0.15 | 1.00 | 5.1 | Mn72 41%, O24 9%, Mn64 8% |
| down | 383 | 0.21 | 1.00 | 3.9 | Mn64 49%, Mn72 9%, O9 7% |
| down | 384 | 1.14 | 0.00 | 2.7 | Mn76 60%, O18 9%, O42 7% |

But the nominal charges don't describe this state. The lowest empty orbital is led by Mn61, where an electron's potential energy has changed by −2.3 eV, so that ion has been oxidised.

VASP's potentials at the atoms were these, in eV.

```
       1 -73.1177       2 -73.3742       3 -73.1484       4 -73.0844       5 -73.0089
       6 -72.9307       7 -73.2389       8 -73.2817       9 -72.7382      10 -73.1642
      11 -73.9948      12 -74.4374      13 -74.0994      14 -74.0258      15 -73.3033
      16 -74.4526      17 -74.3487      18 -73.2754      19 -72.9520      20 -72.8786
      21 -73.2933      22 -72.4020      23 -72.6904      24 -73.0090      25 -73.4172
      26 -72.9961      27 -72.4432      28 -72.8367      29 -74.0620      30 -74.2920
      31 -73.7910      32 -74.3359      33 -72.5077      34 -74.1228      35 -74.5217
      36 -72.7688      37 -73.4883      38 -72.9206      39 -73.3087      40 -72.9459
      41 -73.0045      42 -73.4333      43 -73.4367      44 -73.2307      45 -73.0778
      46 -73.0125      47 -74.5954      48 -74.6308      49 -73.8110      50 -74.1088
      51 -72.7260      52 -74.1962      53 -74.3238      54 -72.7565      55 -92.3435
      56 -92.4958      57 -92.4216      58 -92.0932      59 -92.4956      60 -92.1080
      61 -75.5603      62 -73.1041      63 -73.1068      64 -72.9161      65 -72.9815
      66 -72.9321      67 -72.9786      68 -73.0524      69 -73.4150      70 -73.1548
      71 -72.9646      72 -73.0661      73 -73.1939      74 -73.2875      75 -73.1450
      76 -75.5687      77 -73.2100      78 -73.2892      79 -73.3848      80-106.4547
      81-106.4214      82-106.5623      83-106.4690      84-106.4838      85-106.2377
      86-106.1133      87-106.4512      88-106.6981      89-106.3958      90-106.3890
      91-106.6513
```

Mn61, 5.7 Å away, lies 2.4 V from the far atoms' median, and its moment has gone from 4.58 to 3.86 μB, so it holds a carrier. So the alignment leaves out O4, O12 and Mn61. Mn76, 5.3 Å away, lies 2.4 V from the far atoms' median, and its moment has gone from −4.58 to −3.84 μB, so it holds a carrier. So the alignment leaves out O18, O47 and Mn76.

The point-charge model gives +2.769 eV for the images. Beyond 5.10 Å the 36 remaining far atoms' potentials differ from the model's by +0.024 V, with a scatter of 0.166 V. So E_corr = 2.769 − (+4)(0.024) = +2.674 eV.

E_defect − E_perfect = −1101.3189 − (−1063.4075) = −37.911 eV.

With the second sampling of k the same atoms gave this.

```
   1 F= -.11012893E+04 E0= -.11012893E+04  d E =-.225783E-16  mag=     5.0000
```

There the difference is −1101.2893 − (−1063.3734) = −37.916 eV. The error bar is √(0.004² + 0.662² + 0.001²), which is rounded to 0.66 eV.

Against the pure elements, with E_F = 0, E_f = −37.911 + (2.674) − (−13.114) + (+4)(4.984) = −2.19 ± 0.66 eV. It becomes −2.19 − (−2.61) = 0.42 eV when fixed by the rival phases.

##### Charge +4, another start

VASP printed this energy after each step of the relaxation, in eV, and then these last iterations.

```
   1 F= -.10950501E+04 E0= -.10950419E+04  d E =-.164061E-01  mag=     3.0612
   1 F= -.10975712E+04 E0= -.10975644E+04  d E =-.109757E+04  mag=   -12.6709
   2 F= -.10983298E+04 E0= -.10983229E+04  d E =-.109833E+04  mag=   -12.6245
   3 F= -.10987470E+04 E0= -.10987405E+04  d E =-.109875E+04  mag=   -12.5959
   4 F= -.10988832E+04 E0= -.10988772E+04  d E =-.109888E+04  mag=   -12.6259
   5 F= -.10989666E+04 E0= -.10989615E+04  d E =-.109897E+04  mag=   -12.6368
   6 F= -.10990403E+04 E0= -.10990374E+04  d E =-.109904E+04  mag=   -12.7819
   7 F= -.10990751E+04 E0= -.10990751E+04  d E =-.109908E+04  mag=   -13.0366
   8 F= -.10991752E+04 E0= -.10991752E+04  d E =-.109918E+04  mag=   -12.9881
   9 F= -.10992187E+04 E0= -.10992187E+04  d E =-.109922E+04  mag=   -13.0229
  10 F= -.10992308E+04 E0= -.10992308E+04  d E =-.109923E+04  mag=   -13.0024
  11 F= -.10992380E+04 E0= -.10992380E+04  d E =-.109924E+04  mag=   -13.0001
  12 F= -.10992430E+04 E0= -.10992430E+04  d E =-.109924E+04  mag=   -13.0003
  13 F= -.10992452E+04 E0= -.10992452E+04  d E =-.109925E+04  mag=   -13.0000
  14 F= -.10992445E+04 E0= -.10992445E+04  d E =-.109924E+04  mag=   -12.9996
  15 F= -.10992471E+04 E0= -.10992471E+04  d E =-.109925E+04  mag=   -13.0005
  16 F= -.10992446E+04 E0= -.10992446E+04  d E =-.109924E+04  mag=   -12.9996
  17 F= -.10992486E+04 E0= -.10992486E+04  d E =-.109925E+04  mag=   -13.0002
  18 F= -.10992485E+04 E0= -.10992485E+04  d E =-.109925E+04  mag=   -12.9997
   1 F= -.10992493E+04 E0= -.10992493E+04  d E =-.961333E-16  mag=   -13.0000

       N       E                     dE             d eps       ncg     rms          rms(c)
...
DAV:   3    -0.109927261681E+04    0.18391E-01   -0.22848E-02  1904   0.535E-01    0.976E-01
DAV:   4    -0.109925063307E+04    0.21984E-01   -0.34928E-02  2224   0.927E-01    0.483E-01
DAV:   5    -0.109924949283E+04    0.11402E-02   -0.32259E-02  1984   0.487E-01    0.327E-01
DAV:   6    -0.109924953533E+04   -0.42502E-04   -0.46358E-03  1848   0.173E-01    0.263E-01
DAV:   7    -0.109924924251E+04    0.29282E-03   -0.24584E-03  1752   0.150E-01    0.143E-01
DAV:   8    -0.109924929049E+04   -0.47979E-04   -0.69905E-04  1176   0.792E-02
   1 F= -.10992493E+04 E0= -.10992493E+04  d E =-.961333E-16  mag=   -13.0000

  free  energy   TOTEN  =     -1099.24929049 eV
  energy  without entropy=    -1099.24929049  energy(sigma->0) =    -1099.24929049
```

At this charge every ion could keep its nominal one. It started from PET-MAD's structure, slightly shaken. In 20 steps F fell by 4.20 eV, E0 ended at −1099.2493 eV, and the largest force ended at 0.061 eV/Å. The cell's moment is −13.00 μB, against 0.00 without the defect. The relaxation and the second sampling of k took 54 min of wall time on 16 CPU cores.

Its atoms are O 1 to 54, S 55 to 60, Mn 61 to 79 and Sn 80 to 91. These are the relaxed atoms nearest to the defect, and any others that moved far, with the moments that VASP found in their spheres.

| Atom | From the defect (Å) | Offset x, y, z (Å) | Moved (Å) | Moment (μB) |
|---|---|---|---|---|
| Mn79 (the defect's) | 0.00 | 0.00 0.00 0.00 |  | −3.65 |
| O16 | 1.85 | 1.68 0.02 −0.78 | 0.37 | 0.01 |
| O18 | 1.91 | −1.66 0.14 0.93 | 0.51 | −0.01 |
| O14 | 1.99 | −1.02 0.36 −1.66 | 0.48 | 0.03 |
| O47 | 2.03 | 0.74 −0.61 1.79 | 0.50 | 0.06 |
| S56 | 2.34 | 0.17 −2.01 1.20 | 1.37 | 0.14 |
| S55 | 2.59 | −0.77 1.93 −1.56 | 0.29 | 0.00 |
| Mn69 | 3.09 | −2.73 −1.02 −1.01 | 0.24 | 4.60 |
| Mn76 | 3.12 | −0.68 1.03 2.86 | 0.18 | −4.55 |
| Mn74 | 3.19 | 2.68 1.64 −0.52 | 0.33 | −3.85 |
| O49 | 3.20 | 1.27 2.86 0.66 | 0.17 | −0.04 |
| O53 | 3.23 | −1.99 2.43 −0.77 | 0.35 | 0.01 |
| O13 | 3.31 | 1.32 −2.89 0.93 | 0.61 | 0.13 |
| O17 | 3.59 | −1.93 −2.98 −0.54 | 0.12 | 0.01 |

On the way, 2 of the magnetic ions' moments turned over, so this energy also has that change of spin order in it.

VASP's levels round the last filled one were these, in eV.

```
 spin component 1
 k-point     1 :       0.2300    0.2700   -0.1670
  band No.  band energies     occupation
    374       4.8493      1.00000
    375       4.8820      1.00000
    376       4.9699      1.00000
    377       5.0205      1.00000
    378       5.1613      1.00000
    379       5.1959      1.00000
    380       6.0782      0.00000
    381       7.2498      0.00000
    382       7.3593      0.00000
    383       7.6670      0.00000
    384       7.8116      0.00000
    385       7.9623      0.00000
 spin component 2
 k-point     1 :       0.2300    0.2700   -0.1670
  band No.  band energies     occupation
    387       5.0101      1.00000
    388       5.1149      1.00000
    389       5.1710      1.00000
    390       5.2115      1.00000
    391       5.2616      1.00000
    392       5.2976      1.00000
    393       5.9359      0.00000
    394       6.2345      0.00000
    395       6.5242      0.00000
    396       7.7244      0.00000
    397       8.2094      0.00000
    398       8.2686      0.00000
```

The mean potential at the atoms differs from the perfect cell's so that −0.047 eV is added to each, and the perfect cell's highest filled level, 4.956 eV, is taken away. The shares are from VASP's projections on the atoms.

| Spin | Band | Level (eV) | Filling | Atoms spanned | Largest shares |
|---|---|---|---|---|---|
| up | 378 | 0.16 | 1.00 | 7 | Mn65 26%, Mn67 25%, O1 7% |
| up | 379 | 0.19 | 1.00 | 6.8 | Mn67 27%, Mn65 24%, O1 7% |
| up | 380 | 1.08 | 0.00 | 2.7 | Mn73 59%, O51 9%, O19 7% |
| up | 381 | 2.25 | 0.00 | 1.9 | Mn79 72%, S56 7%, Mn74 3% |
| up | 382 | 2.36 | 0.00 | 1.6 | Mn79 79%, S56 3% |
| down | 388 | 0.11 | 1.00 | 9.8 | Mn62 27%, Mn78 8%, Mn76 6% |
| down | 389 | 0.17 | 1.00 | 6.1 | Mn70 38%, Mn77 7%, O27 6% |
| down | 390 | 0.21 | 1.00 | 8.4 | Mn77 25%, Mn62 20%, O2 5% |
| down | 391 | 0.26 | 1.00 | 7.6 | Mn77 32%, Mn66 11%, Mn70 6% |
| down | 392 | 0.30 | 1.00 | 4.9 | Mn66 43%, Mn77 8%, O6 7% |
| down | 393 | 0.93 | 0.00 | 5.4 | Mn79 39%, Mn74 15%, O18 5% |
| down | 394 | 1.23 | 0.00 | 8.9 | S56 19%, Mn79 18%, O47 13% |
| down | 395 | 1.52 | 0.00 | 4.6 | Mn74 43%, O16 11%, Mn79 9% |

VASP's potentials at the atoms were these, in eV.

```
       1 -72.8318       2 -73.1462       3 -73.3565       4 -72.8450       5 -72.7415
       6 -73.0908       7 -73.3103       8 -72.8957       9 -72.6196      10 -73.1469
      11 -73.9797      12 -74.8072      13 -74.9545      14 -74.8317      15 -72.9982
      16 -73.4047      17 -74.4648      18 -73.3662      19 -73.4025      20 -72.7807
      21 -73.4526      22 -72.4897      23 -73.0325      24 -73.0407      25 -73.5073
      26 -73.3079      27 -72.5459      28 -72.9555      29 -74.1308      30 -74.2796
      31 -73.7792      32 -74.1132      33 -72.6822      34 -74.1289      35 -74.2459
      36 -72.6012      37 -73.2029      38 -73.0682      39 -72.8968      40 -72.9709
      41 -72.7752      42 -72.9865      43 -73.6592      44 -73.4126      45 -72.6821
      46 -72.9329      47 -75.3357      48 -74.3884      49 -73.7540      50 -73.9625
      51 -73.1273      52 -74.2613      53 -74.6205      54 -72.6968      55 -92.7740
      56 -92.1289      57 -92.3688      58 -92.1055      59 -92.2891      60 -92.1804
      61 -73.2724      62 -73.1793      63 -73.1198      64 -73.2830      65 -72.8664
      66 -72.8613      67 -72.9565      68 -73.3251      69 -73.6490      70 -73.1444
      71 -72.9122      72 -73.2586      73 -75.4417      74 -75.1743      75 -73.1887
      76 -73.3026      77 -73.2054      78 -72.9741      79 -75.7512      80-106.5725
      81-106.5414      82-106.2052      83-106.2949      84-106.5351      85-106.2204
      86-106.2513      87-106.5844      88-106.6038      89-106.2012      90-106.3504
      91-106.6150
```

Mn73, 6.3 Å away, lies 2.4 V from the far atoms' median, and its moment has gone from 4.58 to 3.86 μB, so it holds a carrier. So the alignment leaves out O19, O40, O48, O51 and Mn73.

The point-charge model gives +2.769 eV for the images. Beyond 5.10 Å the 39 remaining far atoms' potentials differ from the model's by +0.049 V, with a scatter of 0.136 V. So E_corr = 2.769 − (+4)(0.049) = +2.573 eV.

E_defect − E_perfect = −1099.2493 − (−1063.4075) = −35.842 eV.

With the second sampling of k the same atoms gave this.

```
   1 F= -.10992162E+04 E0= -.10992162E+04  d E =-.362026E-56  mag=   -12.9999
```

There the difference is −1099.2162 − (−1063.3734) = −35.843 eV. The error bar is √(0.001² + 0.543² + 0.002²), which is rounded to 0.55 eV.

Against the pure elements, with E_F = 0, E_f = −35.842 + (2.573) − (−13.114) + (+4)(4.984) = −0.22 ± 0.55 eV. It becomes −0.22 − (−2.61) = 2.39 eV when fixed by the rival phases. The first start shown for this charge has a formation energy lower by 1.968 eV, and that one counts.

##### Charge +3

VASP printed this energy after each step of the relaxation, in eV, and then these last iterations.

```
   1 F= -.10904483E+04 E0= -.10904420E+04  d E =-.125887E-01  mag=     3.1634
   1 F= -.10923897E+04 E0= -.10923851E+04  d E =-.109239E+04  mag=   -12.4970
   2 F= -.10930453E+04 E0= -.10930430E+04  d E =-.109305E+04  mag=   -12.2402
   3 F= -.10934352E+04 E0= -.10934352E+04  d E =-.109344E+04  mag=   -12.0312
   4 F= -.10935706E+04 E0= -.10935706E+04  d E =-.109357E+04  mag=   -11.9704
   5 F= -.10936332E+04 E0= -.10936332E+04  d E =-.109363E+04  mag=   -11.9939
   6 F= -.10936605E+04 E0= -.10936605E+04  d E =-.109366E+04  mag=   -12.0078
   7 F= -.10936802E+04 E0= -.10936802E+04  d E =-.109368E+04  mag=   -12.0008
   8 F= -.10936894E+04 E0= -.10936894E+04  d E =-.109369E+04  mag=   -12.0007
   9 F= -.10936962E+04 E0= -.10936962E+04  d E =-.109370E+04  mag=   -11.9991
  10 F= -.10936994E+04 E0= -.10936994E+04  d E =-.109370E+04  mag=   -12.0009
  11 F= -.10937050E+04 E0= -.10937050E+04  d E =-.109370E+04  mag=   -11.9995
  12 F= -.10937071E+04 E0= -.10937071E+04  d E =-.109371E+04  mag=   -11.9995
  13 F= -.10937157E+04 E0= -.10937157E+04  d E =-.109372E+04  mag=   -11.9986
  14 F= -.10937777E+04 E0= -.10937777E+04  d E =-.109378E+04  mag=   -11.9992
  15 F= -.10936006E+04 E0= -.10936006E+04  d E =-.109360E+04  mag=   -11.9998
  16 F= -.10938374E+04 E0= -.10938374E+04  d E =-.109384E+04  mag=   -12.0000
  17 F= -.10938747E+04 E0= -.10938747E+04  d E =-.109387E+04  mag=   -12.0005
  18 F= -.10938961E+04 E0= -.10938961E+04  d E =-.109390E+04  mag=   -11.9994
  19 F= -.10939145E+04 E0= -.10939145E+04  d E =-.109391E+04  mag=   -11.9998
  20 F= -.10939287E+04 E0= -.10939287E+04  d E =-.109393E+04  mag=   -12.0001
  21 F= -.10939394E+04 E0= -.10939394E+04  d E =-.109394E+04  mag=   -11.9996
  22 F= -.10939458E+04 E0= -.10939458E+04  d E =-.109395E+04  mag=   -11.9997
  23 F= -.10939502E+04 E0= -.10939502E+04  d E =-.109395E+04  mag=   -12.0000
  24 F= -.10939544E+04 E0= -.10939544E+04  d E =-.109395E+04  mag=   -12.0002
  25 F= -.10939562E+04 E0= -.10939562E+04  d E =-.109396E+04  mag=   -12.0001
  26 F= -.10939577E+04 E0= -.10939577E+04  d E =-.109396E+04  mag=   -12.0000
  27 F= -.10939596E+04 E0= -.10939596E+04  d E =-.109396E+04  mag=   -12.0002
  28 F= -.10939605E+04 E0= -.10939605E+04  d E =-.109396E+04  mag=   -12.0001
   1 F= -.10939613E+04 E0= -.10939613E+04  d E =-.254906E-35  mag=   -12.0000

       N       E                     dE             d eps       ncg     rms          rms(c)
...
DAV:   3    -0.109399204833E+04    0.27529E-01   -0.30977E-02  1840   0.633E-01    0.105E+00
DAV:   4    -0.109396141423E+04    0.30634E-01   -0.61525E-02  2128   0.111E+00    0.450E-01
DAV:   5    -0.109396195074E+04   -0.53651E-03   -0.44475E-02  1888   0.501E-01    0.362E-01
DAV:   6    -0.109396187831E+04    0.72431E-04   -0.39014E-03  1944   0.155E-01    0.304E-01
DAV:   7    -0.109396132415E+04    0.55416E-03   -0.29628E-03  1632   0.159E-01    0.176E-01
DAV:   8    -0.109396134271E+04   -0.18565E-04   -0.14273E-03  1560   0.105E-01
   1 F= -.10939613E+04 E0= -.10939613E+04  d E =-.254906E-35  mag=   -12.0000

  free  energy   TOTEN  =     -1093.96134271 eV
  energy  without entropy=    -1093.96134271  energy(sigma->0) =    -1093.96134271
```

It has 1 electron more than the nominal charges would give. It started from PET-MAD's structure, with the bonds round one or two ions bent to hold the extra charge, slightly shaken. In 30 steps F fell by 3.51 eV, E0 ended at −1093.9613 eV, and the largest force ended at 0.043 eV/Å. The cell's moment is −12.00 μB, against 0.00 without the defect. The relaxation and the second sampling of k took 70 min of wall time on 16 CPU cores.

Its atoms are O 1 to 54, S 55 to 60, Mn 61 to 79 and Sn 80 to 91. These are the relaxed atoms nearest to the defect, and any others that moved far, with the moments that VASP found in their spheres.

| Atom | From the defect (Å) | Offset x, y, z (Å) | Moved (Å) | Moment (μB) |
|---|---|---|---|---|
| Mn79 (the defect's) | 0.00 | 0.00 0.00 0.00 |  | −4.27 |
| O16 | 1.91 | 1.76 0.00 −0.74 | 0.42 | 0.01 |
| O18 | 2.02 | −1.71 0.11 1.07 | 0.45 | −0.01 |
| O14 | 2.24 | −1.33 0.38 −1.77 | 0.15 | −0.02 |
| S56 | 2.35 | 0.20 −1.91 1.35 | 1.32 | 0.19 |
| O47 | 2.38 | 0.90 −0.67 2.10 | 0.64 | 0.03 |
| S55 | 2.50 | −0.86 1.82 −1.49 | 0.22 | 0.00 |
| Mn69 | 3.04 | −2.73 −1.03 −0.85 | 0.17 | 4.59 |
| Mn76 | 3.12 | −0.65 1.00 2.89 | 0.13 | −4.55 |
| O49 | 3.17 | 1.26 2.83 0.69 | 0.19 | −0.04 |
| O53 | 3.17 | −1.94 2.45 −0.58 | 0.25 | 0.01 |
| Mn74 | 3.18 | 2.71 1.60 −0.45 | 0.36 | −3.85 |
| O13 | 3.32 | 1.22 −2.92 0.99 | 0.59 | 0.14 |
| O17 | 3.50 | −1.84 −2.96 −0.37 | 0.05 | 0.01 |
| Mn77 | 4.30 | 2.16 −1.21 3.51 | 0.41 | −3.83 |

On the way, 2 of the magnetic ions' moments turned over, so this energy also has that change of spin order in it.

VASP's levels round the last filled one were these, in eV.

```
 spin component 1
 k-point     1 :       0.2300    0.2700   -0.1670
  band No.  band energies     occupation
    375       4.9102      1.00000
    376       5.0084      1.00000
    377       5.0887      1.00000
    378       5.1122      1.00000
    379       5.1936      1.00000
    380       5.2546      1.00000
    381       7.6692      0.00000
    382       7.9887      0.00000
    383       8.1212      0.00000
    384       8.1789      0.00000
    385       8.3008      0.00000
    386       8.3388      0.00000
 spin component 2
 k-point     1 :       0.2300    0.2700   -0.1670
  band No.  band energies     occupation
    387       4.9453      1.00000
    388       5.0040      1.00000
    389       5.0661      1.00000
    390       5.1237      1.00000
    391       5.1999      1.00000
    392       5.2673      1.00000
    393       6.0666      0.00000
    394       6.3332      0.00000
    395       6.6990      0.00000
    396       7.7818      0.00000
    397       8.6523      0.00000
    398       8.8250      0.00000
```

The mean potential at the atoms differs from the perfect cell's so that −0.073 eV is added to each, and the perfect cell's highest filled level, 4.956 eV, is taken away. The shares are from VASP's projections on the atoms.

| Spin | Band | Level (eV) | Filling | Atoms spanned | Largest shares |
|---|---|---|---|---|---|
| up | 379 | 0.17 | 1.00 | 6 | Mn67 32%, Mn71 22%, O22 6% |
| up | 380 | 0.23 | 1.00 | 5.7 | Mn73 32%, Mn63 23%, O19 7% |
| up | 381 | 2.64 | 0.00 | 26 | Mn79 16%, Mn74 4%, Sn81 4% |
| down | 391 | 0.17 | 1.00 | 7.7 | Mn62 29%, Mn66 18%, O26 5% |
| down | 392 | 0.24 | 1.00 | 5.6 | Mn66 38%, Mn62 14%, O38 6% |
| down | 393 | 1.04 | 0.00 | 5.3 | Mn77 40%, Mn74 9%, O2 6% |
| down | 394 | 1.30 | 0.00 | 5.7 | Mn74 36%, Mn77 19%, O15 5% |
| down | 395 | 1.67 | 0.00 | 9.1 | S56 20%, Mn74 19%, Mn79 10% |

But the nominal charges don't describe this state. The lowest empty orbital is led by Mn77, where an electron's potential energy has changed by −2.2 eV, so that ion has been oxidised.

VASP's potentials at the atoms were these, in eV.

```
       1 -72.9330       2 -73.8290       3 -73.3728       4 -72.8325       5 -72.8551
       6 -73.1398       7 -73.2842       8 -72.9000       9 -72.6750      10 -73.1745
      11 -74.0254      12 -74.7206      13 -74.6930      14 -74.4011      15 -73.1809
      16 -73.1903      17 -74.5316      18 -73.1142      19 -72.8890      20 -72.7730
      21 -73.5384      22 -72.5302      23 -72.8845      24 -73.1101      25 -73.2676
      26 -73.0612      27 -72.4633      28 -73.0139      29 -74.1774      30 -74.3334
      31 -73.7861      32 -74.1661      33 -72.5863      34 -74.1497      35 -74.1498
      36 -72.6979      37 -73.7892      38 -72.9496      39 -72.8962      40 -72.5489
      41 -72.9441      42 -72.9170      43 -73.8145      44 -73.3943      45 -72.6665
      46 -73.3712      47 -74.9503      48 -74.0537      49 -73.8142      50 -73.7926
      51 -72.5674      52 -74.3333      53 -74.5732      54 -72.7043      55 -92.7289
      56 -91.8339      57 -92.4317      58 -92.1582      59 -92.1236      60 -92.2300
      61 -73.4106      62 -73.0485      63 -72.8763      64 -73.2409      65 -72.9032
      66 -72.8917      67 -72.9978      68 -73.1127      69 -73.4583      70 -73.1237
      71 -72.8675      72 -73.2416      73 -73.0271      74 -75.1682      75 -73.2801
      76 -73.2842      77 -75.3536      78 -73.0030      79 -74.4474      80-106.6859
      81-106.5650      82-106.3532      83-106.2551      84-106.5826      85-106.3153
      86-106.1238      87-106.4023      88-106.5416      89-106.2350      90-106.3506
      91-106.8894
```

Mn77, 4.3 Å away, lies 2.2 V from the far atoms' median, and its moment has gone from 4.59 to −3.83 μB, so it holds a carrier. So the alignment leaves out O2.

The point-charge model gives +1.558 eV for the images. Beyond 5.10 Å the 41 remaining far atoms' potentials differ from the model's by −0.038 V, with a scatter of 0.124 V. So E_corr = 1.558 − (+3)(−0.038) = +1.671 eV.

E_defect − E_perfect = −1093.9613 − (−1063.4075) = −30.554 eV.

With the second sampling of k the same atoms gave this.

```
   1 F= -.10939275E+04 E0= -.10939275E+04  d E =-.349153E-50  mag=   -11.9999
```

There the difference is −1093.9275 − (−1063.3734) = −30.554 eV. The error bar is √(0.000² + 0.372² + 0.002²), which is rounded to 0.37 eV.

Against the pure elements, with E_F = 0, E_f = −30.554 + (1.671) − (−13.114) + (+3)(4.984) = −0.82 ± 0.37 eV. It becomes −0.82 − (−2.61) = 1.79 eV when fixed by the rival phases.

##### Charge +2

VASP printed this energy after each step of the relaxation, in eV, and then these last iterations.

```
   1 F= -.10853609E+04 E0= -.10853556E+04  d E =-.107393E-01  mag=     3.6735
   1 F= -.10868700E+04 E0= -.10868674E+04  d E =-.108687E+04  mag=     3.2065
   2 F= -.10874311E+04 E0= -.10874311E+04  d E =-.108743E+04  mag=     3.0000
   3 F= -.10877123E+04 E0= -.10877123E+04  d E =-.108771E+04  mag=     3.0000
   4 F= -.10878128E+04 E0= -.10878128E+04  d E =-.108781E+04  mag=     3.0000
   5 F= -.10878540E+04 E0= -.10878540E+04  d E =-.108785E+04  mag=     3.0000
   6 F= -.10878819E+04 E0= -.10878819E+04  d E =-.108788E+04  mag=     3.0000
   7 F= -.10878926E+04 E0= -.10878926E+04  d E =-.108789E+04  mag=     3.0000
   8 F= -.10879018E+04 E0= -.10879018E+04  d E =-.108790E+04  mag=     3.0000
   9 F= -.10879067E+04 E0= -.10879067E+04  d E =-.108791E+04  mag=     3.0000
  10 F= -.10879080E+04 E0= -.10879080E+04  d E =-.108791E+04  mag=     3.0000
  11 F= -.10878578E+04 E0= -.10878578E+04  d E =-.108786E+04  mag=     3.0000
  12 F= -.10879079E+04 E0= -.10879079E+04  d E =-.108791E+04  mag=     3.0000
  13 F= -.10879066E+04 E0= -.10879066E+04  d E =-.108791E+04  mag=     3.0000
  14 F= -.10879159E+04 E0= -.10879159E+04  d E =-.108792E+04  mag=     3.0000
  15 F= -.10879156E+04 E0= -.10879156E+04  d E =-.108792E+04  mag=     3.0000
  16 F= -.10879146E+04 E0= -.10879146E+04  d E =-.108791E+04  mag=     3.0000
  17 F= -.10879182E+04 E0= -.10879182E+04  d E =-.108792E+04  mag=     3.0000
  18 F= -.10878475E+04 E0= -.10878475E+04  d E =-.108785E+04  mag=     3.0000
  19 F= -.10879174E+04 E0= -.10879174E+04  d E =-.108792E+04  mag=     3.0000
  20 F= -.10879201E+04 E0= -.10879201E+04  d E =-.108792E+04  mag=     3.0000
  21 F= -.10878984E+04 E0= -.10878984E+04  d E =-.108790E+04  mag=     3.0000
   1 F= -.10879205E+04 E0= -.10879205E+04  d E =-.190814E-19  mag=     3.0000

       N       E                     dE             d eps       ncg     rms          rms(c)
DAV:   1    -0.108792053909E+04   -0.10879E+04   -0.34316E-04   896   0.414E-02    0.516E-02
DAV:   2    -0.108792054515E+04   -0.60536E-05   -0.67722E-05   880   0.202E-02    0.420E-02
DAV:   3    -0.108792054706E+04   -0.19148E-05   -0.24107E-05   856   0.114E-02
   1 F= -.10879205E+04 E0= -.10879205E+04  d E =-.190814E-19  mag=     3.0000

  free  energy   TOTEN  =     -1087.92054706 eV
  energy  without entropy=    -1087.92054706  energy(sigma->0) =    -1087.92054706
```

It has 2 electrons more than the nominal charges would give. It started from PET-MAD's structure, with the bonds round one or two ions bent to hold the extra charge, slightly shaken. In 23 steps F fell by 2.56 eV, E0 ended at −1087.9206 eV, and the largest force ended at 0.060 eV/Å. The cell's moment is 3.00 μB, against 0.00 without the defect. The relaxation and the second sampling of k took 123 min of wall time on 16 CPU cores.

Its atoms are O 1 to 54, S 55 to 60, Mn 61 to 79 and Sn 80 to 91. These are the relaxed atoms nearest to the defect, and any others that moved far, with the moments that VASP found in their spheres.

| Atom | From the defect (Å) | Offset x, y, z (Å) | Moved (Å) | Moment (μB) |
|---|---|---|---|---|
| Mn79 (the defect's) | 0.00 | 0.00 0.00 0.00 |  | 3.44 |
| O16 | 1.80 | 1.57 −0.07 −0.88 | 0.23 | 0.04 |
| O18 | 1.93 | −1.63 0.20 1.02 | 0.42 | 0.00 |
| O14 | 1.99 | −1.07 0.42 −1.63 | 0.42 | −0.01 |
| O47 | 2.03 | 0.85 −0.48 1.78 | 0.46 | −0.09 |
| S56 | 2.29 | 0.20 −1.88 1.28 | 1.44 | −0.19 |
| S55 | 2.60 | −0.71 1.96 −1.55 | 0.23 | 0.01 |
| Mn69 | 3.03 | −2.69 −0.96 −1.01 | 0.21 | 4.59 |
| Mn74 | 3.10 | 2.53 1.72 −0.48 | 0.10 | −4.56 |
| Mn76 | 3.13 | −0.59 1.09 2.87 | 0.22 | −4.55 |
| O13 | 3.13 | 1.27 −2.76 0.79 | 0.51 | −0.12 |
| O53 | 3.20 | −1.83 2.55 −0.65 | 0.19 | 0.01 |
| O49 | 3.35 | 1.27 3.03 0.64 | 0.06 | −0.02 |
| O17 | 3.38 | −1.74 −2.86 −0.51 | 0.05 | 0.01 |
| Mn77 | 4.08 | 2.20 −1.02 3.28 | 0.34 | 4.46 |

VASP's levels round the last filled one were these, in eV.

```
 spin component 1
 k-point     1 :       0.2300    0.2700   -0.1670
  band No.  band energies     occupation
    383       4.9474      1.00000
    384       5.0368      1.00000
    385       5.0823      1.00000
    386       5.1399      1.00000
    387       5.2593      1.00000
    388       5.3382      1.00000
    389       6.2699      0.00000
    390       6.4172      0.00000
    391       7.8231      0.00000
    392       8.6363      0.00000
    393       8.8077      0.00000
    394       8.8638      0.00000
 spin component 2
 k-point     1 :       0.2300    0.2700   -0.1670
  band No.  band energies     occupation
    380       5.0141      1.00000
    381       5.1279      1.00000
    382       5.1632      1.00000
    383       5.2056      1.00000
    384       5.3462      1.00000
    385       5.3976      1.00000
    386       7.2427      0.00000
    387       7.3231      0.00000
    388       7.8442      0.00000
    389       7.9503      0.00000
    390       8.0772      0.00000
    391       8.5603      0.00000
```

The mean potential at the atoms differs from the perfect cell's so that −0.135 eV is added to each, and the perfect cell's highest filled level, 4.956 eV, is taken away. The shares are from VASP's projections on the atoms.

| Spin | Band | Level (eV) | Filling | Atoms spanned | Largest shares |
|---|---|---|---|---|---|
| up | 387 | 0.17 | 1.00 | 6 | Mn73 35%, Mn63 18%, O40 7% |
| up | 388 | 0.25 | 1.00 | 3.9 | Mn77 48%, O46 8%, O37 8% |
| up | 389 | 1.18 | 0.00 | 4.4 | Mn79 44%, O47 13%, Mn77 11% |
| up | 390 | 1.33 | 0.00 | 5.4 | Mn79 30%, S56 28%, O13 11% |
| down | 383 | 0.11 | 1.00 | 7.4 | Mn62 32%, Mn74 12%, Mn70 7% |
| down | 384 | 0.25 | 1.00 | 6.6 | Mn74 32%, Mn70 18%, Mn66 6% |
| down | 385 | 0.31 | 1.00 | 4 | Mn66 48%, O6 8%, O38 7% |
| down | 386 | 2.15 | 0.00 | 1.7 | Mn79 76%, S56 5% |
| down | 387 | 2.23 | 0.00 | 2.1 | Mn79 69%, S56 6% |

VASP's potentials at the atoms were these, in eV.

```
       1 -72.8986       2 -73.1911       3 -73.3818       4 -72.8412       5 -72.7768
       6 -73.1123       7 -73.1603       8 -72.9220       9 -72.7033      10 -73.2810
      11 -74.0465      12 -74.8895      13 -74.8369      14 -74.9614      15 -72.6935
      16 -73.0389      17 -74.4372      18 -73.5177      19 -72.9719      20 -72.8091
      21 -73.0927      22 -72.5543      23 -72.9686      24 -72.9223      25 -73.3939
      26 -73.1276      27 -72.4602      28 -72.9703      29 -74.2230      30 -74.2578
      31 -73.8165      32 -74.0067      33 -72.5852      34 -74.1821      35 -74.1712
      36 -72.6003      37 -73.1726      38 -72.9908      39 -73.0066      40 -72.5386
      41 -72.8581      42 -73.0378      43 -73.2864      44 -73.3119      45 -72.7088
      46 -72.9159      47 -75.4261      48 -74.1256      49 -73.9040      50 -73.8475
      51 -72.6068      52 -74.3266      53 -74.7572      54 -72.6014      55 -92.9152
      56 -92.2918      57 -92.3160      58 -92.1618      59 -92.1804      60 -92.2792
      61 -73.2496      62 -72.8405      63 -72.9802      64 -73.2280      65 -72.9609
      66 -72.8351      67 -73.0563      68 -73.1660      69 -73.5643      70 -73.0137
      71 -72.9982      72 -73.0553      73 -73.0439      74 -72.8780      75 -73.0901
      76 -73.4259      77 -73.3140      78 -73.0611      79 -75.5414      80-106.5956
      81-106.6229      82-106.3035      83-106.2912      84-106.4088      85-106.2150
      86-106.1744      87-106.4883      88-106.7231      89-106.2034      90-106.2707
      91-106.5635
```

The point-charge model gives +0.692 eV for the images. Beyond 5.10 Å the 45 far atoms' potentials differ from the model's by −0.109 V, with a scatter of 0.085 V. So E_corr = 0.692 − (+2)(−0.109) = +0.910 eV.

E_defect − E_perfect = −1087.9206 − (−1063.4075) = −24.513 eV.

With the second sampling of k the same atoms gave this.

```
   1 F= -.10878840E+04 E0= -.10878840E+04  d E =-.116079E-21  mag=     3.0000
```

There the difference is −1087.8840 − (−1063.3734) = −24.511 eV. The error bar is √(0.002² + 0.170² + 0.001²), which is rounded to 0.17 eV.

Against the pure elements, with E_F = 0, E_f = −24.513 + (0.910) − (−13.114) + (+2)(4.984) = −0.52 ± 0.17 eV. It becomes −0.52 − (−2.61) = 2.09 eV when fixed by the rival phases.

##### Its transition levels

Its lowest states cross where E_F = (−0.52 − (−2.19))/2 = 0.83 eV, from +4 to +2.

#### The Mn-on-Sn antisite, on site Sn1

##### Charge +1

VASP printed this energy after each step of the relaxation, in eV, and then these last iterations.

```
   1 F= -.10573616E+04 E0= -.10573531E+04  d E =-.168589E-01  mag=    -3.3380
   1 F= -.10577105E+04 E0= -.10577022E+04  d E =-.105771E+04  mag=    -3.4612
   2 F= -.10578961E+04 E0= -.10578880E+04  d E =-.105790E+04  mag=    -3.5949
   3 F= -.10579314E+04 E0= -.10579243E+04  d E =-.105793E+04  mag=    -3.7704
   4 F= -.10579578E+04 E0= -.10579518E+04  d E =-.105796E+04  mag=    -3.9469
   5 F= -.10579751E+04 E0= -.10579701E+04  d E =-.105798E+04  mag=    -4.0335
   6 F= -.10579903E+04 E0= -.10579866E+04  d E =-.105799E+04  mag=    -4.0027
   7 F= -.10580282E+04 E0= -.10580269E+04  d E =-.105803E+04  mag=    -3.9965
   8 F= -.10576572E+04 E0= -.10576572E+04  d E =-.105766E+04  mag=    -4.0027
   9 F= -.10580821E+04 E0= -.10580821E+04  d E =-.105808E+04  mag=    -3.9998
  10 F= -.10580881E+04 E0= -.10580881E+04  d E =-.105809E+04  mag=    -4.0018
  11 F= -.10581486E+04 E0= -.10581486E+04  d E =-.105815E+04  mag=    -3.9973
  12 F= -.10581762E+04 E0= -.10581762E+04  d E =-.105818E+04  mag=    -4.0015
  13 F= -.10581896E+04 E0= -.10581896E+04  d E =-.105819E+04  mag=    -3.9993
  14 F= -.10581970E+04 E0= -.10581970E+04  d E =-.105820E+04  mag=    -3.9984
  15 F= -.10581982E+04 E0= -.10581982E+04  d E =-.105820E+04  mag=    -4.0001
  16 F= -.10581998E+04 E0= -.10581998E+04  d E =-.105820E+04  mag=    -4.0004
  17 F= -.10581998E+04 E0= -.10581998E+04  d E =-.105820E+04  mag=    -3.9995
  18 F= -.10581996E+04 E0= -.10581996E+04  d E =-.105820E+04  mag=    -3.9999
   1 F= -.10582003E+04 E0= -.10582003E+04  d E =-.178960E-11  mag=    -4.0000

       N       E                     dE             d eps       ncg     rms          rms(c)
...
DAV:   4    -0.105819875102E+04    0.53814E-01   -0.12317E-01  2312   0.180E+00    0.622E-01
DAV:   5    -0.105820208658E+04   -0.33356E-02   -0.82311E-02  1824   0.695E-01    0.580E-01
DAV:   6    -0.105820166687E+04    0.41971E-03   -0.74398E-03  2152   0.209E-01    0.471E-01
DAV:   7    -0.105820066885E+04    0.99802E-03   -0.27170E-03  1808   0.179E-01    0.331E-01
DAV:   8    -0.105820046177E+04    0.20708E-03   -0.53107E-03  1976   0.224E-01    0.177E-01
DAV:   9    -0.105820032314E+04    0.13863E-03   -0.10963E-03  1416   0.940E-02
   1 F= -.10582003E+04 E0= -.10582003E+04  d E =-.178960E-11  mag=    -4.0000

  free  energy   TOTEN  =     -1058.20032314 eV
  energy  without entropy=    -1058.20032314  energy(sigma->0) =    -1058.20032314
```

It has 1 hole more than the nominal charges would give. It started from the perfect crystal's positions, with the bonds round one or two ions bent to hold the extra charge, slightly shaken. In 20 steps F fell by 0.84 eV, E0 ended at −1058.2003 eV, and the largest force ended at 0.086 eV/Å. The cell's moment is −4.00 μB, against 0.00 without the defect. The relaxation and the second sampling of k took 66 min of wall time on 16 CPU cores.

Its atoms are O 1 to 54, S 55 to 60, Mn 61 to 79 and Sn 80 to 90. These are the relaxed atoms nearest to the defect, and any others that moved far, with the moments that VASP found in their spheres.

| Atom | From the defect (Å) | Offset x, y, z (Å) | Moved (Å) | Moment (μB) |
|---|---|---|---|---|
| Mn79 (the defect's) | 0.00 | 0.00 0.00 0.00 | 0.06 | −3.07 |
| O18 | 1.88 | 1.10 −1.51 0.15 | 0.11 | 0.03 |
| O10 | 1.88 | −1.08 −0.81 1.31 | 0.17 | 0.04 |
| O25 | 1.93 | −0.94 −0.89 −1.43 | 0.11 | 0.01 |
| O42 | 1.94 | 0.95 0.79 1.49 | 0.22 | 0.00 |
| O39 | 1.94 | −0.84 1.75 −0.15 | 0.14 | 0.00 |
| O53 | 2.06 | 1.29 0.77 −1.40 | 0.15 | 0.02 |
| Sn88 | 3.04 | −0.01 2.61 1.56 | 0.13 | 0.00 |
| Sn81 | 3.06 | −0.06 −2.61 1.59 | 0.04 | −0.01 |
| Mn69 | 3.09 | 0.54 −2.49 −1.75 | 0.05 | 4.59 |
| Mn76 | 3.10 | 2.57 −0.52 1.65 | 0.08 | −4.58 |
| Mn63 | 3.33 | 0.61 2.77 −1.75 | 0.06 | 4.59 |
| S55 | 3.36 | 2.33 0.14 −2.41 | 0.08 | 0.01 |
| Mn78 | 3.36 | −0.03 −0.08 3.36 | 0.06 | −4.59 |
| Mn73 | 5.29 | 2.59 2.23 4.05 | 0.27 | 3.86 |

VASP's levels round the last filled one were these, in eV.

```
 spin component 1
 k-point     1 :       0.2300    0.2700   -0.1670
  band No.  band energies     occupation
    373       4.5655      1.00000
    374       4.5998      1.00000
    375       4.6649      1.00000
    376       4.7351      1.00000
    377       4.7914      1.00000
    378       4.8746      1.00000
    379       5.6470      0.00000
    380       7.3979      0.00000
    381       7.4856      0.00000
    382       7.5150      0.00000
    383       7.6987      0.00000
    384       7.9891      0.00000
 spin component 2
 k-point     1 :       0.2300    0.2700   -0.1670
  band No.  band energies     occupation
    377       4.6041      1.00000
    378       4.6559      1.00000
    379       4.7072      1.00000
    380       4.7593      1.00000
    381       4.7889      1.00000
    382       4.8340      1.00000
    383       6.1524      0.00000
    384       6.6922      0.00000
    385       7.4844      0.00000
    386       7.8632      0.00000
    387       7.8818      0.00000
    388       8.0259      0.00000
```

The mean potential at the atoms differs from the perfect cell's so that +0.185 eV is added to each, and the perfect cell's highest filled level, 4.956 eV, is taken away. The shares are from VASP's projections on the atoms.

| Spin | Band | Level (eV) | Filling | Atoms spanned | Largest shares |
|---|---|---|---|---|---|
| up | 378 | 0.10 | 1.00 | 5 | Mn67 40%, Mn75 16%, O22 8% |
| up | 379 | 0.88 | 0.00 | 2.8 | Mn73 58%, O51 9%, O40 7% |
| down | 382 | 0.06 | 1.00 | 5.1 | Mn76 41%, Mn62 9%, O42 7% |
| down | 383 | 1.38 | 0.00 | 2.7 | Mn79 59%, O10 13%, O42 6% |
| down | 384 | 1.92 | 0.00 | 3 | Mn79 55%, O18 12%, O39 9% |

The extra carrier sits on Mn73, 5.3 Å away, so this state is a polaron at a distance from the defect, and a nearer ion might bind it more strongly.

VASP's potentials at the atoms were these, in eV.

```
       1 -73.2642       2 -73.2992       3 -73.4766       4 -72.8538       5 -73.0559
       6 -73.2967       7 -73.6467       8 -73.4020       9 -72.8073      10 -73.4785
      11 -74.4746      12 -74.4373      13 -74.2154      14 -74.1802      15 -72.8596
      16 -74.5622      17 -74.5776      18 -73.0410      19 -73.7064      20 -73.2810
      21 -73.4237      22 -72.8190      23 -73.1139      24 -73.4094      25 -73.5677
      26 -73.5761      27 -72.8411      28 -73.2391      29 -74.5599      30 -74.5063
      31 -74.2180      32 -74.2365      33 -72.9275      34 -74.5648      35 -74.7013
      36 -72.9146      37 -73.3213      38 -73.3987      39 -73.0702      40 -73.3619
      41 -73.0787      42 -73.4559      43 -73.5285      44 -73.5369      45 -72.9498
      46 -73.3610      47 -74.5131      48 -74.8618      49 -74.2583      50 -74.3539
      51 -73.5440      52 -74.6404      53 -74.4879      54 -73.1164      55 -92.5191
      56 -92.5894      57 -92.5791      58 -92.5594      59 -92.7577      60 -92.6447
      61 -73.4783      62 -73.4535      63 -73.5646      64 -73.4310      65 -73.3463
      66 -73.3821      67 -73.3935      68 -73.6459      69 -73.3356      70 -73.5757
      71 -73.4103      72 -73.5931      73 -75.8265      74 -73.3779      75 -73.3851
      76 -73.4184      77 -73.3351      78 -73.4268      79 -76.3537      80-106.8202
      81-106.6302      82-106.5862      83-106.8697      84-106.9591      85-106.6191
      86-106.6773      87-107.0174      88-106.6723      89-106.7686      90-106.8576
```

Mn73, 5.3 Å away, lies 2.3 V from the far atoms' median, and its moment has gone from 4.58 to 3.86 μB, so it holds a carrier. So the alignment leaves out O19 and Mn73.

The point-charge model gives +0.173 eV for the images. Beyond 5.10 Å the 43 remaining far atoms' potentials differ from the model's by +0.198 V, with a scatter of 0.068 V. So E_corr = 0.173 − (+1)(0.198) = −0.025 eV.

E_defect − E_perfect = −1058.2003 − (−1063.4075) = 5.207 eV.

With the second sampling of k the same atoms gave this.

```
   1 F= -.10581646E+04 E0= -.10581646E+04  d E =-.128996E-18  mag=    -3.9999
```

There the difference is −1058.1646 − (−1063.3734) = 5.209 eV. The error bar is √(0.002² + 0.068² + 0.002²), which is rounded to 0.07 eV.

Against the pure elements, with E_F = 0, E_f = 5.207 + (−0.025) − (−13.114) + (−24.338) + (+1)(4.984) = −1.06 ± 0.07 eV. It becomes −1.06 − (−2.61) + (−1.40) = 0.16 eV when fixed by the rival phases.

##### Charge 0

VASP printed this energy after each step of the relaxation, in eV, and then these last iterations.

```
   1 F= -.10523870E+04 E0= -.10523870E+04  d E =-.129785E-15  mag=    -3.0000
   1 F= -.10527957E+04 E0= -.10527957E+04  d E =-.105280E+04  mag=    -2.9998
   2 F= -.10530430E+04 E0= -.10530430E+04  d E =-.105304E+04  mag=    -3.0000
   3 F= -.10530623E+04 E0= -.10530623E+04  d E =-.105306E+04  mag=    -3.0001
   4 F= -.10530758E+04 E0= -.10530758E+04  d E =-.105308E+04  mag=    -2.9998
   5 F= -.10530785E+04 E0= -.10530785E+04  d E =-.105308E+04  mag=    -2.9999
   6 F= -.10530800E+04 E0= -.10530800E+04  d E =-.105308E+04  mag=    -2.9999
   7 F= -.10530803E+04 E0= -.10530803E+04  d E =-.105308E+04  mag=    -3.0000
   8 F= -.10530805E+04 E0= -.10530805E+04  d E =-.105308E+04  mag=    -3.0000
   9 F= -.10530806E+04 E0= -.10530806E+04  d E =-.105308E+04  mag=    -2.9999
  10 F= -.10530809E+04 E0= -.10530809E+04  d E =-.105308E+04  mag=    -3.0002
  11 F= -.10530811E+04 E0= -.10530811E+04  d E =-.105308E+04  mag=    -3.0000
  12 F= -.10530814E+04 E0= -.10530814E+04  d E =-.105308E+04  mag=    -3.0001
   1 F= -.10530815E+04 E0= -.10530815E+04  d E =-.381980E-17  mag=    -3.0000

       N       E                     dE             d eps       ncg     rms          rms(c)
DAV:   1    -0.105309848818E+04   -0.10531E+04   -0.15428E+00  2152   0.649E+00    0.138E+00
DAV:   2    -0.105310650348E+04   -0.80153E-02   -0.24353E-01  1728   0.141E+00    0.103E+00
DAV:   3    -0.105309165882E+04    0.14845E-01   -0.14564E-02  1680   0.572E-01    0.692E-01
DAV:   4    -0.105308046214E+04    0.11197E-01   -0.30376E-02  2016   0.855E-01    0.289E-01
DAV:   5    -0.105308154082E+04   -0.10787E-02   -0.17634E-02  1816   0.326E-01    0.281E-01
DAV:   6    -0.105308153191E+04    0.89117E-05   -0.12491E-03  1536   0.889E-02
   1 F= -.10530815E+04 E0= -.10530815E+04  d E =-.381980E-17  mag=    -3.0000

  free  energy   TOTEN  =     -1053.08153191 eV
  energy  without entropy=    -1053.08153191  energy(sigma->0) =    -1053.08153191
```

At this charge every ion could keep its nominal one. It started from PET-MAD's structure, slightly shaken. In 14 steps F fell by 0.69 eV, E0 ended at −1053.0815 eV, and the largest force ended at 0.080 eV/Å. The cell's moment is −3.00 μB, against 0.00 without the defect. The relaxation and the second sampling of k took 35 min of wall time on 16 CPU cores.

Its atoms are O 1 to 54, S 55 to 60, Mn 61 to 79 and Sn 80 to 90. These are the relaxed atoms nearest to the defect, and any others that moved far, with the moments that VASP found in their spheres.

| Atom | From the defect (Å) | Offset x, y, z (Å) | Moved (Å) | Moment (μB) |
|---|---|---|---|---|
| Mn79 (the defect's) | 0.00 | 0.00 0.00 0.00 | 0.04 | −3.08 |
| O10 | 1.88 | −1.07 −0.81 1.31 | 0.18 | 0.04 |
| O18 | 1.88 | 1.11 −1.51 0.16 | 0.11 | 0.03 |
| O25 | 1.91 | −0.91 −0.88 −1.43 | 0.12 | 0.02 |
| O39 | 1.93 | −0.86 1.72 −0.15 | 0.14 | 0.00 |
| O42 | 1.97 | 0.95 0.81 1.52 | 0.16 | 0.00 |
| O53 | 2.05 | 1.31 0.76 −1.38 | 0.12 | 0.02 |
| Sn88 | 3.05 | −0.07 2.63 1.54 | 0.09 | −0.01 |
| Sn81 | 3.06 | −0.05 −2.62 1.58 | 0.05 | −0.01 |
| Mn76 | 3.10 | 2.57 −0.54 1.65 | 0.07 | −4.57 |
| Mn69 | 3.10 | 0.56 −2.51 −1.74 | 0.05 | 4.59 |
| Mn63 | 3.30 | 0.58 2.74 −1.74 | 0.07 | 4.60 |
| Mn78 | 3.34 | −0.07 −0.07 3.34 | 0.07 | −4.58 |
| S55 | 3.36 | 2.34 0.12 −2.40 | 0.07 | 0.01 |

VASP's levels round the last filled one were these, in eV.

```
 spin component 1
 k-point     1 :       0.2300    0.2700   -0.1670
  band No.  band energies     occupation
    374       4.6083      1.00000
    375       4.6948      1.00000
    376       4.7390      1.00000
    377       4.7859      1.00000
    378       4.8121      1.00000
    379       4.8713      1.00000
    380       7.3881      0.00000
    381       7.4805      0.00000
    382       7.5016      0.00000
    383       7.7015      0.00000
    384       7.9661      0.00000
    385       8.3692      0.00000
 spin component 2
 k-point     1 :       0.2300    0.2700   -0.1670
  band No.  band energies     occupation
    377       4.6422      1.00000
    378       4.6837      1.00000
    379       4.7114      1.00000
    380       4.7532      1.00000
    381       4.7899      1.00000
    382       4.8082      1.00000
    383       6.1110      0.00000
    384       6.6704      0.00000
    385       7.5820      0.00000
    386       8.4885      0.00000
    387       8.5302      0.00000
    388       8.6198      0.00000
```

The mean potential at the atoms differs from the perfect cell's so that +0.138 eV is added to each, and the perfect cell's highest filled level, 4.956 eV, is taken away. The shares are from VASP's projections on the atoms.

| Spin | Band | Level (eV) | Filling | Atoms spanned | Largest shares |
|---|---|---|---|---|---|
| up | 379 | 0.05 | 1.00 | 6.1 | Mn73 31%, Mn63 23%, O40 7% |
| up | 380 | 2.57 | 0.00 | 2.1 | Mn79 69%, Sn81 5%, O39 3% |
| down | 382 | −0.01 | 1.00 | 5.9 | Mn76 38%, Mn62 8%, O45 7% |
| down | 383 | 1.29 | 0.00 | 2.7 | Mn79 58%, O10 13%, O42 5% |
| down | 384 | 1.85 | 0.00 | 3 | Mn79 55%, O18 12%, O39 9% |

E_defect − E_perfect = −1053.0815 − (−1063.4075) = 10.326 eV.

With the second sampling of k the same atoms gave this.

```
   1 F= -.10530443E+04 E0= -.10530443E+04  d E =-.246220E-23  mag=    -3.0000
```

There the difference is −1053.0443 − (−1063.3734) = 10.329 eV. The error bar is √(0.003² + 0.001²), which is rounded to 0.01 eV.

Against the pure elements, with E_F = 0, E_f = 10.326 − (−13.114) + (−24.338) = −0.90 ± 0.01 eV. It becomes −0.90 − (−2.61) + (−1.40) = 0.32 eV when fixed by the rival phases.

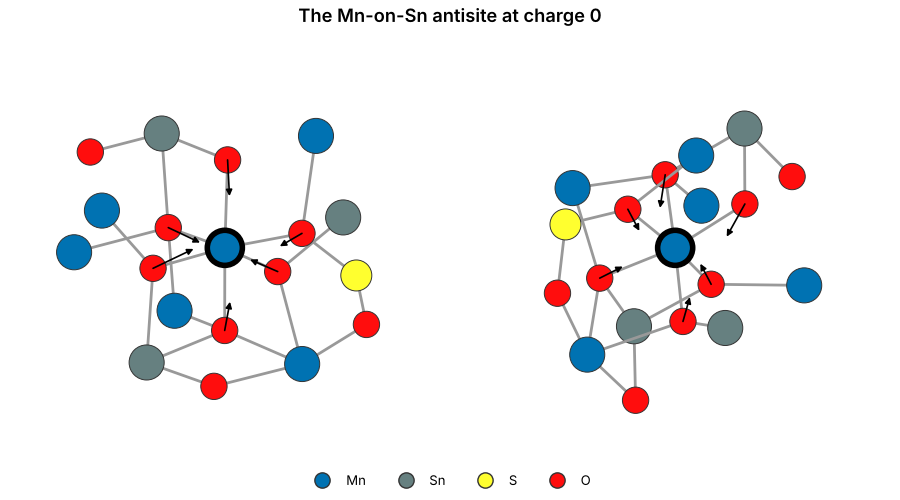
The relaxed atoms within 3.6 Å of the Mn-on-Sn antisite at charge 0, in two views. The defect's own atom has a thick black ring. An arrow starts at an atom's new place and shows the move that brought it there, 6 times enlarged, where that is over 0.1 Å.

##### Charge −1

VASP printed this energy after each step of the relaxation, in eV, and then these last iterations.

```
   1 F= -.10464293E+04 E0= -.10464293E+04  d E =-.327166E-16  mag=    -4.0000
   1 F= -.10473445E+04 E0= -.10473445E+04  d E =-.104734E+04  mag=    -4.0002
   2 F= -.10474665E+04 E0= -.10474665E+04  d E =-.104747E+04  mag=    -4.0000
   3 F= -.10475622E+04 E0= -.10475622E+04  d E =-.104756E+04  mag=    -4.0000
   4 F= -.10475785E+04 E0= -.10475785E+04  d E =-.104758E+04  mag=    -3.9999
   5 F= -.10475847E+04 E0= -.10475847E+04  d E =-.104758E+04  mag=    -4.0000
   6 F= -.10475888E+04 E0= -.10475888E+04  d E =-.104759E+04  mag=    -4.0000
   7 F= -.10475909E+04 E0= -.10475909E+04  d E =-.104759E+04  mag=    -4.0000
   8 F= -.10475928E+04 E0= -.10475928E+04  d E =-.104759E+04  mag=    -4.0000
   9 F= -.10475934E+04 E0= -.10475934E+04  d E =-.104759E+04  mag=    -4.0000
  10 F= -.10475931E+04 E0= -.10475931E+04  d E =-.104759E+04  mag=    -4.0000
  11 F= -.10475935E+04 E0= -.10475935E+04  d E =-.104759E+04  mag=    -4.0000
  12 F= -.10475939E+04 E0= -.10475939E+04  d E =-.104759E+04  mag=    -4.0000
  13 F= -.10475943E+04 E0= -.10475943E+04  d E =-.104759E+04  mag=    -4.0000
   1 F= -.10475945E+04 E0= -.10475945E+04  d E =-.135225E-15  mag=    -4.0000

       N       E                     dE             d eps       ncg     rms          rms(c)
...
DAV:   4    -0.104759467580E+04    0.15000E-01   -0.34375E-02  2144   0.942E-01    0.316E-01
DAV:   5    -0.104759559039E+04   -0.91460E-03   -0.24296E-02  1848   0.361E-01    0.322E-01
DAV:   6    -0.104759530952E+04    0.28087E-03   -0.22210E-03  1872   0.115E-01    0.268E-01
DAV:   7    -0.104759481349E+04    0.49604E-03   -0.89286E-04  1344   0.118E-01    0.180E-01
DAV:   8    -0.104759460263E+04    0.21085E-03   -0.26389E-03  1880   0.150E-01    0.101E-01
DAV:   9    -0.104759452519E+04    0.77441E-04   -0.49836E-04  1056   0.643E-02
   1 F= -.10475945E+04 E0= -.10475945E+04  d E =-.135225E-15  mag=    -4.0000

  free  energy   TOTEN  =     -1047.59452519 eV
  energy  without entropy=    -1047.59452519  energy(sigma->0) =    -1047.59452519
```

It has 1 electron more than the nominal charges would give. It started from the perfect crystal's positions, with the bonds round one or two ions bent to hold the extra charge, slightly shaken. In 15 steps F fell by 1.17 eV, E0 ended at −1047.5945 eV, and the largest force ended at 0.033 eV/Å. The cell's moment is −4.00 μB, against 0.00 without the defect. The relaxation and the second sampling of k took 20 min of wall time on 16 CPU cores.

Its atoms are O 1 to 54, S 55 to 60, Mn 61 to 79 and Sn 80 to 90. These are the relaxed atoms nearest to the defect, and any others that moved far, with the moments that VASP found in their spheres.

| Atom | From the defect (Å) | Offset x, y, z (Å) | Moved (Å) | Moment (μB) |
|---|---|---|---|---|
| Mn79 (the defect's) | 0.00 | 0.00 0.00 0.00 | 0.02 | −3.85 |
| O18 | 1.92 | 1.11 −1.56 0.17 | 0.10 | 0.04 |
| O39 | 1.95 | −0.82 1.76 −0.17 | 0.08 | 0.01 |
| O25 | 1.97 | −0.92 −0.92 −1.48 | 0.08 | 0.01 |
| O42 | 2.03 | 0.96 0.82 1.59 | 0.08 | −0.03 |
| O10 | 2.12 | −1.16 −0.95 1.50 | 0.06 | −0.05 |
| O53 | 2.28 | 1.51 0.79 −1.52 | 0.12 | −0.01 |
| Sn88 | 3.03 | −0.05 2.60 1.55 | 0.08 | −0.01 |
| Mn76 | 3.08 | 2.54 −0.57 1.64 | 0.09 | −4.57 |
| Mn69 | 3.08 | 0.56 −2.49 −1.73 | 0.10 | 4.59 |
| Sn81 | 3.09 | −0.07 −2.65 1.58 | 0.05 | −0.01 |
| Mn63 | 3.25 | 0.59 2.68 −1.73 | 0.09 | 4.60 |
| Mn78 | 3.30 | −0.10 −0.13 3.30 | 0.10 | −4.58 |
| S55 | 3.50 | 2.44 0.08 −2.51 | 0.07 | 0.00 |

VASP's levels round the last filled one were these, in eV.

```
 spin component 1
 k-point     1 :       0.2300    0.2700   -0.1670
  band No.  band energies     occupation
    374       4.7024      1.00000
    375       4.7367      1.00000
    376       4.7862      1.00000
    377       4.8270      1.00000
    378       4.9240      1.00000
    379       4.9687      1.00000
    380       7.6052      0.00000
    381       8.4152      0.00000
    382       8.4707      0.00000
    383       8.6293      0.00000
    384       8.7722      0.00000
    385       8.8418      0.00000
 spin component 2
 k-point     1 :       0.2300    0.2700   -0.1670
  band No.  band energies     occupation
    378       4.7078      1.00000
    379       4.7460      1.00000
    380       4.7855      1.00000
    381       4.9156      1.00000
    382       4.9736      1.00000
    383       5.1653      1.00000
    384       6.8778      0.00000
    385       7.6059      0.00000
    386       8.4979      0.00000
    387       8.5530      0.00000
    388       8.6342      0.00000
    389       8.8374      0.00000
```

The mean potential at the atoms differs from the perfect cell's so that +0.111 eV is added to each, and the perfect cell's highest filled level, 4.956 eV, is taken away. The shares are from VASP's projections on the atoms.

| Spin | Band | Level (eV) | Filling | Atoms spanned | Largest shares |
|---|---|---|---|---|---|
| up | 379 | 0.12 | 1.00 | 6.4 | Mn61 30%, Mn69 22%, O4 8% |
| up | 380 | 2.76 | 0.00 | 59.2 | Sn85 4%, Sn89 3%, Sn90 3% |
| down | 382 | 0.13 | 1.00 | 10.3 | Mn78 21%, Mn79 13%, Mn76 11% |
| down | 383 | 0.32 | 1.00 | 5.9 | Mn78 28%, Mn79 24%, O10 17% |
| down | 384 | 2.03 | 0.00 | 2.6 | Mn79 60%, O18 10%, O39 7% |

VASP's potentials at the atoms were these, in eV.

```
       1 -73.3727       2 -73.3540       3 -73.3887       4 -72.7224       5 -73.0915
       6 -73.3154       7 -73.6012       8 -73.4992       9 -72.9087      10 -72.5401
      11 -74.5725      12 -74.3022      13 -74.3134      14 -73.9611      15 -72.9679
      16 -74.6992      17 -74.6356      18 -72.7499      19 -73.3114      20 -73.2238
      21 -73.4981      22 -72.9074      23 -73.0524      24 -73.4450      25 -73.1819
      26 -73.4236      27 -72.8962      28 -73.3324      29 -74.6004      30 -74.5898
      31 -74.2869      32 -74.3161      33 -72.9075      34 -74.6318      35 -74.6578
      36 -72.9917      37 -73.3963      38 -73.3232      39 -73.0372      40 -72.9109
      41 -73.1419      42 -73.1330      43 -73.6462      44 -73.3954      45 -72.8906
      46 -73.3399      47 -74.6260      48 -74.5495      49 -74.3024      50 -74.2306
      51 -72.9834      52 -74.6569      53 -74.1038      54 -72.9981      55 -92.3023
      56 -92.7241      57 -92.6770      58 -92.6678      59 -92.6335      60 -92.6711
      61 -73.3951      62 -73.4657      63 -73.3238      64 -73.5487      65 -73.2341
      66 -73.2991      67 -73.5203      68 -73.4408      69 -73.2409      70 -73.5828
      71 -73.3582      72 -73.4123      73 -73.5228      74 -73.5006      75 -73.5155
      76 -73.3506      77 -73.4097      78 -73.1368      79 -74.7357      80-106.9225
      81-106.4558      82-106.7063      83-106.9149      84-106.9575      85-106.7423
      86-106.6604      87-106.8652      88-106.5790      89-106.7025      90-106.9411
```

The point-charge model gives +0.173 eV for the images. Beyond 5.10 Å the 44 far atoms' potentials differ from the model's by +0.115 V, with a scatter of 0.031 V. So E_corr = 0.173 − (−1)(0.115) = +0.288 eV.

E_defect − E_perfect = −1047.5945 − (−1063.4075) = 15.813 eV.

With the second sampling of k the same atoms gave this.

```
   1 F= -.10475571E+04 E0= -.10475571E+04  d E =-.441887E-26  mag=    -4.0001
```

There the difference is −1047.5571 − (−1063.3734) = 15.816 eV. The error bar is √(0.003² + 0.031² + 0.000²), which is rounded to 0.03 eV.

Against the pure elements, with E_F = 0, E_f = 15.813 + (0.288) − (−13.114) + (−24.338) + (−1)(4.984) = −0.11 ± 0.03 eV. It becomes −0.11 − (−2.61) + (−1.40) = 1.11 eV when fixed by the rival phases.

##### Its transition levels

Its lowest states cross where E_F = (−0.90 − (−1.06))/1 = 0.16 eV, from +1 to 0 and E_F = (−0.11 − (−0.90))/1 = 0.79 eV, from 0 to −1.

#### The Sn vacancy, on site Sn2

##### Charge −1

VASP printed this energy after each step of the relaxation, in eV, and then these last iterations.

```
   1 F= -.10223773E+04 E0= -.10223773E+04  d E =-.178665E-10  mag=     2.9999
   1 F= -.10258438E+04 E0= -.10258431E+04  d E =-.102584E+04  mag=    11.0021
   2 F= -.10268326E+04 E0= -.10268326E+04  d E =-.102683E+04  mag=    10.9952
   3 F= -.10273551E+04 E0= -.10273551E+04  d E =-.102736E+04  mag=    11.0010
   4 F= -.10274351E+04 E0= -.10274351E+04  d E =-.102744E+04  mag=    10.9994
   5 F= -.10275295E+04 E0= -.10275295E+04  d E =-.102753E+04  mag=    10.9998
   6 F= -.10275629E+04 E0= -.10275629E+04  d E =-.102756E+04  mag=    10.9998
   7 F= -.10275939E+04 E0= -.10275939E+04  d E =-.102759E+04  mag=    10.9998
   8 F= -.10276160E+04 E0= -.10276160E+04  d E =-.102762E+04  mag=    10.9998
   9 F= -.10276273E+04 E0= -.10276273E+04  d E =-.102763E+04  mag=    10.9998
  10 F= -.10276355E+04 E0= -.10276355E+04  d E =-.102764E+04  mag=    10.9990
  11 F= -.10276412E+04 E0= -.10276412E+04  d E =-.102764E+04  mag=    11.0000
  12 F= -.10276492E+04 E0= -.10276492E+04  d E =-.102765E+04  mag=    11.0003
  13 F= -.10276561E+04 E0= -.10276561E+04  d E =-.102766E+04  mag=    10.9994
  14 F= -.10276620E+04 E0= -.10276620E+04  d E =-.102766E+04  mag=    11.0004
  15 F= -.10276674E+04 E0= -.10276674E+04  d E =-.102767E+04  mag=    11.0001
  16 F= -.10276748E+04 E0= -.10276748E+04  d E =-.102767E+04  mag=    10.9995
  17 F= -.10276834E+04 E0= -.10276834E+04  d E =-.102768E+04  mag=    11.0002
  18 F= -.10276466E+04 E0= -.10276466E+04  d E =-.102765E+04  mag=    10.9998
  19 F= -.10276951E+04 E0= -.10276951E+04  d E =-.102770E+04  mag=    10.9997
  20 F= -.10277189E+04 E0= -.10277189E+04  d E =-.102772E+04  mag=    11.0001
  21 F= -.10277338E+04 E0= -.10277338E+04  d E =-.102773E+04  mag=    11.0000
  22 F= -.10277842E+04 E0= -.10277842E+04  d E =-.102778E+04  mag=    10.9999
  23 F= -.10277977E+04 E0= -.10277977E+04  d E =-.102780E+04  mag=    11.0000
  24 F= -.10278118E+04 E0= -.10278118E+04  d E =-.102781E+04  mag=    11.0000
  25 F= -.10278138E+04 E0= -.10278138E+04  d E =-.102781E+04  mag=    10.9997
  26 F= -.10278174E+04 E0= -.10278174E+04  d E =-.102782E+04  mag=    10.9997
  27 F= -.10278192E+04 E0= -.10278192E+04  d E =-.102782E+04  mag=    11.0001
  28 F= -.10278232E+04 E0= -.10278232E+04  d E =-.102782E+04  mag=    11.0000
  29 F= -.10278243E+04 E0= -.10278243E+04  d E =-.102782E+04  mag=    11.0001
   1 F= -.10278259E+04 E0= -.10278259E+04  d E =-.102876E-41  mag=    11.0000
   1 F= -.10278134E+04 E0= -.10278134E+04  d E =-.275495E-35  mag=    11.0000
   1 F= -.10278264E+04 E0= -.10278264E+04  d E =-.832027E-41  mag=    11.0000

       N       E                     dE             d eps       ncg     rms          rms(c)
...
DAV:   7    -0.102783116778E+04    0.23082E-01   -0.84860E-02  2128   0.997E-01    0.776E-01
DAV:   8    -0.102782966874E+04    0.14990E-02   -0.44725E-02  2120   0.629E-01    0.497E-01
DAV:   9    -0.102782746140E+04    0.22073E-02   -0.65750E-03  2080   0.324E-01    0.347E-01
DAV:  10    -0.102782691599E+04    0.54540E-03   -0.97211E-03  1936   0.275E-01    0.243E-01
DAV:  11    -0.102782646473E+04    0.45127E-03   -0.13423E-03  1584   0.204E-01    0.119E-01
DAV:  12    -0.102782638930E+04    0.75423E-04   -0.16922E-03  1512   0.173E-01
   1 F= -.10278264E+04 E0= -.10278264E+04  d E =-.832027E-41  mag=    11.0000

  free  energy   TOTEN  =     -1027.82638930 eV
  energy  without entropy=    -1027.82638930  energy(sigma->0) =    -1027.82638930
```

It has 3 holes more than the nominal charges would give. It started from the perfect crystal's positions, with the bonds round one or two ions bent to hold the extra charge, slightly shaken. In 33 steps F fell by 5.45 eV, E0 ended at −1027.8264 eV, and the largest force ended at 0.044 eV/Å. The cell's moment is 11.00 μB, against 0.00 without the defect. The relaxation and the second sampling of k took 35 min of wall time on 16 CPU cores.

Its atoms are O 1 to 54, S 55 to 60, Mn 61 to 78 and Sn 79 to 89. These are the relaxed atoms nearest to the defect, and any others that moved far, with the moments that VASP found in their spheres.

| Atom | From the defect (Å) | Offset x, y, z (Å) | Moved (Å) | Moment (μB) |
|---|---|---|---|---|
| O46 | 2.03 | −0.86 1.84 0.08 | 0.36 | 0.04 |
| O39 | 2.11 | −0.65 −0.73 −1.88 | 0.24 | 0.00 |
| O42 | 2.20 | 1.01 −1.93 0.36 | 0.34 | −0.07 |
| O5 | 2.36 | −1.65 −1.13 1.25 | 0.29 | 0.06 |
| Mn72 | 2.38 | −0.02 1.60 1.76 | 0.96 | −3.77 |
| O40 | 2.42 | 1.68 1.18 1.29 | 0.51 | −0.05 |
| O54 | 2.70 | 1.68 1.48 −1.50 | 0.64 | 0.05 |
| Sn87 | 2.89 | 0.06 −2.48 −1.48 | 0.23 | 0.00 |
| Sn83 | 3.05 | 0.07 2.64 −1.51 | 0.12 | −0.02 |
| Mn78 | 3.05 | −0.25 −2.59 1.59 | 0.35 | 3.87 |
| Mn73 | 3.20 | 2.47 −0.59 1.94 | 0.25 | 4.58 |
| Mn63 | 3.38 | 0.66 0.09 −3.32 | 0.08 | 4.59 |
| O2 | 3.49 | −1.81 1.68 2.47 | 0.07 | 0.03 |
| Mn70 | 3.52 | 2.67 2.29 −0.15 | 0.34 | −3.79 |
| O24 | 3.95 | 1.29 3.73 −0.11 | 0.35 | 0.00 |
| O32 | 4.14 | 0.47 1.40 3.86 | 0.40 | 0.03 |

On the way, 1 of the magnetic ions' moments turned over, so this energy also has that change of spin order in it.

VASP's levels round the last filled one were these, in eV.

```
 spin component 1
 k-point     1 :       0.2300    0.2700   -0.1670
  band No.  band energies     occupation
    375       4.5453      1.00000
    376       4.5864      1.00000
    377       4.6319      1.00000
    378       4.6686      1.00000
    379       4.7568      1.00000
    380       4.8775      1.00000
    381       5.8992      0.00000
    382       7.3805      0.00000
    383       7.7134      0.00000
    384       7.9161      0.00000
    385       7.9574      0.00000
    386       8.0247      0.00000
 spin component 2
 k-point     1 :       0.2300    0.2700   -0.1670
  band No.  band energies     occupation
    364       4.3722      1.00000
    365       4.3910      1.00000
    366       4.5115      1.00000
    367       4.6162      1.00000
    368       4.6624      1.00000
    369       4.8374      1.00000
    370       5.9631      0.00000
    371       6.1870      0.00000
    372       7.4821      0.00000
    373       8.0768      0.00000
    374       8.1895      0.00000
    375       8.2362      0.00000
```

The mean potential at the atoms differs from the perfect cell's so that +0.384 eV is added to each, and the perfect cell's highest filled level, 4.956 eV, is taken away. The shares are from VASP's projections on the atoms.

| Spin | Band | Level (eV) | Filling | Atoms spanned | Largest shares |
|---|---|---|---|---|---|
| up | 379 | 0.18 | 1.00 | 10 | Mn61 27%, Mn78 9%, O4 8% |
| up | 380 | 0.31 | 1.00 | 4.6 | Mn63 43%, O39 16%, O50 3% |
| up | 381 | 1.33 | 0.00 | 2.7 | Mn78 58%, O42 12%, O20 5% |
| down | 369 | 0.26 | 1.00 | 6.2 | Mn62 29%, Mn76 24%, O39 10% |
| down | 370 | 1.39 | 0.00 | 3 | Mn70 56%, O54 11%, Mn72 5% |
| down | 371 | 1.61 | 0.00 | 3 | Mn72 56%, O40 9%, O46 9% |

VASP's potentials at the atoms were these, in eV.

```
       1 -73.4718       2 -74.0095       3 -73.8234       4 -72.9455       5 -72.4868
       6 -73.6036       7 -73.7901       8 -73.6658       9 -73.0517      10 -73.8468
      11 -74.8773      12 -74.6719      13 -74.4712      14 -74.3955      15 -73.2909
      16 -74.8077      17 -74.9009      18 -73.1667      19 -73.2754      20 -73.7514
      21 -73.5979      22 -73.0996      23 -73.4039      24 -73.3462      25 -73.4963
      26 -73.4161      27 -73.5488      28 -73.4965      29 -74.9500      30 -74.7018
      31 -74.5938      32 -74.8959      33 -73.2416      34 -74.8991      35 -74.4476
      36 -73.1679      37 -73.6326      38 -73.3961      39 -72.5301      40 -72.8784
      41 -73.0212      42 -73.2412      43 -73.9558      44 -73.6144      45 -73.0268
      46 -73.2772      47 -74.7351      48 -74.5890      49 -74.5749      50 -74.1659
      51 -73.0065      52 -74.9244      53 -74.6623      54 -73.0017      55 -92.7698
      56 -92.8544      57 -93.0242      58 -92.9842      59 -92.5650      60 -92.9449
      61 -73.6924      62 -73.4211      63 -73.5021      64 -73.7104      65 -73.6901
      66 -73.5452      67 -73.7311      68 -73.6381      69 -73.6956      70 -75.4744
      71 -73.5013      72 -75.6913      73 -73.6924      74 -73.8611      75 -73.6675
      76 -73.5406      77 -73.4969      78 -75.3960      79-107.2073      80-106.9064
      81-106.8157      82-107.2049      83-106.9457      84-106.8763      85-106.9876
      86-106.9445      87-106.9242      88-106.7414      89-107.3042
```

Mn70, 3.5 Å away, lies 1.9 V from the far atoms' median, and its moment has gone from −4.58 to −3.79 μB, so it holds a carrier. So the alignment leaves out O27.

The point-charge model gives +0.173 eV for the images. Beyond 5.10 Å the 42 remaining far atoms' potentials differ from the model's by +0.315 V, with a scatter of 0.105 V. So E_corr = 0.173 − (−1)(0.315) = +0.488 eV.

E_defect − E_perfect = −1027.8264 − (−1063.4075) = 35.581 eV.

With the second sampling of k the same atoms gave this.

```
   1 F= -.10278042E+04 E0= -.10278042E+04  d E =-.212530E-22  mag=    10.9999
```

There the difference is −1027.8042 − (−1063.3734) = 35.569 eV. The error bar is √(0.012² + 0.105² + 0.003²), which is rounded to 0.11 eV.

Against the pure elements, with E_F = 0, E_f = 35.581 + (0.488) + (−24.338) + (−1)(4.984) = 6.75 ± 0.11 eV. It becomes 6.75 + (−1.40) = 5.35 eV when fixed by the rival phases.

##### Charge −2

VASP printed this energy after each step of the relaxation, in eV, and then these last iterations.

```
   1 F= -.10168010E+04 E0= -.10168009E+04  d E =-.994388E-04  mag=     2.0023
   1 F= -.10207102E+04 E0= -.10207100E+04  d E =-.102071E+04  mag=     1.9929
   2 F= -.10215041E+04 E0= -.10215041E+04  d E =-.102150E+04  mag=     2.0004
   3 F= -.10218098E+04 E0= -.10218098E+04  d E =-.102181E+04  mag=     2.0000
   4 F= -.10219100E+04 E0= -.10219100E+04  d E =-.102191E+04  mag=     2.0008
   5 F= -.10219728E+04 E0= -.10219728E+04  d E =-.102197E+04  mag=     1.9999
   6 F= -.10220356E+04 E0= -.10220356E+04  d E =-.102204E+04  mag=     1.9997
   7 F= -.10219879E+04 E0= -.10219879E+04  d E =-.102199E+04  mag=     1.9998
   8 F= -.10221216E+04 E0= -.10221216E+04  d E =-.102212E+04  mag=     1.9996
   9 F= -.10221066E+04 E0= -.10221066E+04  d E =-.102211E+04  mag=     2.0003
  10 F= -.10221852E+04 E0= -.10221852E+04  d E =-.102219E+04  mag=     2.0003
  11 F= -.10221966E+04 E0= -.10221966E+04  d E =-.102220E+04  mag=     2.0001
  12 F= -.10222118E+04 E0= -.10222118E+04  d E =-.102221E+04  mag=     1.9999
  13 F= -.10222180E+04 E0= -.10222180E+04  d E =-.102222E+04  mag=     2.0000
  14 F= -.10222208E+04 E0= -.10222208E+04  d E =-.102222E+04  mag=     2.0001
  15 F= -.10222225E+04 E0= -.10222225E+04  d E =-.102222E+04  mag=     2.0001
  16 F= -.10222251E+04 E0= -.10222251E+04  d E =-.102223E+04  mag=     2.0000
  17 F= -.10222235E+04 E0= -.10222235E+04  d E =-.102222E+04  mag=     2.0001
  18 F= -.10222272E+04 E0= -.10222272E+04  d E =-.102223E+04  mag=     2.0000
  19 F= -.10222282E+04 E0= -.10222282E+04  d E =-.102223E+04  mag=     1.9999
  20 F= -.10222329E+04 E0= -.10222329E+04  d E =-.102223E+04  mag=     2.0000
  21 F= -.10222371E+04 E0= -.10222371E+04  d E =-.102224E+04  mag=     2.0000
  22 F= -.10222429E+04 E0= -.10222429E+04  d E =-.102224E+04  mag=     1.9999
  23 F= -.10222730E+04 E0= -.10222730E+04  d E =-.102227E+04  mag=     2.0000
  24 F= -.10222102E+04 E0= -.10222102E+04  d E =-.102221E+04  mag=     2.0000
  25 F= -.10222942E+04 E0= -.10222942E+04  d E =-.102229E+04  mag=     1.9999
  26 F= -.10223232E+04 E0= -.10223232E+04  d E =-.102232E+04  mag=     2.0001
  27 F= -.10223537E+04 E0= -.10223537E+04  d E =-.102235E+04  mag=     2.0000
  28 F= -.10223704E+04 E0= -.10223704E+04  d E =-.102237E+04  mag=     2.0000
  29 F= -.10223771E+04 E0= -.10223771E+04  d E =-.102238E+04  mag=     2.0000
  30 F= -.10223875E+04 E0= -.10223875E+04  d E =-.102239E+04  mag=     2.0000
  31 F= -.10223901E+04 E0= -.10223901E+04  d E =-.102239E+04  mag=     2.0000
   1 F= -.10223930E+04 E0= -.10223930E+04  d E =-.271031E-17  mag=     2.0000
   1 F= -.10222694E+04 E0= -.10222694E+04  d E =-.429113E-56  mag=     2.0015
   1 F= -.10223935E+04 E0= -.10223935E+04  d E =-.426990E-15  mag=     2.0001

       N       E                     dE             d eps       ncg     rms          rms(c)
...
DAV:   8    -0.102242830150E+04    0.67184E-01   -0.22604E-01  2144   0.137E+00    0.312E+00
DAV:   9    -0.102240309969E+04    0.25202E-01   -0.15448E-01  1984   0.119E+00    0.120E+00
DAV:  10    -0.102239306742E+04    0.10032E-01   -0.51351E-02  1776   0.843E-01    0.590E-01
DAV:  11    -0.102239347135E+04   -0.40393E-03   -0.25318E-02  1888   0.386E-01    0.320E-01
DAV:  12    -0.102239363130E+04   -0.15995E-03   -0.28790E-03  1904   0.171E-01    0.214E-01
DAV:  13    -0.102239354746E+04    0.83843E-04   -0.56158E-04  1128   0.131E-01
   1 F= -.10223935E+04 E0= -.10223935E+04  d E =-.426990E-15  mag=     2.0001

  free  energy   TOTEN  =     -1022.39354746 eV
  energy  without entropy=    -1022.39354746  energy(sigma->0) =    -1022.39354746
```

It has 2 holes more than the nominal charges would give. It started from the perfect crystal's positions, with the bonds round one or two ions bent to hold the extra charge, slightly shaken. In 35 steps F fell by 5.59 eV, E0 ended at −1022.3936 eV, and the largest force ended at 0.102 eV/Å. The cell's moment is 2.00 μB, against 0.00 without the defect. The relaxation and the second sampling of k took 91 min of wall time on 16 CPU cores.

Its atoms are O 1 to 54, S 55 to 60, Mn 61 to 78 and Sn 79 to 89. These are the relaxed atoms nearest to the defect, and any others that moved far, with the moments that VASP found in their spheres.

| Atom | From the defect (Å) | Offset x, y, z (Å) | Moved (Å) | Moment (μB) |
|---|---|---|---|---|
| O46 | 2.04 | −0.87 1.83 0.10 | 0.36 | 0.04 |
| O39 | 2.12 | −0.71 −0.76 −1.85 | 0.16 | 0.00 |
| O42 | 2.22 | 1.02 −1.94 0.33 | 0.33 | 0.04 |
| O5 | 2.35 | −1.66 −1.08 1.26 | 0.28 | −0.03 |
| Mn72 | 2.36 | −0.07 1.54 1.79 | 1.02 | −3.75 |
| O40 | 2.36 | 1.60 1.07 1.36 | 0.39 | −0.03 |
| O54 | 2.64 | 1.59 1.36 −1.61 | 0.52 | 0.00 |
| Sn87 | 2.91 | 0.06 −2.49 −1.50 | 0.21 | −0.01 |
| Sn83 | 3.01 | 0.12 2.63 −1.46 | 0.19 | −0.01 |
| Mn78 | 3.02 | −0.26 −2.56 1.58 | 0.37 | −3.85 |
| Mn63 | 3.23 | 0.72 0.16 −3.14 | 0.26 | 4.58 |
| Mn73 | 3.24 | 2.49 −0.62 1.98 | 0.21 | 4.56 |
| Mn70 | 3.48 | 2.71 2.18 −0.01 | 0.17 | −4.55 |
| O2 | 3.52 | −1.86 1.69 2.47 | 0.10 | 0.03 |
| O48 | 3.68 | 1.01 −1.84 3.03 | 0.30 | 0.02 |
| O24 | 3.96 | 1.25 3.76 −0.05 | 0.31 | −0.02 |
| O32 | 4.16 | 0.44 1.44 3.87 | 0.40 | 0.03 |

VASP's levels round the last filled one were these, in eV.

```
 spin component 1
 k-point     1 :       0.2300    0.2700   -0.1670
  band No.  band energies     occupation
    371       4.5766      1.00000
    372       4.6125      1.00000
    373       4.6663      1.00000
    374       4.6967      1.00000
    375       4.8052      1.00000
    376       5.1829      1.00000
    377       7.4073      0.00000
    378       7.7830      0.00000
    379       7.9549      0.00000
    380       8.0166      0.00000
    381       8.0931      0.00000
    382       8.2216      0.00000
 spin component 2
 k-point     1 :       0.2300    0.2700   -0.1670
  band No.  band energies     occupation
    369       4.4763      1.00000
    370       4.5666      1.00000
    371       4.6678      1.00000
    372       4.7231      1.00000
    373       4.9689      1.00000
    374       5.1740      1.00000
    375       5.9139      0.00000
    376       6.3000      0.00000
    377       7.4951      0.00000
    378       8.2977      0.00000
    379       8.3915      0.00000
    380       8.5285      0.00000
```

The mean potential at the atoms differs from the perfect cell's so that +0.342 eV is added to each, and the perfect cell's highest filled level, 4.956 eV, is taken away. The shares are from VASP's projections on the atoms.

| Spin | Band | Level (eV) | Filling | Atoms spanned | Largest shares |
|---|---|---|---|---|---|
| up | 375 | 0.19 | 1.00 | 4.2 | Mn65 46%, O5 13%, O27 8% |
| up | 376 | 0.57 | 1.00 | 2.9 | Mn63 56%, O39 13%, O54 9% |
| up | 377 | 2.79 | 0.00 | 25.7 | Mn72 16%, Sn79 4%, Sn80 3% |
| down | 372 | 0.11 | 1.00 | 6.2 | Mn76 35%, Mn62 14%, O42 11% |
| down | 373 | 0.36 | 1.00 | 5.2 | Mn62 39%, Mn76 12%, O39 12% |
| down | 374 | 0.56 | 1.00 | 2.9 | Mn70 57%, O54 14%, O27 5% |
| down | 375 | 1.30 | 0.00 | 2.7 | Mn78 59%, O42 13%, O10 6% |
| down | 376 | 1.69 | 0.00 | 2.6 | Mn72 60%, O40 9%, O46 9% |

VASP's potentials at the atoms were these, in eV.

```
       1 -73.4520       2 -74.0538       3 -73.8770       4 -72.9023       5 -72.5149
       6 -73.6704       7 -73.5562       8 -73.7021       9 -73.0820      10 -73.9980
      11 -74.9088      12 -74.6933      13 -74.5166      14 -74.4294      15 -73.3015
      16 -74.8573      17 -74.9485      18 -73.2735      19 -73.2985      20 -73.7244
      21 -73.5177      22 -73.0700      23 -73.4510      24 -73.0149      25 -73.5672
      26 -73.3127      27 -73.1575      28 -73.5692      29 -74.7201      30 -74.7004
      31 -74.6036      32 -74.9445      33 -73.1309      34 -74.9147      35 -74.4291
      36 -73.1895      37 -73.6493      38 -73.4956      39 -72.4959      40 -72.7899
      41 -73.0779      42 -73.2500      43 -73.9827      44 -73.6895      45 -73.1436
      46 -73.1807      47 -74.8122      48 -74.6702      49 -74.5150      50 -74.0976
      51 -73.1371      52 -74.9200      53 -74.6902      54 -72.0825      55 -92.7900
      56 -92.9155      57 -93.0741      58 -93.0170      59 -92.5737      60 -92.8661
      61 -73.6245      62 -73.3273      63 -73.1233      64 -73.7481      65 -73.5865
      66 -73.5932      67 -73.7181      68 -73.7480      69 -73.7289      70 -73.1024
      71 -73.5345      72 -75.6014      73 -73.6550      74 -73.7821      75 -73.7228
      76 -73.6509      77 -73.5334      78 -75.4656      79-107.2731      80-106.9825
      81-106.8284      82-107.1760      83-106.7080      84-106.8071      85-106.9135
      86-107.0420      87-106.9875      88-106.8425      89-107.3301
```

The point-charge model gives +0.692 eV for the images. Beyond 5.10 Å the 43 far atoms' potentials differ from the model's by +0.285 V, with a scatter of 0.095 V. So E_corr = 0.692 − (−2)(0.285) = +1.262 eV.

E_defect − E_perfect = −1022.3936 − (−1063.4075) = 41.014 eV.

With the second sampling of k the same atoms gave this.

```
   1 F= -.10223665E+04 E0= -.10223665E+04  d E =-.458719E-18  mag=     2.0000
```

There the difference is −1022.3665 − (−1063.3734) = 41.007 eV. The error bar is √(0.007² + 0.190² + 0.003²), which is rounded to 0.19 eV.

Against the pure elements, with E_F = 0, E_f = 41.014 + (1.262) + (−24.338) + (−2)(4.984) = 7.97 ± 0.19 eV. It becomes 7.97 + (−1.40) = 6.57 eV when fixed by the rival phases.

##### Charge −3

VASP printed this energy after each step of the relaxation, in eV, and then these last iterations.

```
   1 F= -.10111958E+04 E0= -.10111958E+04  d E =-.988149E-09  mag=     0.9998
   1 F= -.10154183E+04 E0= -.10154182E+04  d E =-.101542E+04  mag=     1.0005
   2 F= -.10160333E+04 E0= -.10160321E+04  d E =-.101603E+04  mag=     0.9519
   3 F= -.10163754E+04 E0= -.10163754E+04  d E =-.101638E+04  mag=     1.0021
   4 F= -.10164821E+04 E0= -.10164821E+04  d E =-.101648E+04  mag=     0.9939
   5 F= -.10165727E+04 E0= -.10165727E+04  d E =-.101657E+04  mag=     0.9953
   6 F= -.10167378E+04 E0= -.10167378E+04  d E =-.101674E+04  mag=     0.9971
   7 F= -.10165715E+04 E0= -.10165715E+04  d E =-.101657E+04  mag=     0.9997
   8 F= -.10168313E+04 E0= -.10168313E+04  d E =-.101683E+04  mag=     1.0001
   9 F= -.10168533E+04 E0= -.10168533E+04  d E =-.101685E+04  mag=     1.0002
  10 F= -.10168673E+04 E0= -.10168673E+04  d E =-.101687E+04  mag=     0.9995
  11 F= -.10168792E+04 E0= -.10168792E+04  d E =-.101688E+04  mag=     0.9997
  12 F= -.10168849E+04 E0= -.10168849E+04  d E =-.101688E+04  mag=     0.9996
  13 F= -.10168880E+04 E0= -.10168880E+04  d E =-.101689E+04  mag=     1.0005
  14 F= -.10168899E+04 E0= -.10168899E+04  d E =-.101689E+04  mag=     0.9998
  15 F= -.10168915E+04 E0= -.10168915E+04  d E =-.101689E+04  mag=     1.0001
  16 F= -.10168915E+04 E0= -.10168915E+04  d E =-.101689E+04  mag=     0.9998
  17 F= -.10168929E+04 E0= -.10168929E+04  d E =-.101689E+04  mag=     0.9998
  18 F= -.10168928E+04 E0= -.10168928E+04  d E =-.101689E+04  mag=     1.0001
   1 F= -.10168939E+04 E0= -.10168939E+04  d E =-.519755E-17  mag=     1.0000

       N       E                     dE             d eps       ncg     rms          rms(c)
DAV:   1    -0.101691601505E+04   -0.10169E+04   -0.18311E+00  2128   0.654E+00    0.148E+00
DAV:   2    -0.101692461884E+04   -0.86038E-02   -0.28422E-01  1660   0.152E+00    0.112E+00
DAV:   3    -0.101690651737E+04    0.18101E-01   -0.17157E-02  1728   0.603E-01    0.762E-01
DAV:   4    -0.101689244161E+04    0.14076E-01   -0.42652E-02  1976   0.964E-01    0.306E-01
DAV:   5    -0.101689399555E+04   -0.15539E-02   -0.21263E-02  1736   0.340E-01    0.302E-01
DAV:   6    -0.101689387851E+04    0.11704E-03   -0.15355E-03  1640   0.934E-02
   1 F= -.10168939E+04 E0= -.10168939E+04  d E =-.519755E-17  mag=     1.0000

  free  energy   TOTEN  =     -1016.89387851 eV
  energy  without entropy=    -1016.89387851  energy(sigma->0) =    -1016.89387851
```

It has 1 hole more than the nominal charges would give. It started from the perfect crystal's positions, with the bonds round one or two ions bent to hold the extra charge, slightly shaken. In 20 steps F fell by 5.70 eV, E0 ended at −1016.8939 eV, and the largest force ended at 0.052 eV/Å. The cell's moment is 1.00 μB, against 0.00 without the defect. The relaxation and the second sampling of k took 61 min of wall time on 16 CPU cores.

Its atoms are O 1 to 54, S 55 to 60, Mn 61 to 78 and Sn 79 to 89. These are the relaxed atoms nearest to the defect, and any others that moved far, with the moments that VASP found in their spheres.

| Atom | From the defect (Å) | Offset x, y, z (Å) | Moved (Å) | Moment (μB) |
|---|---|---|---|---|
| O39 | 2.12 | −0.61 −0.73 −1.90 | 0.30 | 0.00 |
| O46 | 2.17 | −1.09 1.87 −0.17 | 0.14 | 0.00 |
| O42 | 2.24 | 1.21 −1.88 0.21 | 0.24 | −0.04 |
| O5 | 2.38 | −1.72 −1.14 1.20 | 0.32 | 0.01 |
| O40 | 2.47 | 1.76 1.23 1.22 | 0.63 | −0.02 |
| Mn72 | 2.67 | 0.03 2.15 1.58 | 0.46 | −4.55 |
| O54 | 2.70 | 1.64 1.50 −1.54 | 0.65 | 0.05 |
| Sn87 | 2.87 | 0.12 −2.48 −1.45 | 0.27 | 0.00 |
| Mn73 | 2.92 | 2.34 −0.62 1.64 | 0.59 | 4.55 |
| Mn78 | 3.03 | −0.21 −2.51 1.69 | 0.35 | −4.57 |
| Sn83 | 3.09 | 0.01 2.66 −1.58 | 0.02 | −0.01 |
| Mn63 | 3.38 | 0.70 0.12 −3.30 | 0.12 | 4.59 |
| Mn70 | 3.44 | 2.64 2.21 −0.12 | 0.29 | −3.76 |
| O2 | 3.49 | −1.78 1.67 2.49 | 0.06 | 0.01 |

VASP's levels round the last filled one were these, in eV.

```
 spin component 1
 k-point     1 :       0.2300    0.2700   -0.1670
  band No.  band energies     occupation
    371       4.5887      1.00000
    372       4.7130      1.00000
    373       4.7517      1.00000
    374       4.8207      1.00000
    375       4.9174      1.00000
    376       5.0145      1.00000
    377       7.4968      0.00000
    378       8.2061      0.00000
    379       8.2850      0.00000
    380       8.3709      0.00000
    381       8.4697      0.00000
    382       8.5936      0.00000
 spin component 2
 k-point     1 :       0.2300    0.2700   -0.1670
  band No.  band energies     occupation
    370       4.6186      1.00000
    371       4.6539      1.00000
    372       4.6867      1.00000
    373       4.9757      1.00000
    374       5.1040      1.00000
    375       5.1614      1.00000
    376       6.0786      0.00000
    377       7.4982      0.00000
    378       8.3201      0.00000
    379       8.3986      0.00000
    380       8.5406      0.00000
    381       8.6561      0.00000
```

The mean potential at the atoms differs from the perfect cell's so that +0.295 eV is added to each, and the perfect cell's highest filled level, 4.956 eV, is taken away. The shares are from VASP's projections on the atoms.

| Spin | Band | Level (eV) | Filling | Atoms spanned | Largest shares |
|---|---|---|---|---|---|
| up | 374 | 0.16 | 1.00 | 8.8 | Mn63 22%, Mn73 21%, O39 10% |
| up | 375 | 0.26 | 1.00 | 4 | Mn65 45%, O5 20%, O27 4% |
| up | 376 | 0.35 | 1.00 | 3 | Mn77 55%, O46 17%, O37 4% |
| up | 377 | 2.84 | 0.00 | 57.4 | Sn80 4%, Sn79 4%, Sn84 4% |
| down | 373 | 0.32 | 1.00 | 6.9 | Mn78 26%, Mn76 19%, O42 15% |
| down | 374 | 0.44 | 1.00 | 5.5 | Mn78 29%, Mn76 25%, O42 17% |
| down | 375 | 0.50 | 1.00 | 2.9 | Mn72 56%, O46 15%, O40 11% |
| down | 376 | 1.42 | 0.00 | 2.5 | Mn70 61%, O54 11%, O40 10% |

VASP's potentials at the atoms were these, in eV.

```
       1 -73.3649       2 -73.5164       3 -73.8212       4 -72.8769       5 -72.2532
       6 -73.6586       7 -73.7640       8 -73.6383       9 -73.1120      10 -73.4911
      11 -74.9137      12 -74.8101      13 -74.5474      14 -74.5122      15 -73.2789
      16 -74.9382      17 -74.8526      18 -73.0539      19 -73.2812      20 -73.4510
      21 -73.6127      22 -73.1110      23 -73.3858      24 -73.4162      25 -73.4050
      26 -73.3690      27 -73.4729      28 -73.6174      29 -74.9237      30 -74.6567
      31 -74.6638      32 -74.5153      33 -73.1048      34 -74.9545      35 -74.5063
      36 -73.2369      37 -73.6861      38 -73.4261      39 -72.4710      40 -72.5433
      41 -73.1532      42 -72.6599      43 -73.9836      44 -73.5739      45 -73.0647
      46 -72.3815      47 -74.8488      48 -74.5135      49 -74.6313      50 -74.2178
      51 -72.9903      52 -74.9641      53 -74.7576      54 -73.0109      55 -92.9105
      56 -92.9659      57 -92.8646      58 -93.0461      59 -92.6296      60 -93.0269
      61 -73.6314      62 -73.5167      63 -73.6366      64 -73.8077      65 -73.4628
      66 -73.6299      67 -73.8381      68 -73.6980      69 -73.6506      70 -75.1441
      71 -73.5889      72 -73.2251      73 -73.5193      74 -73.8491      75 -73.5987
      76 -73.4380      77 -73.2871      78 -73.2437      79-107.2999      80-106.9379
      81-106.7432      82-107.1734      83-106.8394      84-106.9150      85-106.9127
      86-107.0165      87-106.8118      88-106.8248      89-107.2615
```

Mn70, 3.4 Å away, lies 1.7 V from the far atoms' median, and its moment has gone from −4.58 to −3.76 μB, so it holds a carrier. So the alignment leaves out O27.

The point-charge model gives +1.558 eV for the images. Beyond 5.10 Å the 43 remaining far atoms' potentials differ from the model's by +0.218 V, with a scatter of 0.099 V. So E_corr = 1.558 − (−3)(0.218) = +2.212 eV.

E_defect − E_perfect = −1016.8939 − (−1063.4075) = 46.514 eV.

With the second sampling of k the same atoms gave this.

```
   1 F= -.10168619E+04 E0= -.10168619E+04  d E =-.118147E-21  mag=     1.0000
```

There the difference is −1016.8619 − (−1063.3734) = 46.512 eV. The error bar is √(0.002² + 0.297² + 0.001²), which is rounded to 0.30 eV.

Against the pure elements, with E_F = 0, E_f = 46.514 + (2.212) + (−24.338) + (−3)(4.984) = 9.44 ± 0.30 eV. It becomes 9.44 + (−1.40) = 8.04 eV when fixed by the rival phases.

##### Charge −4, from Sn1

VASP printed this energy after each step of the relaxation, in eV, and then these last iterations.

```
   1 F= -.10063941E+04 E0= -.10063941E+04  d E =-.468507E-33  mag=    -0.0000
   1 F= -.10110381E+04 E0= -.10110381E+04  d E =-.101104E+04  mag=     0.0000
   2 F= -.10117289E+04 E0= -.10117289E+04  d E =-.101173E+04  mag=    -0.0000
   3 F= -.10118598E+04 E0= -.10118598E+04  d E =-.101186E+04  mag=    -0.0000
   4 F= -.10119900E+04 E0= -.10119900E+04  d E =-.101199E+04  mag=    -0.0000
   5 F= -.10120162E+04 E0= -.10120162E+04  d E =-.101202E+04  mag=     0.0000
   6 F= -.10120321E+04 E0= -.10120321E+04  d E =-.101203E+04  mag=    -0.0000
   7 F= -.10120383E+04 E0= -.10120383E+04  d E =-.101204E+04  mag=    -0.0000
   8 F= -.10120422E+04 E0= -.10120422E+04  d E =-.101204E+04  mag=    -0.0000
   9 F= -.10120428E+04 E0= -.10120428E+04  d E =-.101204E+04  mag=    -0.0000
  10 F= -.10120439E+04 E0= -.10120439E+04  d E =-.101204E+04  mag=    -0.0000
   1 F= -.10120444E+04 E0= -.10120444E+04  d E =-.308174E-30  mag=    -0.0000

       N       E                     dE             d eps       ncg     rms          rms(c)
...
DAV:   5    -0.101204540256E+04   -0.21273E-02   -0.41264E-02  1760   0.452E-01    0.341E-01
DAV:   6    -0.101204524770E+04    0.15486E-03   -0.26698E-03  1768   0.129E-01    0.307E-01
DAV:   7    -0.101204448404E+04    0.76366E-03   -0.32834E-03  1664   0.171E-01    0.175E-01
DAV:   8    -0.101204458641E+04   -0.10237E-03   -0.29395E-03  1912   0.141E-01    0.122E-01
DAV:   9    -0.101204439500E+04    0.19140E-03   -0.11027E-03  1440   0.105E-01    0.715E-02
DAV:  10    -0.101204441451E+04   -0.19506E-04   -0.66947E-04  1152   0.662E-02
   1 F= -.10120444E+04 E0= -.10120444E+04  d E =-.308174E-30  mag=    -0.0000

  free  energy   TOTEN  =     -1012.04441451 eV
  energy  without entropy=    -1012.04441451  energy(sigma->0) =    -1012.04441451
```

At this charge every ion could keep its nominal one. It started from the perfect crystal's positions, slightly shaken. In 12 steps F fell by 5.65 eV, E0 ended at −1012.0444 eV, and the largest force ended at 0.028 eV/Å. The cell's moment is 0.00 μB, against 0.00 without the defect. The relaxation and the second sampling of k took 30 min of wall time on 16 CPU cores.

Its atoms are O 1 to 54, S 55 to 60, Mn 61 to 78 and Sn 79 to 89. These are the relaxed atoms nearest to the defect, and any others that moved far, with the moments that VASP found in their spheres.

| Atom | From the defect (Å) | Offset x, y, z (Å) | Moved (Å) | Moment (μB) |
|---|---|---|---|---|
| O25 | 2.15 | −1.03 −1.01 −1.59 | 0.15 | −0.01 |
| O39 | 2.15 | −0.84 1.98 −0.13 | 0.15 | 0.00 |
| O10 | 2.19 | −1.10 −0.96 1.63 | 0.18 | 0.01 |
| O18 | 2.30 | 1.34 −1.85 0.24 | 0.27 | 0.01 |
| O53 | 2.38 | 1.66 0.77 −1.52 | 0.26 | 0.01 |
| O42 | 2.65 | 1.21 1.03 2.12 | 0.53 | −0.03 |
| Mn69 | 2.82 | 0.56 −2.26 −1.59 | 0.37 | 4.55 |
| Mn76 | 2.83 | 2.39 −0.52 1.43 | 0.37 | −4.56 |
| Sn87 | 3.00 | −0.02 2.54 1.58 | 0.12 | −0.01 |
| Sn80 | 3.02 | −0.01 −2.59 1.54 | 0.12 | 0.01 |
| Mn63 | 3.05 | 0.56 2.54 −1.59 | 0.29 | 4.58 |
| Mn78 | 3.33 | −0.06 −0.19 3.32 | 0.10 | −4.56 |
| Mn65 | 3.46 | −2.78 −0.09 2.07 | 0.13 | 4.56 |
| S55 | 3.57 | 2.51 0.06 −2.54 | 0.14 | 0.01 |

VASP's levels round the last filled one were these, in eV.

```
 spin component 1
 k-point     1 :       0.2300    0.2700   -0.1670
  band No.  band energies     occupation
    371       4.7012      1.00000
    372       4.7951      1.00000
    373       4.8911      1.00000
    374       4.9923      1.00000
    375       5.0395      1.00000
    376       5.2861      1.00000
    377       7.4569      0.00000
    378       8.2477      0.00000
    379       8.3579      0.00000
    380       8.5040      0.00000
    381       8.6585      0.00000
    382       8.8287      0.00000
 spin component 2
 k-point     1 :       0.2300    0.2700   -0.1670
  band No.  band energies     occupation
    371       4.6536      1.00000
    372       4.8758      1.00000
    373       4.9243      1.00000
    374       5.0442      1.00000
    375       5.2014      1.00000
    376       5.5286      1.00000
    377       7.4587      0.00000
    378       8.2941      0.00000
    379       8.3861      0.00000
    380       8.4660      0.00000
    381       8.6568      0.00000
    382       8.7873      0.00000
```

The mean potential at the atoms differs from the perfect cell's so that +0.248 eV is added to each, and the perfect cell's highest filled level, 4.956 eV, is taken away. The shares are from VASP's projections on the atoms.

| Spin | Band | Level (eV) | Filling | Atoms spanned | Largest shares |
|---|---|---|---|---|---|
| up | 373 | 0.18 | 1.00 | 11.4 | Mn63 16%, Mn65 15%, Mn69 14% |
| up | 374 | 0.28 | 1.00 | 8.3 | Mn63 25%, Mn65 18%, O39 11% |
| up | 375 | 0.33 | 1.00 | 6.5 | Mn69 35%, O18 9%, Mn65 9% |
| up | 376 | 0.58 | 1.00 | 3.1 | Mn69 53%, O18 15%, O25 10% |
| up | 377 | 2.75 | 0.00 | 57.8 | Sn84 5%, Sn89 3%, Sn81 3% |
| down | 372 | 0.17 | 1.00 | 5.1 | Mn62 39%, O39 14%, Mn78 13% |
| down | 373 | 0.22 | 1.00 | 4.4 | Mn78 44%, Mn62 11%, O4 10% |
| down | 374 | 0.34 | 1.00 | 3.1 | Mn68 52%, O25 21%, O3 3% |
| down | 375 | 0.49 | 1.00 | 3.6 | Mn76 50%, O18 13%, O42 9% |
| down | 376 | 0.82 | 1.00 | 2.6 | Mn78 59%, O10 15%, O42 9% |
| down | 377 | 2.75 | 0.00 | 57.5 | Sn84 4%, Sn81 4%, Sn85 4% |

VASP's potentials at the atoms were these, in eV.

```
       1 -73.6681       2 -73.6245       3 -73.4938       4 -72.6620       5 -73.2726
       6 -73.4956       7 -73.6612       8 -73.7871       9 -73.3224      10 -72.0266
      11 -74.9135      12 -74.4697      13 -74.6451      14 -74.0750      15 -73.3360
      16 -75.0028      17 -74.8625      18 -71.8986      19 -73.4199      20 -73.3836
      21 -73.7656      22 -73.2493      23 -73.1246      24 -73.6584      25 -72.2347
      26 -73.5457      27 -73.1367      28 -73.6261      29 -74.9077      30 -74.8731
      31 -74.5795      32 -74.5935      33 -73.1062      34 -74.9046      35 -74.8875
      36 -73.3707      37 -73.6541      38 -73.4608      39 -72.1293      40 -72.7624
      41 -73.4253      42 -72.7904      43 -73.9841      44 -73.4667      45 -72.7387
      46 -73.4129      47 -74.8101      48 -74.6028      49 -74.6616      50 -74.3506
      51 -73.0160      52 -75.0012      53 -74.0363      54 -73.0606      55 -92.4034
      56 -92.9929      57 -92.9864      58 -92.9967      59 -92.8189      60 -93.0277
      61 -73.6101      62 -73.4508      63 -73.3217      64 -73.9199      65 -73.3979
      66 -73.5649      67 -73.8836      68 -73.4009      69 -72.9104      70 -73.8015
      71 -73.5140      72 -73.4464      73 -73.4287      74 -73.9067      75 -73.9377
      76 -73.3126      77 -73.7992      78 -72.8883      79-107.2804      80-106.3030
      81-107.0787      82-107.1733      83-107.1981      84-107.1324      85-106.9519
      86-106.8982      87-106.5624      88-106.9026      89-107.2880
```

The point-charge model gives +2.769 eV for the images. Beyond 5.10 Å the 45 far atoms' potentials differ from the model's by +0.209 V, with a scatter of 0.083 V. So E_corr = 2.769 − (−4)(0.209) = +3.607 eV.

E_defect − E_perfect = −1012.0444 − (−1063.4075) = 51.363 eV.

With the second sampling of k the same atoms gave this.

```
   1 F= -.10120084E+04 E0= -.10120084E+04  d E =-.564486E-14  mag=    -0.0000
```

There the difference is −1012.0084 − (−1063.3734) = 51.365 eV. The error bar is √(0.002² + 0.332² + 0.001²), which is rounded to 0.33 eV.

Against the pure elements, with E_F = 0, E_f = 51.363 + (3.607) + (−24.338) + (−4)(4.984) = 10.70 ± 0.33 eV. It becomes 10.70 + (−1.40) = 9.30 eV when fixed by the rival phases.

##### Charge −4, another start

VASP printed this energy after each step of the relaxation, in eV, and then these last iterations.

```
   1 F= -.10053388E+04 E0= -.10053388E+04  d E =-.693602E-42  mag=    -0.0000
   1 F= -.10101895E+04 E0= -.10101895E+04  d E =-.101019E+04  mag=    -0.0000
   2 F= -.10106909E+04 E0= -.10106909E+04  d E =-.101069E+04  mag=    -0.0000
   3 F= -.10109825E+04 E0= -.10109825E+04  d E =-.101098E+04  mag=    -0.0000
   4 F= -.10110807E+04 E0= -.10110807E+04  d E =-.101108E+04  mag=    -0.0000
   5 F= -.10111471E+04 E0= -.10111471E+04  d E =-.101115E+04  mag=    -0.0000
   6 F= -.10111849E+04 E0= -.10111849E+04  d E =-.101118E+04  mag=    -0.0000
   7 F= -.10112056E+04 E0= -.10112056E+04  d E =-.101121E+04  mag=     0.0000
   8 F= -.10112172E+04 E0= -.10112172E+04  d E =-.101122E+04  mag=     0.0000
   9 F= -.10112266E+04 E0= -.10112266E+04  d E =-.101123E+04  mag=     0.0000
  10 F= -.10112122E+04 E0= -.10112122E+04  d E =-.101121E+04  mag=     0.0000
  11 F= -.10112332E+04 E0= -.10112332E+04  d E =-.101123E+04  mag=     0.0000
  12 F= -.10112362E+04 E0= -.10112362E+04  d E =-.101124E+04  mag=     0.0000
  13 F= -.10112374E+04 E0= -.10112374E+04  d E =-.101124E+04  mag=     0.0000
  14 F= -.10112404E+04 E0= -.10112404E+04  d E =-.101124E+04  mag=     0.0000
  15 F= -.10112415E+04 E0= -.10112415E+04  d E =-.101124E+04  mag=     0.0000
  16 F= -.10112422E+04 E0= -.10112422E+04  d E =-.101124E+04  mag=     0.0000
  17 F= -.10112422E+04 E0= -.10112422E+04  d E =-.101124E+04  mag=     0.0000
  18 F= -.10112433E+04 E0= -.10112433E+04  d E =-.101124E+04  mag=     0.0000
  19 F= -.10112419E+04 E0= -.10112419E+04  d E =-.101124E+04  mag=     0.0000
  20 F= -.10112439E+04 E0= -.10112439E+04  d E =-.101124E+04  mag=     0.0000
   1 F= -.10112439E+04 E0= -.10112439E+04  d E =-.639491E-13  mag=     0.0000

       N       E                     dE             d eps       ncg     rms          rms(c)
...
DAV:   5    -0.101124500273E+04   -0.27244E-02   -0.42358E-02  1760   0.472E-01    0.386E-01
DAV:   6    -0.101124491198E+04    0.90751E-04   -0.26451E-03  1824   0.126E-01    0.351E-01
DAV:   7    -0.101124420828E+04    0.70370E-03   -0.16520E-03  1512   0.128E-01    0.251E-01
DAV:   8    -0.101124411544E+04    0.92844E-04   -0.48620E-03  1944   0.199E-01    0.146E-01
DAV:   9    -0.101124386394E+04    0.25150E-03   -0.10355E-03  1456   0.108E-01    0.921E-02
DAV:  10    -0.101124389171E+04   -0.27774E-04   -0.81305E-04  1312   0.616E-02
   1 F= -.10112439E+04 E0= -.10112439E+04  d E =-.639491E-13  mag=     0.0000

  free  energy   TOTEN  =     -1011.24389171 eV
  energy  without entropy=    -1011.24389171  energy(sigma->0) =    -1011.24389171
```

At this charge every ion could keep its nominal one. It started from the perfect crystal's positions, slightly shaken. In 22 steps F fell by 5.91 eV, E0 ended at −1011.2439 eV, and the largest force ended at 0.033 eV/Å. The cell's moment is 0.00 μB, against 0.00 without the defect. The relaxation and the second sampling of k took 51 min of wall time on 16 CPU cores.

Its atoms are O 1 to 54, S 55 to 60, Mn 61 to 78 and Sn 79 to 89. These are the relaxed atoms nearest to the defect, and any others that moved far, with the moments that VASP found in their spheres.

| Atom | From the defect (Å) | Offset x, y, z (Å) | Moved (Å) | Moment (μB) |
|---|---|---|---|---|
| O39 | 2.16 | −0.69 −0.77 −1.90 | 0.22 | 0.00 |
| O46 | 2.19 | −1.13 1.87 −0.17 | 0.13 | 0.01 |
| O42 | 2.24 | 1.20 −1.89 0.17 | 0.22 | −0.05 |
| O5 | 2.39 | −1.75 −1.11 1.18 | 0.35 | 0.00 |
| O40 | 2.45 | 1.69 1.12 1.38 | 0.49 | −0.05 |
| Mn72 | 2.60 | 0.02 2.07 1.58 | 0.54 | −4.53 |
| O54 | 2.65 | 1.55 1.38 −1.65 | 0.53 | 0.01 |
| Sn87 | 2.89 | 0.10 −2.49 −1.47 | 0.24 | 0.00 |
| Mn73 | 2.95 | 2.35 −0.65 1.67 | 0.56 | 4.51 |
| Mn78 | 2.97 | −0.22 −2.44 1.67 | 0.42 | −4.56 |
| Sn83 | 3.04 | 0.03 2.62 −1.55 | 0.07 | 0.00 |
| Mn63 | 3.28 | 0.72 0.16 −3.20 | 0.20 | 4.58 |
| Mn70 | 3.42 | 2.67 2.15 −0.04 | 0.18 | −4.52 |
| O2 | 3.51 | −1.81 1.68 2.49 | 0.06 | 0.01 |

VASP's levels round the last filled one were these, in eV.

```
 spin component 1
 k-point     1 :       0.2300    0.2700   -0.1670
  band No.  band energies     occupation
    371       4.6907      1.00000
    372       4.7257      1.00000
    373       4.9965      1.00000
    374       5.0566      1.00000
    375       5.0895      1.00000
    376       5.1810      1.00000
    377       7.5078      0.00000
    378       8.2776      0.00000
    379       8.3499      0.00000
    380       8.5759      0.00000
    381       8.6900      0.00000
    382       8.7475      0.00000
 spin component 2
 k-point     1 :       0.2300    0.2700   -0.1670
  band No.  band energies     occupation
    371       4.8515      1.00000
    372       4.9949      1.00000
    373       5.0212      1.00000
    374       5.1222      1.00000
    375       5.4088      1.00000
    376       5.4754      1.00000
    377       7.4868      0.00000
    378       8.3100      0.00000
    379       8.3892      0.00000
    380       8.5401      0.00000
    381       8.6506      0.00000
    382       8.7503      0.00000
```

The mean potential at the atoms differs from the perfect cell's so that +0.258 eV is added to each, and the perfect cell's highest filled level, 4.956 eV, is taken away. The shares are from VASP's projections on the atoms.

| Spin | Band | Level (eV) | Filling | Atoms spanned | Largest shares |
|---|---|---|---|---|---|
| up | 373 | 0.30 | 1.00 | 9.4 | Mn65 21%, Mn73 18%, Mn63 14% |
| up | 374 | 0.36 | 1.00 | 5.1 | Mn77 41%, O46 13%, Mn65 7% |
| up | 375 | 0.39 | 1.00 | 8.9 | Mn65 26%, Mn73 12%, Mn77 11% |
| up | 376 | 0.48 | 1.00 | 5.8 | Mn63 33%, Mn73 22%, O39 9% |
| up | 377 | 2.81 | 0.00 | 55.9 | Sn79 4%, Sn84 4%, Sn80 4% |
| down | 371 | 0.15 | 1.00 | 6.4 | Mn70 28%, O40 19%, Mn72 17% |
| down | 372 | 0.30 | 1.00 | 8.5 | Mn78 25%, Mn62 13%, Mn76 13% |
| down | 373 | 0.32 | 1.00 | 5.4 | Mn70 38%, Mn72 14%, O40 10% |
| down | 374 | 0.42 | 1.00 | 6.5 | Mn78 30%, Mn76 19%, O42 15% |
| down | 375 | 0.71 | 1.00 | 3.8 | Mn72 45%, O40 17%, Mn70 13% |
| down | 376 | 0.78 | 1.00 | 4 | Mn70 43%, O40 17%, Mn72 16% |
| down | 377 | 2.79 | 0.00 | 57.6 | Sn79 4%, Sn80 4%, Sn85 3% |

VASP's potentials at the atoms were these, in eV.

```
       1 -73.3676       2 -73.5878       3 -73.8635       4 -72.9110       5 -72.3118
       6 -73.7198       7 -73.5932       8 -73.6808       9 -73.1648      10 -73.5259
      11 -74.9473      12 -74.8786      13 -74.5921      14 -74.5733      15 -73.3460
      16 -74.9850      17 -74.8923      18 -73.1439      19 -73.2586      20 -73.3589
      21 -73.6186      22 -73.1583      23 -73.4397      24 -73.2718      25 -73.4904
      26 -73.3120      27 -73.1063      28 -73.7103      29 -74.8877      30 -74.6497
      31 -74.6968      32 -74.5503      33 -73.0793      34 -74.9979      35 -74.4250
      36 -73.2902      37 -73.7402      38 -73.5169      39 -72.4016      40 -71.7486
      41 -73.1985      42 -72.6861      43 -74.0736      44 -73.7079      45 -73.1520
      46 -72.2969      47 -74.9213      48 -74.4710      49 -74.6724      50 -74.0843
      51 -73.0847      52 -75.0203      53 -74.8031      54 -72.1330      55 -92.9589
      56 -93.0263      57 -92.8928      58 -93.0952      59 -92.5737      60 -93.0490
      61 -73.6675      62 -73.4509      63 -73.2506      64 -73.8980      65 -73.3581
      66 -73.7018      67 -73.8136      68 -73.8060      69 -73.7113      70 -72.8563
      71 -73.6254      72 -72.9293      73 -73.2234      74 -73.8801      75 -73.6664
      76 -73.4901      77 -73.3043      78 -73.2659      79-107.3947      80-107.0010
      81-106.7977      82-107.1451      83-106.6414      84-106.9706      85-106.8607
      86-107.0936      87-106.8468      88-106.9218      89-107.3598
```

The point-charge model gives +2.769 eV for the images. Beyond 5.10 Å the 44 far atoms' potentials differ from the model's by +0.209 V, with a scatter of 0.100 V. So E_corr = 2.769 − (−4)(0.209) = +3.606 eV.

E_defect − E_perfect = −1011.2439 − (−1063.4075) = 52.164 eV.

With the second sampling of k the same atoms gave this.

```
   1 F= -.10112099E+04 E0= -.10112099E+04  d E =-.156317E-16  mag=    -0.0000
```

There the difference is −1011.2099 − (−1063.3734) = 52.164 eV. The error bar is √(0.000² + 0.401² + 0.000²), which is rounded to 0.40 eV.

Against the pure elements, with E_F = 0, E_f = 52.164 + (3.606) + (−24.338) + (−4)(4.984) = 11.50 ± 0.40 eV. It becomes 11.50 + (−1.40) = 10.10 eV when fixed by the rival phases. The first start shown for this charge has a formation energy lower by 0.800 eV, and that one counts.

##### Its transition levels

Its lowest states cross where E_F = (7.97 − (6.75))/1 = 1.22 eV, from −1 to −2 and E_F = (10.70 − (7.97))/2 = 1.36 eV, from −2 to −4.

#### The Sn interstitial, from void 1

##### Charge +4, from void 2

VASP printed this energy after each step of the relaxation, in eV, and then these last iterations.

```
   1 F= -.11087759E+04 E0= -.11087682E+04  d E =-.153900E-01  mag=    -0.9263
   1 F= -.11094389E+04 E0= -.11094336E+04  d E =-.110944E+04  mag=    -1.4850
   2 F= -.11094653E+04 E0= -.11094628E+04  d E =-.110947E+04  mag=    -1.8009
   3 F= -.11098416E+04 E0= -.11098413E+04  d E =-.110984E+04  mag=    -1.9983
   4 F= -.11099687E+04 E0= -.11099687E+04  d E =-.110997E+04  mag=    -2.0000
   5 F= -.11101373E+04 E0= -.11101373E+04  d E =-.111014E+04  mag=    -2.0000
   6 F= -.11096115E+04 E0= -.11096115E+04  d E =-.110961E+04  mag=    -2.0000
   7 F= -.11102279E+04 E0= -.11102279E+04  d E =-.111023E+04  mag=    -2.0000
   8 F= -.11102471E+04 E0= -.11102471E+04  d E =-.111025E+04  mag=    -2.0000
   9 F= -.11102630E+04 E0= -.11102630E+04  d E =-.111026E+04  mag=    -2.0000
  10 F= -.11102682E+04 E0= -.11102682E+04  d E =-.111027E+04  mag=    -2.0000
  11 F= -.11102706E+04 E0= -.11102706E+04  d E =-.111027E+04  mag=    -2.0000
  12 F= -.11102716E+04 E0= -.11102716E+04  d E =-.111027E+04  mag=    -2.0000
  13 F= -.11102757E+04 E0= -.11102757E+04  d E =-.111028E+04  mag=    -2.0000
  14 F= -.11101657E+04 E0= -.11101657E+04  d E =-.111017E+04  mag=    -2.0000
  15 F= -.11102736E+04 E0= -.11102736E+04  d E =-.111027E+04  mag=    -2.0000
  16 F= -.11102793E+04 E0= -.11102793E+04  d E =-.111028E+04  mag=    -2.0000
  17 F= -.11102737E+04 E0= -.11102737E+04  d E =-.111027E+04  mag=    -2.0000
  18 F= -.11102783E+04 E0= -.11102783E+04  d E =-.111028E+04  mag=    -2.0000
  19 F= -.11096802E+04 E0= -.11096802E+04  d E =-.110968E+04  mag=    -2.0000
  20 F= -.11102748E+04 E0= -.11102748E+04  d E =-.111027E+04  mag=    -2.0000
   1 F= -.11102757E+04 E0= -.11102757E+04  d E =-.208094E-24  mag=    -2.0000

       N       E                     dE             d eps       ncg     rms          rms(c)
DAV:   1    -0.111027572586E+04   -0.11103E+04   -0.23780E-05   896   0.131E-02    0.150E-02
DAV:   2    -0.111027572684E+04   -0.98185E-06   -0.11117E-05   896   0.720E-03    0.148E-02
DAV:   3    -0.111027572725E+04   -0.41349E-06   -0.32523E-06   896   0.384E-03
   1 F= -.11102757E+04 E0= -.11102757E+04  d E =-.208094E-24  mag=    -2.0000

  free  energy   TOTEN  =     -1110.27572725 eV
  energy  without entropy=    -1110.27572725  energy(sigma->0) =    -1110.27572725
```

At this charge every ion could keep its nominal one. It started from PET-OMat's structure, slightly shaken. In 22 steps F fell by 1.50 eV, E0 ended at −1110.2757 eV, and the largest force ended at 0.235 eV/Å. The cell's moment is −2.00 μB, against 0.00 without the defect. The relaxation and the second sampling of k took 56 min of wall time on 16 CPU cores.

Its atoms are O 1 to 54, S 55 to 60, Mn 61 to 78 and Sn 79 to 91. These are the relaxed atoms nearest to the defect, and any others that moved far, with the moments that VASP found in their spheres.

| Atom | From the defect (Å) | Offset x, y, z (Å) | Moved (Å) | Moment (μB) |
|---|---|---|---|---|
| Sn91 (the defect's) | 0.00 | 0.00 0.00 0.00 |  | −0.31 |
| O40 | 2.09 | −1.45 0.81 1.25 | 0.42 | −0.06 |
| O42 | 2.12 | −1.50 −1.48 −0.17 | 0.03 | −0.05 |
| O45 | 2.15 | 1.28 −1.62 0.59 | 0.22 | −0.13 |
| O54 | 2.29 | −1.37 1.07 −1.49 | 0.32 | −0.06 |
| O29 | 2.79 | 1.68 1.65 −1.49 | 0.50 | −0.08 |
| Mn71 | 2.82 | 2.79 0.33 0.23 | 0.21 | 4.54 |
| O19 | 2.86 | 1.49 1.25 2.10 | 0.16 | 0.01 |
| Sn88 | 2.91 | −2.89 0.21 −0.19 | 0.38 | 0.01 |
| O49 | 2.98 | 2.04 −0.64 −2.08 | 0.29 | −0.03 |
| Mn73 | 3.04 | −0.27 0.39 3.00 | 1.26 | 4.59 |
| S60 | 3.05 | 1.40 0.60 −2.64 | 0.28 | −0.01 |
| Mn76 | 3.25 | 0.05 −3.25 −0.05 | 0.29 | −4.58 |
| Mn70 | 3.54 | 0.55 3.38 −0.89 | 1.36 | −4.58 |
| O27 | 4.48 | 1.60 4.12 0.71 | 0.39 | −0.03 |
| O35 | 4.76 | −0.85 3.65 −2.94 | 0.41 | −0.01 |

VASP's levels round the last filled one were these, in eV.

```
 spin component 1
 k-point     1 :       0.2300    0.2700   -0.1670
  band No.  band energies     occupation
    380       5.0098      1.00000
    381       5.0458      1.00000
    382       5.0806      1.00000
    383       5.2859      1.00000
    384       5.3380      1.00000
    385       5.3862      1.00000
    386       6.1807      0.00000
    387       6.3670      0.00000
    388       8.0092      0.00000
    389       8.7206      0.00000
    390       8.8720      0.00000
    391       9.0223      0.00000
 spin component 2
 k-point     1 :       0.2300    0.2700   -0.1670
  band No.  band energies     occupation
    382       5.0601      1.00000
    383       5.0859      1.00000
    384       5.1258      1.00000
    385       5.2160      1.00000
    386       5.3793      1.00000
    387       5.4147      1.00000
    388       7.9386      0.00000
    389       8.4539      0.00000
    390       8.5302      0.00000
    391       8.6066      0.00000
    392       8.6917      0.00000
    393       8.7913      0.00000
```

The mean potential at the atoms differs from the perfect cell's so that −0.215 eV is added to each, and the perfect cell's highest filled level, 4.956 eV, is taken away. The shares are from VASP's projections on the atoms.

| Spin | Band | Level (eV) | Filling | Atoms spanned | Largest shares |
|---|---|---|---|---|---|
| up | 383 | 0.12 | 1.00 | 3.4 | Mn77 52%, O37 10%, O46 6% |
| up | 384 | 0.17 | 1.00 | 4.7 | Mn61 42%, Mn69 12%, O4 7% |
| up | 385 | 0.22 | 1.00 | 4.4 | Mn67 45%, Mn75 11%, O22 9% |
| up | 386 | 1.01 | 0.00 | 7.2 | Sn91 33%, O45 11%, O54 7% |
| up | 387 | 1.20 | 0.00 | 2.7 | Mn65 59%, O1 8%, O27 7% |
| down | 386 | 0.21 | 1.00 | 12.6 | Mn64 20%, Mn68 12%, Sn91 11% |
| down | 387 | 0.24 | 1.00 | 13.5 | Mn64 17%, Sn91 13%, Mn68 11% |
| down | 388 | 2.77 | 0.00 | 57.7 | Sn83 4%, Mn65 4%, Sn88 4% |

VASP's potentials at the atoms were these, in eV.

```
       1 -73.3033       2 -72.8101       3 -72.8044       4 -72.5613       5 -73.5736
       6 -72.6772       7 -73.2479       8 -72.9273       9 -72.2871      10 -73.1463
      11 -74.0732      12 -73.9532      13 -73.6601      14 -73.7166      15 -72.4845
      16 -74.0770      17 -74.2686      18 -72.6793      19 -72.9991      20 -72.9060
      21 -72.8081      22 -72.3705      23 -72.8220      24 -73.1052      25 -73.1726
      26 -73.0516      27 -73.1303      28 -72.5862      29 -74.1549      30 -74.1678
      31 -74.1564      32 -74.1359      33 -72.6708      34 -74.3851      35 -74.5335
      36 -72.3372      37 -72.7916      38 -72.9785      39 -73.0703      40 -73.0894
      41 -72.4156      42 -73.6399      43 -72.9113      44 -72.7725      45 -72.8356
      46 -73.3480      47 -73.9631      48 -74.3120      49 -73.9154      50 -74.0525
      51 -72.3978      52 -74.3536      53 -74.1506      54 -73.0101      55 -92.0460
      56 -92.0093      57 -92.2758      58 -92.2412      59 -92.3421      60 -92.2570
      61 -72.8736      62 -72.9001      63 -73.0587      64 -72.8590      65 -75.1379
      66 -72.8320      67 -73.0580      68 -72.7572      69 -72.8357      70 -73.5122
      71 -73.3421      72 -72.9801      73 -73.4753      74 -73.0163      75 -72.9611
      76 -73.0810      77 -72.7269      78 -73.1879      79-106.1168      80-106.1252
      81-106.1110      82-106.4027      83-106.5650      84-105.9773      85-106.2167
      86-106.3437      87-106.4591      88-106.6347      89-106.1348      90-106.2314
      91-106.8226
```

Mn65, 5.8 Å away, lies 2.3 V from the far atoms' median, and its moment has gone from 4.59 to 3.83 μB, so it holds a carrier. So the alignment leaves out O1, O11, Mn65 and O20.

The point-charge model gives +2.769 eV for the images. Beyond 5.10 Å the 42 remaining far atoms' potentials differ from the model's by −0.141 V, with a scatter of 0.119 V. So E_corr = 2.769 − (+4)(−0.141) = +3.333 eV.

E_defect − E_perfect = −1110.2757 − (−1063.4075) = −46.868 eV.

With the second sampling of k the same atoms gave this.

```
   1 F= -.11102390E+04 E0= -.11102390E+04  d E =-.231655E-63  mag=    -2.0000
```

There the difference is −1110.2390 − (−1063.3734) = −46.866 eV. The error bar is √(0.003² + 0.477² + 0.010²), which is rounded to 0.48 eV.

Against the pure elements, with E_F = 0, E_f = −46.868 + (3.333) − (−24.338) + (+4)(4.984) = 0.74 ± 0.48 eV. It becomes 0.74 − (−1.40) = 2.13 eV when fixed by the rival phases.

##### Charge +4, another start

VASP printed this energy after each step of the relaxation, in eV, and then these last iterations.

```
   1 F= -.11005951E+04 E0= -.11005877E+04  d E =-.146910E-01  mag=    -0.8221
   1 F= -.11052913E+04 E0= -.11052862E+04  d E =-.110529E+04  mag=    -0.3666
   2 F= -.11077208E+04 E0= -.11077147E+04  d E =-.110772E+04  mag=    -1.2374
   3 F= -.11086909E+04 E0= -.11086909E+04  d E =-.110869E+04  mag=    -2.0059
   4 F= -.11091051E+04 E0= -.11091051E+04  d E =-.110911E+04  mag=    -2.0351
   5 F= -.11093849E+04 E0= -.11093849E+04  d E =-.110938E+04  mag=    -2.0072
   6 F= -.11095895E+04 E0= -.11095895E+04  d E =-.110959E+04  mag=    -2.0006
   7 F= -.11096908E+04 E0= -.11096908E+04  d E =-.110969E+04  mag=    -1.9999
   8 F= -.11097359E+04 E0= -.11097359E+04  d E =-.110974E+04  mag=    -2.0001
   9 F= -.11097574E+04 E0= -.11097574E+04  d E =-.110976E+04  mag=    -1.9976
  10 F= -.11097671E+04 E0= -.11097671E+04  d E =-.110977E+04  mag=    -2.0030
  11 F= -.11097813E+04 E0= -.11097813E+04  d E =-.110978E+04  mag=    -2.0006
  12 F= -.11097897E+04 E0= -.11097897E+04  d E =-.110979E+04  mag=    -2.0004
  13 F= -.11097955E+04 E0= -.11097955E+04  d E =-.110980E+04  mag=    -2.0002
  14 F= -.11097988E+04 E0= -.11097988E+04  d E =-.110980E+04  mag=    -2.0000
  15 F= -.11098079E+04 E0= -.11098079E+04  d E =-.110981E+04  mag=    -1.9991
  16 F= -.11098123E+04 E0= -.11098123E+04  d E =-.110981E+04  mag=    -1.9996
  17 F= -.11098186E+04 E0= -.11098186E+04  d E =-.110982E+04  mag=    -2.0003
  18 F= -.11098265E+04 E0= -.11098265E+04  d E =-.110983E+04  mag=    -1.9996
  19 F= -.11098361E+04 E0= -.11098361E+04  d E =-.110984E+04  mag=    -2.0001
  20 F= -.11098508E+04 E0= -.11098508E+04  d E =-.110985E+04  mag=    -1.9995
  21 F= -.11098572E+04 E0= -.11098572E+04  d E =-.110986E+04  mag=    -1.9998
  22 F= -.11098681E+04 E0= -.11098681E+04  d E =-.110987E+04  mag=    -2.0006
  23 F= -.11098758E+04 E0= -.11098758E+04  d E =-.110988E+04  mag=    -2.0001
  24 F= -.11098809E+04 E0= -.11098809E+04  d E =-.110988E+04  mag=    -2.0003
  25 F= -.11098831E+04 E0= -.11098831E+04  d E =-.110988E+04  mag=    -2.0000
  26 F= -.11098846E+04 E0= -.11098846E+04  d E =-.110988E+04  mag=    -1.9997
   1 F= -.11098857E+04 E0= -.11098857E+04  d E =-.173407E-59  mag=    -2.0000
   1 F= -.11097829E+04 E0= -.11097829E+04  d E =-.100302E-36  mag=    -2.0000
   1 F= -.11098851E+04 E0= -.11098851E+04  d E =-.732920E-59  mag=    -2.0000

       N       E                     dE             d eps       ncg     rms          rms(c)
...
DAV:  10    -0.110988416999E+04    0.31363E-02   -0.65592E-02  1944   0.703E-01    0.390E-01
DAV:  11    -0.110988469072E+04   -0.52072E-03   -0.12308E-02  1744   0.348E-01    0.265E-01
DAV:  12    -0.110988535117E+04   -0.66045E-03   -0.88579E-03  1936   0.210E-01    0.204E-01
DAV:  13    -0.110988506594E+04    0.28523E-03   -0.18851E-03  1840   0.129E-01    0.131E-01
DAV:  14    -0.110988513916E+04   -0.73224E-04   -0.21699E-03  1528   0.104E-01    0.745E-02
DAV:  15    -0.110988513926E+04   -0.10354E-06   -0.28676E-04   912   0.534E-02
   1 F= -.11098851E+04 E0= -.11098851E+04  d E =-.732920E-59  mag=    -2.0000

  free  energy   TOTEN  =     -1109.88513926 eV
  energy  without entropy=    -1109.88513926  energy(sigma->0) =    -1109.88513926
```

At this charge every ion could keep its nominal one. It started from PET-MAD's structure, slightly shaken. In 30 steps F fell by 9.29 eV, E0 ended at −1109.8851 eV, and the largest force ended at 0.095 eV/Å. The cell's moment is −2.00 μB, against 0.00 without the defect. The relaxation and the second sampling of k took 52 min of wall time on 16 CPU cores.

Its atoms are O 1 to 54, S 55 to 60, Mn 61 to 78 and Sn 79 to 91. These are the relaxed atoms nearest to the defect, and any others that moved far, with the moments that VASP found in their spheres.

| Atom | From the defect (Å) | Offset x, y, z (Å) | Moved (Å) | Moment (μB) |
|---|---|---|---|---|
| Sn91 (the defect's) | 0.00 | 0.00 0.00 0.00 |  | −0.09 |
| O40 | 1.99 | 0.85 0.14 −1.80 | 0.46 | −0.03 |
| O32 | 2.17 | 1.34 1.43 0.93 | 1.05 | −0.02 |
| O2 | 2.20 | −1.75 1.11 −0.75 | 0.40 | −0.04 |
| O48 | 2.43 | 0.86 −2.26 −0.20 | 0.05 | −0.01 |
| Mn75 | 2.51 | −1.20 −0.67 2.10 | 0.63 | 3.96 |
| O8 | 2.83 | −2.36 −1.42 0.69 | 0.14 | −0.03 |
| Mn72 | 2.98 | −0.35 2.29 −1.87 | 0.31 | −4.57 |
| O5 | 3.08 | −1.62 −1.47 −2.17 | 0.20 | 0.00 |
| Mn73 | 3.12 | 2.47 −1.28 −1.41 | 0.23 | 4.55 |
| O35 | 3.28 | 0.05 −2.50 2.11 | 0.12 | 0.02 |
| S57 | 3.32 | 1.19 2.92 1.03 | 0.69 | −0.01 |
| O43 | 3.33 | −2.37 1.14 2.04 | 0.16 | 0.03 |
| Sn81 | 3.38 | −3.14 −0.56 −1.12 | 0.08 | 0.00 |
| O30 | 3.45 | 0.71 3.35 −0.36 | 0.30 | 0.01 |
| Mn74 | 4.63 | −4.05 −0.46 2.20 | 0.31 | −4.61 |
| Mn70 | 5.23 | 2.67 2.12 −3.97 | 0.86 | −4.58 |
| Mn69 | 5.36 | −1.01 4.93 1.86 | 0.30 | 3.88 |

These pairs are much closer than any of their kind in the perfect crystal: Mn–Sn at 2.51 Å.

VASP's levels round the last filled one were these, in eV.

```
 spin component 1
 k-point     1 :       0.2300    0.2700   -0.1670
  band No.  band energies     occupation
    380       5.0325      1.00000
    381       5.0586      1.00000
    382       5.1349      1.00000
    383       5.1793      1.00000
    384       5.2735      1.00000
    385       5.3252      1.00000
    386       6.1167      0.00000
    387       6.5109      0.00000
    388       7.9831      0.00000
    389       8.6969      0.00000
    390       8.7940      0.00000
    391       8.8936      0.00000
 spin component 2
 k-point     1 :       0.2300    0.2700   -0.1670
  band No.  band energies     occupation
    382       5.0769      1.00000
    383       5.1035      1.00000
    384       5.1613      1.00000
    385       5.2113      1.00000
    386       5.2498      1.00000
    387       5.3169      1.00000
    388       7.7874      0.00000
    389       8.3039      0.00000
    390       8.3498      0.00000
    391       8.4393      0.00000
    392       8.4898      0.00000
    393       8.5636      0.00000
```

The mean potential at the atoms differs from the perfect cell's so that −0.183 eV is added to each, and the perfect cell's highest filled level, 4.956 eV, is taken away. The shares are from VASP's projections on the atoms.

| Spin | Band | Level (eV) | Filling | Atoms spanned | Largest shares |
|---|---|---|---|---|---|
| up | 384 | 0.14 | 1.00 | 7 | Mn65 31%, Mn71 17%, O10 5% |
| up | 385 | 0.19 | 1.00 | 7.9 | Mn65 23%, Mn71 22%, Mn67 12% |
| up | 386 | 0.98 | 0.00 | 2.7 | Mn69 59%, O18 10%, O25 7% |
| up | 387 | 1.37 | 0.00 | 4.9 | Mn75 41%, Sn91 15%, O36 6% |
| down | 386 | 0.11 | 1.00 | 4.9 | Mn66 43%, O38 9%, Mn76 6% |
| down | 387 | 0.18 | 1.00 | 8.4 | Mn70 29%, Mn72 13%, O24 7% |
| down | 388 | 2.65 | 0.00 | 45.6 | Mn75 7%, Mn69 6%, Sn81 4% |

But the nominal charges don't describe this state. The lowest empty orbital is led by Mn69, where an electron's potential energy has changed by −2.1 eV, so that ion has been oxidised.

VASP's potentials at the atoms were these, in eV.

```
       1 -72.9860       2 -73.6142       3 -72.9199       4 -72.5532       5 -72.8493
       6 -72.9582       7 -73.1799       8 -73.4568       9 -72.6564      10 -72.8659
      11 -74.0758      12 -73.9385      13 -73.7504      14 -73.5461      15 -72.7601
      16 -74.1270      17 -74.4908      18 -72.9997      19 -72.7271      20 -72.6403
      21 -73.5212      22 -72.4493      23 -72.5916      24 -73.1839      25 -73.6113
      26 -72.8000      27 -72.3826      28 -72.7935      29 -74.0622      30 -74.2869
      31 -73.9928      32 -74.2615      33 -72.3682      34 -74.1062      35 -74.3468
      36 -73.0253      37 -73.1619      38 -72.6302      39 -72.9661      40 -73.5552
      41 -72.9314      42 -73.0006      43 -73.2962      44 -73.4029      45 -72.5126
      46 -73.1477      47 -74.0743      48 -74.4979      49 -73.8330      50 -73.9816
      51 -72.5654      52 -74.1487      53 -74.0828      54 -72.5397      55 -92.0225
      56 -92.0377      57 -92.3449      58 -92.1319      59 -92.3665      60 -92.1149
      61 -73.1653      62 -72.8618      63 -73.0126      64 -73.0374      65 -72.7181
      66 -72.6947      67 -72.9480      68 -73.0703      69 -75.2274      70 -73.1450
      71 -72.7482      72 -73.1305      73 -73.1730      74 -73.2542      75 -74.6070
      76 -73.0929      77 -73.0588      78 -72.8700      79-106.4226      80-106.1245
      81-106.3974      82-106.2932      83-106.5212      84-106.2368      85-105.9350
      86-106.2731      87-106.4689      88-106.3064      89-106.1005      90-106.5816
      91-106.8323
```

Mn69, 5.4 Å away, lies 2.3 V from the far atoms' median, and its moment has gone from 4.60 to 3.88 μB, so it holds a carrier. So the alignment leaves out O3, O14, O18, O25 and Mn69.

The point-charge model gives +2.769 eV for the images. Beyond 5.10 Å the 39 remaining far atoms' potentials differ from the model's by −0.106 V, with a scatter of 0.112 V. So E_corr = 2.769 − (+4)(−0.106) = +3.192 eV.

E_defect − E_perfect = −1109.8851 − (−1063.4075) = −46.478 eV.

With the second sampling of k the same atoms gave this.

```
   1 F= -.11098565E+04 E0= -.11098565E+04  d E =-.173578E-65  mag=    -2.0003
```

There the difference is −1109.8564 − (−1063.3734) = −46.483 eV. The error bar is √(0.005² + 0.447² + 0.002²), which is rounded to 0.45 eV.

Against the pure elements, with E_F = 0, E_f = −46.478 + (3.192) − (−24.338) + (+4)(4.984) = 0.99 ± 0.45 eV. It becomes 0.99 − (−1.40) = 2.38 eV when fixed by the rival phases. The first start shown for this charge has a formation energy lower by 0.249 eV, and that one counts.

##### Charge +3

VASP printed this energy after each step of the relaxation, in eV, and then these last iterations.

```
   1 F= -.10955754E+04 E0= -.10955700E+04  d E =-.108869E-01  mag=    -0.9632
   1 F= -.10998292E+04 E0= -.10998239E+04  d E =-.109983E+04  mag=    -0.4291
   2 F= -.11024296E+04 E0= -.11024271E+04  d E =-.110243E+04  mag=    -0.9738
   3 F= -.11031569E+04 E0= -.11031550E+04  d E =-.110316E+04  mag=    -1.0646
   4 F= -.11034869E+04 E0= -.11034859E+04  d E =-.110349E+04  mag=    -0.9970
   5 F= -.11036826E+04 E0= -.11036823E+04  d E =-.110368E+04  mag=    -1.0000
   6 F= -.11038755E+04 E0= -.11038755E+04  d E =-.110388E+04  mag=    -0.9999
   7 F= -.11039774E+04 E0= -.11039774E+04  d E =-.110398E+04  mag=    -0.9999
   8 F= -.11040534E+04 E0= -.11040534E+04  d E =-.110405E+04  mag=    -1.0008
   9 F= -.11041015E+04 E0= -.11041015E+04  d E =-.110410E+04  mag=    -1.0001
  10 F= -.11041306E+04 E0= -.11041306E+04  d E =-.110413E+04  mag=    -1.0002
  11 F= -.11041526E+04 E0= -.11041526E+04  d E =-.110415E+04  mag=    -1.0004
  12 F= -.11041700E+04 E0= -.11041700E+04  d E =-.110417E+04  mag=    -0.9997
  13 F= -.11041788E+04 E0= -.11041788E+04  d E =-.110418E+04  mag=    -0.9998
  14 F= -.11041866E+04 E0= -.11041866E+04  d E =-.110419E+04  mag=    -1.0002
  15 F= -.11041913E+04 E0= -.11041913E+04  d E =-.110419E+04  mag=    -1.0001
  16 F= -.11041968E+04 E0= -.11041968E+04  d E =-.110420E+04  mag=    -1.0000
  17 F= -.11042018E+04 E0= -.11042018E+04  d E =-.110420E+04  mag=    -1.0002
  18 F= -.11042059E+04 E0= -.11042059E+04  d E =-.110421E+04  mag=    -0.9999
  19 F= -.11042132E+04 E0= -.11042132E+04  d E =-.110421E+04  mag=    -1.0000
  20 F= -.11042286E+04 E0= -.11042286E+04  d E =-.110423E+04  mag=    -1.0001
  21 F= -.11042377E+04 E0= -.11042377E+04  d E =-.110424E+04  mag=    -1.0001
  22 F= -.11042609E+04 E0= -.11042609E+04  d E =-.110426E+04  mag=    -0.9999
  23 F= -.11042823E+04 E0= -.11042823E+04  d E =-.110428E+04  mag=    -1.0000
  24 F= -.11042974E+04 E0= -.11042974E+04  d E =-.110430E+04  mag=    -0.9999
  25 F= -.11043013E+04 E0= -.11043013E+04  d E =-.110430E+04  mag=    -0.9999
  26 F= -.11043067E+04 E0= -.11043067E+04  d E =-.110431E+04  mag=    -1.0000
  27 F= -.11043209E+04 E0= -.11043209E+04  d E =-.110432E+04  mag=    -0.9999
  28 F= -.11043269E+04 E0= -.11043269E+04  d E =-.110433E+04  mag=    -1.0000
  29 F= -.11043312E+04 E0= -.11043312E+04  d E =-.110433E+04  mag=    -1.0000
  30 F= -.11043350E+04 E0= -.11043350E+04  d E =-.110434E+04  mag=    -0.9999
  31 F= -.11043383E+04 E0= -.11043383E+04  d E =-.110434E+04  mag=    -1.0000
  32 F= -.11043407E+04 E0= -.11043407E+04  d E =-.110434E+04  mag=    -1.0000
  33 F= -.11043436E+04 E0= -.11043436E+04  d E =-.110434E+04  mag=    -1.0000
  34 F= -.11043465E+04 E0= -.11043465E+04  d E =-.110435E+04  mag=    -1.0000
  35 F= -.11043504E+04 E0= -.11043504E+04  d E =-.110435E+04  mag=    -1.0000
  36 F= -.11043539E+04 E0= -.11043539E+04  d E =-.110435E+04  mag=    -1.0000
  37 F= -.11043552E+04 E0= -.11043552E+04  d E =-.110436E+04  mag=    -1.0000
  38 F= -.11043587E+04 E0= -.11043587E+04  d E =-.110436E+04  mag=    -1.0000
  39 F= -.11043606E+04 E0= -.11043606E+04  d E =-.110436E+04  mag=    -1.0000
  40 F= -.11043657E+04 E0= -.11043657E+04  d E =-.110437E+04  mag=    -1.0000
  41 F= -.11043711E+04 E0= -.11043711E+04  d E =-.110437E+04  mag=    -1.0000
  42 F= -.11043935E+04 E0= -.11043935E+04  d E =-.110439E+04  mag=    -1.0000
  43 F= -.11044336E+04 E0= -.11044336E+04  d E =-.110443E+04  mag=    -1.0000
  44 F= -.11044691E+04 E0= -.11044691E+04  d E =-.110447E+04  mag=    -1.0000
  45 F= -.11044664E+04 E0= -.11044664E+04  d E =-.110447E+04  mag=    -1.0000
  46 F= -.11044917E+04 E0= -.11044917E+04  d E =-.110449E+04  mag=    -1.0000
  47 F= -.11045183E+04 E0= -.11045183E+04  d E =-.110452E+04  mag=    -1.0000
  48 F= -.11045291E+04 E0= -.11045291E+04  d E =-.110453E+04  mag=    -1.0000
  49 F= -.11045368E+04 E0= -.11045368E+04  d E =-.110454E+04  mag=    -1.0000
  50 F= -.11045388E+04 E0= -.11045388E+04  d E =-.110454E+04  mag=    -1.0000
  51 F= -.11045434E+04 E0= -.11045434E+04  d E =-.110454E+04  mag=    -1.0000
  52 F= -.11045459E+04 E0= -.11045459E+04  d E =-.110455E+04  mag=    -1.0000
  53 F= -.11045473E+04 E0= -.11045473E+04  d E =-.110455E+04  mag=    -1.0000
  54 F= -.11045466E+04 E0= -.11045466E+04  d E =-.110455E+04  mag=    -1.0000
  55 F= -.11045496E+04 E0= -.11045496E+04  d E =-.110455E+04  mag=    -1.0000
  56 F= -.11045493E+04 E0= -.11045493E+04  d E =-.110455E+04  mag=    -1.0000
   1 F= -.11045506E+04 E0= -.11045506E+04  d E =-.178979E-38  mag=    -1.0000
   1 F= -.11045464E+04 E0= -.11045464E+04  d E =-.309403E-41  mag=    -1.0000

       N       E                     dE             d eps       ncg     rms          rms(c)
...
DAV:   6    -0.110455576338E+04   -0.39616E-02   -0.10038E-01  1856   0.720E-01    0.163E+00
DAV:   7    -0.110454970381E+04    0.60596E-02   -0.46325E-02  2240   0.638E-01    0.997E-01
DAV:   8    -0.110454807859E+04    0.16252E-02   -0.27100E-02  2184   0.455E-01    0.597E-01
DAV:   9    -0.110454668522E+04    0.13934E-02   -0.43506E-03  1992   0.260E-01    0.287E-01
DAV:  10    -0.110454638290E+04    0.30233E-03   -0.49022E-03  1912   0.183E-01    0.162E-01
DAV:  11    -0.110454637804E+04    0.48590E-05   -0.81561E-04  1336   0.837E-02
   1 F= -.11045464E+04 E0= -.11045464E+04  d E =-.309403E-41  mag=    -1.0000

  free  energy   TOTEN  =     -1104.54637804 eV
  energy  without entropy=    -1104.54637804  energy(sigma->0) =    -1104.54637804
```

It has 1 electron more than the nominal charges would give. It started from PET-MAD's structure, with the bonds round one or two ions bent to hold the extra charge, slightly shaken. In 59 steps F fell by 8.97 eV, E0 ended at −1104.5464 eV, and the largest force ended at 0.154 eV/Å. The cell's moment is −1.00 μB, against 0.00 without the defect. The relaxation and the second sampling of k took 114 min of wall time on 16 CPU cores.

Its atoms are O 1 to 54, S 55 to 60, Mn 61 to 78 and Sn 79 to 91. These are the relaxed atoms nearest to the defect, and any others that moved far, with the moments that VASP found in their spheres.

| Atom | From the defect (Å) | Offset x, y, z (Å) | Moved (Å) | Moment (μB) |
|---|---|---|---|---|
| Sn91 (the defect's) | 0.00 | 0.00 0.00 0.00 |  | −0.27 |
| O40 | 2.06 | 1.31 0.65 −1.45 | 0.49 | −0.05 |
| O2 | 2.13 | −1.34 1.59 −0.50 | 0.25 | −0.04 |
| O5 | 2.14 | −1.03 −0.81 −1.70 | 0.31 | −0.01 |
| O8 | 2.23 | −1.85 −0.87 0.89 | 0.12 | −0.08 |
| O48 | 2.33 | 1.44 −1.83 0.10 | 0.17 | −0.04 |
| O32 | 2.42 | 1.30 1.53 1.35 | 0.41 | −0.02 |
| Mn75 | 2.59 | 0.23 0.16 2.57 | 0.61 | 4.32 |
| Sn81 | 2.96 | −2.86 −0.02 −0.77 | 0.29 | 0.01 |
| Mn72 | 3.11 | 0.25 2.75 −1.43 | 0.21 | −4.59 |
| Sn88 | 3.18 | 0.33 0.01 −3.17 | 0.06 | −0.01 |
| O35 | 3.20 | 0.73 −1.93 2.45 | 0.13 | −0.01 |
| Mn73 | 3.24 | 2.98 −0.71 −1.03 | 0.20 | 4.57 |
| Mn78 | 3.27 | 0.30 −2.95 −1.37 | 0.18 | −4.57 |
| Mn70 | 5.47 | 3.21 2.58 −3.60 | 0.82 | −4.58 |

These pairs are much closer than any of their kind in the perfect crystal: Mn–Sn at 2.59 Å.

VASP's levels round the last filled one were these, in eV.

```
 spin component 1
 k-point     1 :       0.2300    0.2700   -0.1670
  band No.  band energies     occupation
    381       5.1143      1.00000
    382       5.1313      1.00000
    383       5.2016      1.00000
    384       5.3127      1.00000
    385       5.3824      1.00000
    386       5.4486      1.00000
    387       6.7209      0.00000
    388       8.0746      0.00000
    389       8.7578      0.00000
    390       8.8523      0.00000
    391       8.9334      0.00000
    392       9.1060      0.00000
 spin component 2
 k-point     1 :       0.2300    0.2700   -0.1670
  band No.  band energies     occupation
    382       5.1289      1.00000
    383       5.2599      1.00000
    384       5.2947      1.00000
    385       5.3592      1.00000
    386       5.4269      1.00000
    387       5.4879      1.00000
    388       7.8923      0.00000
    389       8.7354      0.00000
    390       8.7743      0.00000
    391       8.9061      0.00000
    392       9.0226      0.00000
    393       9.1165      0.00000
```

The mean potential at the atoms differs from the perfect cell's so that −0.249 eV is added to each, and the perfect cell's highest filled level, 4.956 eV, is taken away. The shares are from VASP's projections on the atoms.

| Spin | Band | Level (eV) | Filling | Atoms spanned | Largest shares |
|---|---|---|---|---|---|
| up | 384 | 0.11 | 1.00 | 3.8 | Mn65 49%, O10 8%, O20 7% |
| up | 385 | 0.18 | 1.00 | 3.2 | Mn71 54%, O28 9%, O19 8% |
| up | 386 | 0.24 | 1.00 | 5.6 | Mn61 32%, Mn69 25%, O4 7% |
| up | 387 | 1.52 | 0.00 | 7 | Sn91 32%, Mn75 16%, O8 6% |
| down | 385 | 0.15 | 1.00 | 11.3 | Mn68 21%, Mn66 16%, Mn64 7% |
| down | 386 | 0.22 | 1.00 | 6.7 | Mn76 36%, Mn66 10%, O45 6% |
| down | 387 | 0.28 | 1.00 | 13.4 | Sn91 20%, Mn64 8%, Mn76 8% |
| down | 388 | 2.69 | 0.00 | 54.7 | Sn81 6%, Mn75 4%, Sn88 4% |

VASP's potentials at the atoms were these, in eV.

```
       1 -73.1826       2 -73.5886       3 -72.8536       4 -72.4330       5 -73.3868
       6 -72.7293       7 -73.2039       8 -73.4344       9 -72.8770      10 -72.8908
      11 -74.1708      12 -73.8874      13 -73.7641      14 -73.5890      15 -72.7789
      16 -74.1790      17 -74.2034      18 -72.3604      19 -72.7819      20 -72.8201
      21 -73.2486      22 -72.2832      23 -72.5019      24 -73.0641      25 -73.0520
      26 -72.9106      27 -72.5104      28 -72.7311      29 -74.0183      30 -74.1574
      31 -74.1129      32 -74.1555      33 -72.5299      34 -74.2579      35 -74.5799
      36 -72.9274      37 -72.8991      38 -72.6534      39 -73.0879      40 -73.3044
      41 -72.8625      42 -72.9073      43 -73.1512      44 -72.8717      45 -72.3535
      46 -73.1198      47 -74.0396      48 -74.8216      49 -73.6884      50 -74.1721
      51 -72.4465      52 -74.1097      53 -74.0290      54 -72.7458      55 -91.9344
      56 -92.1071      57 -92.2579      58 -92.4022      59 -92.5754      60 -92.0394
      61 -72.9408      62 -73.0127      63 -72.9922      64 -72.8856      65 -72.8296
      66 -72.6814      67 -72.9517      68 -72.8323      69 -72.6925      70 -73.2589
      71 -72.6516      72 -73.1750      73 -73.0966      74 -72.9148      75 -73.7133
      76 -72.8372      77 -73.0478      78 -72.8832      79-106.3293      80-106.0169
      81-106.6361      82-106.4236      83-106.5751      84-106.1692      85-106.0378
      86-106.2457      87-106.2844      88-106.4026      89-106.0227      90-106.4623
      91-106.7530
```

The point-charge model gives +1.558 eV for the images. Beyond 5.10 Å the 43 far atoms' potentials differ from the model's by −0.221 V, with a scatter of 0.082 V. So E_corr = 1.558 − (+3)(−0.221) = +2.222 eV.

E_defect − E_perfect = −1104.5464 − (−1063.4075) = −41.139 eV.

With the second sampling of k the same atoms gave this.

```
   1 F= -.11045141E+04 E0= -.11045141E+04  d E =-.308776E-42  mag=    -1.0000
```

There the difference is −1104.5141 − (−1063.3734) = −41.141 eV. The error bar is √(0.002² + 0.245² + 0.007²), which is rounded to 0.25 eV.

Against the pure elements, with E_F = 0, E_f = −41.139 + (2.222) − (−24.338) + (+3)(4.984) = 0.37 ± 0.25 eV. It becomes 0.37 − (−1.40) = 1.77 eV when fixed by the rival phases.

##### Charge +2, started with one Sn reduced by two

VASP printed this energy after each step of the relaxation, in eV, and then these last iterations.

```
   1 F= -.10933011E+04 E0= -.10933011E+04  d E =-.461966E-21  mag=     0.0000
   1 F= -.10971574E+04 E0= -.10971574E+04  d E =-.109716E+04  mag=    -0.0005
   2 F= -.10976051E+04 E0= -.10976051E+04  d E =-.109761E+04  mag=     0.0003
   3 F= -.10980815E+04 E0= -.10980815E+04  d E =-.109808E+04  mag=     0.0006
   4 F= -.10981298E+04 E0= -.10981298E+04  d E =-.109813E+04  mag=    -0.0003
   5 F= -.10982364E+04 E0= -.10982364E+04  d E =-.109824E+04  mag=    -0.0002
   6 F= -.10982408E+04 E0= -.10982408E+04  d E =-.109824E+04  mag=     0.0001
   7 F= -.10982764E+04 E0= -.10982764E+04  d E =-.109828E+04  mag=    -0.0000
   8 F= -.10982789E+04 E0= -.10982789E+04  d E =-.109828E+04  mag=     0.0000
   9 F= -.10982845E+04 E0= -.10982845E+04  d E =-.109828E+04  mag=     0.0001
  10 F= -.10982864E+04 E0= -.10982864E+04  d E =-.109829E+04  mag=    -0.0001
  11 F= -.10982846E+04 E0= -.10982846E+04  d E =-.109828E+04  mag=    -0.0001
  12 F= -.10982909E+04 E0= -.10982909E+04  d E =-.109829E+04  mag=    -0.0001
  13 F= -.10982917E+04 E0= -.10982917E+04  d E =-.109829E+04  mag=     0.0001
  14 F= -.10982932E+04 E0= -.10982932E+04  d E =-.109829E+04  mag=     0.0000
  15 F= -.10982942E+04 E0= -.10982942E+04  d E =-.109829E+04  mag=    -0.0000
  16 F= -.10982949E+04 E0= -.10982949E+04  d E =-.109829E+04  mag=     0.0000
  17 F= -.10982957E+04 E0= -.10982957E+04  d E =-.109830E+04  mag=    -0.0001
  18 F= -.10982976E+04 E0= -.10982976E+04  d E =-.109830E+04  mag=    -0.0001
  19 F= -.10982970E+04 E0= -.10982970E+04  d E =-.109830E+04  mag=    -0.0000
  20 F= -.10982992E+04 E0= -.10982992E+04  d E =-.109830E+04  mag=    -0.0000
   1 F= -.10982997E+04 E0= -.10982997E+04  d E =-.162602E-11  mag=    -0.0000
   1 F= -.10981767E+04 E0= -.10981767E+04  d E =-.138230E-50  mag=    -0.0000
   1 F= -.10982998E+04 E0= -.10982998E+04  d E =-.372774E-12  mag=     0.0024

       N       E                     dE             d eps       ncg     rms          rms(c)
...
DAV:  12    -0.109829781980E+04    0.22106E-01   -0.14703E-01  2296   0.135E+00    0.135E+00
DAV:  13    -0.109830096069E+04   -0.31409E-02   -0.13853E-01  1936   0.927E-01    0.627E-01
DAV:  14    -0.109830064693E+04    0.31376E-03   -0.21597E-02  1688   0.419E-01    0.523E-01
DAV:  15    -0.109829978578E+04    0.86114E-03   -0.12508E-02  1664   0.259E-01    0.323E-01
DAV:  16    -0.109829989783E+04   -0.11204E-03   -0.35576E-03  1912   0.181E-01    0.180E-01
DAV:  17    -0.109829979192E+04    0.10591E-03   -0.64959E-04  1168   0.816E-02
   1 F= -.10982998E+04 E0= -.10982998E+04  d E =-.372774E-12  mag=     0.0024

  free  energy   TOTEN  =     -1098.29979192 eV
  energy  without entropy=    -1098.29979192  energy(sigma->0) =    -1098.29979192
```

It has 2 electrons more than the nominal charges would give. It started from the atoms of charge +3, with that cation's neighbours pushed out. In 24 steps F fell by 5.00 eV, E0 ended at −1098.2998 eV, and the largest force ended at 0.046 eV/Å. The cell's moment is 0.00 μB, against 0.00 without the defect. The relaxation and the second sampling of k took 34 min of wall time on 16 CPU cores.

Its atoms are O 1 to 54, S 55 to 60, Mn 61 to 78 and Sn 79 to 91. These are the relaxed atoms nearest to the defect, and any others that moved far, with the moments that VASP found in their spheres.

| Atom | From the defect (Å) | Offset x, y, z (Å) | Moved (Å) | Moment (μB) |
|---|---|---|---|---|
| Sn91 (the defect's) | 0.00 | 0.00 0.00 0.00 |  | 0.02 |
| O40 | 2.13 | 1.29 0.65 −1.56 | 0.35 | 0.00 |
| O2 | 2.19 | −1.44 1.55 −0.59 | 0.17 | −0.01 |
| O5 | 2.22 | −1.08 −0.87 −1.73 | 0.32 | 0.00 |
| O8 | 2.41 | −2.03 −0.96 0.87 | 0.20 | −0.01 |
| O48 | 2.58 | 1.49 −2.11 0.02 | 0.40 | 0.01 |
| Mn75 | 2.60 | 0.35 0.02 2.58 | 0.78 | 4.51 |
| O32 | 2.61 | 1.48 1.61 1.44 | 0.72 | 0.02 |
| Sn81 | 3.02 | −2.91 −0.12 −0.81 | 0.26 | 0.00 |
| Mn72 | 3.07 | 0.18 2.68 −1.49 | 0.25 | −4.58 |
| Mn73 | 3.17 | 2.89 −0.78 −1.04 | 0.17 | 4.57 |
| Sn88 | 3.20 | 0.26 −0.05 −3.19 | 0.07 | −0.01 |
| O35 | 3.24 | 0.69 −2.12 2.36 | 0.23 | 0.01 |
| O43 | 3.25 | −1.63 1.61 2.30 | 0.15 | −0.01 |
| S57 | 3.82 | 1.65 3.08 1.54 | 0.42 | 0.00 |
| Mn70 | 5.29 | 3.09 2.38 −3.57 | 0.70 | −4.58 |

These pairs are much closer than any of their kind in the perfect crystal: Mn–Sn at 2.60 Å.

VASP's levels round the last filled one were these, in eV.

```
 spin component 1
 k-point     1 :       0.2300    0.2700   -0.1670
  band No.  band energies     occupation
    382       5.1706      1.00000
    383       5.1889      1.00000
    384       5.2855      1.00000
    385       5.3411      1.00000
    386       5.4841      1.00000
    387       5.8375      1.00000
    388       7.9988      0.00000
    389       8.7095      0.00000
    390       8.8423      0.00000
    391       8.9134      0.00000
    392       9.1647      0.00000
    393       9.2869      0.00000
 spin component 2
 k-point     1 :       0.2300    0.2700   -0.1670
  band No.  band energies     occupation
    382       5.1643      1.00000
    383       5.2631      1.00000
    384       5.3093      1.00000
    385       5.3502      1.00000
    386       5.3714      1.00000
    387       5.3985      1.00000
    388       7.9135      0.00000
    389       8.6926      0.00000
    390       8.8097      0.00000
    391       8.9042      0.00000
    392       9.0687      0.00000
    393       9.1616      0.00000
```

The mean potential at the atoms differs from the perfect cell's so that −0.269 eV is added to each, and the perfect cell's highest filled level, 4.956 eV, is taken away. The shares are from VASP's projections on the atoms.

| Spin | Band | Level (eV) | Filling | Atoms spanned | Largest shares |
|---|---|---|---|---|---|
| up | 385 | 0.12 | 1.00 | 3.2 | Mn71 54%, O28 9%, O19 7% |
| up | 386 | 0.26 | 1.00 | 5.2 | Mn69 33%, Mn61 25%, O4 6% |
| up | 387 | 0.61 | 1.00 | 7.1 | Sn91 27%, Mn75 23%, O40 6% |
| up | 388 | 2.77 | 0.00 | 59.4 | Sn81 4%, Sn83 4%, Sn84 3% |
| down | 385 | 0.12 | 1.00 | 19.9 | Mn70 14%, Mn76 9%, Mn64 7% |
| down | 386 | 0.15 | 1.00 | 14.1 | Mn66 19%, Mn76 14%, Mn64 6% |
| down | 387 | 0.17 | 1.00 | 10.8 | Mn64 23%, Mn66 13%, Mn68 10% |
| down | 388 | 2.69 | 0.00 | 57.6 | Sn81 5%, Sn83 4%, Sn88 3% |

VASP's potentials at the atoms were these, in eV.

```
       1 -73.1363       2 -73.4441       3 -72.8259       4 -72.4070       5 -73.2709
       6 -72.7013       7 -73.2317       8 -73.1007       9 -72.8329      10 -72.9516
      11 -74.2590      12 -73.9326      13 -73.7536      14 -73.6357      15 -72.6873
      16 -74.1490      17 -74.0880      18 -72.3867      19 -72.8519      20 -72.8734
      21 -73.2385      22 -72.2940      23 -72.5907      24 -73.0766      25 -73.1352
      26 -73.0003      27 -72.5802      28 -72.7812      29 -74.0684      30 -73.9868
      31 -74.1559      32 -73.5950      33 -72.6249      34 -74.3303      35 -74.2974
      36 -72.8844      37 -72.9186      38 -72.7517      39 -73.1725      40 -73.0840
      41 -72.8878      42 -72.9161      43 -72.9498      44 -72.9066      45 -72.4147
      46 -73.0761      47 -74.0414      48 -74.3709      49 -73.6880      50 -73.9526
      51 -72.5018      52 -74.0997      53 -74.0713      54 -72.7705      55 -91.9846
      56 -92.0869      57 -91.9600      58 -92.5372      59 -92.3305      60 -92.0583
      61 -72.9688      62 -73.0937      63 -72.9784      64 -72.8772      65 -72.8832
      66 -72.7050      67 -73.0125      68 -72.8838      69 -72.6651      70 -73.3520
      71 -72.7101      72 -73.1644      73 -73.1450      74 -72.8044      75 -73.2691
      76 -72.9075      77 -73.0061      78 -72.8533      79-106.2958      80-106.0479
      81-106.5692      82-106.4313      83-106.6091      84-106.2272      85-106.1193
      86-106.3330      87-106.3727      88-106.3815      89-106.1104      90-106.4227
      91-106.0100
```

The point-charge model gives +0.692 eV for the images. Beyond 5.10 Å the 42 far atoms' potentials differ from the model's by −0.243 V, with a scatter of 0.105 V. So E_corr = 0.692 − (+2)(−0.243) = +1.179 eV.

E_defect − E_perfect = −1098.2998 − (−1063.4075) = −34.892 eV.

With the second sampling of k the same atoms gave this.

```
   1 F= -.10982702E+04 E0= -.10982702E+04  d E =-.712517E-14  mag=    -0.0000
```

There the difference is −1098.2702 − (−1063.3734) = −34.897 eV. The error bar is √(0.004² + 0.209² + 0.002²), which is rounded to 0.21 eV.

Against the pure elements, with E_F = 0, E_f = −34.892 + (1.179) − (−24.338) + (+2)(4.984) = 0.59 ± 0.21 eV. It becomes 0.59 − (−1.40) = 1.99 eV when fixed by the rival phases.

##### Charge +2, another start

VASP printed this energy after each step of the relaxation, in eV, and then these last iterations.

```
   1 F= -.10911762E+04 E0= -.10911703E+04  d E =-.117813E-01  mag=    -0.9534
   1 F= -.10951764E+04 E0= -.10951764E+04  d E =-.109518E+04  mag=    -0.0001
   2 F= -.10969694E+04 E0= -.10969694E+04  d E =-.109697E+04  mag=    -0.0000
   3 F= -.10975234E+04 E0= -.10975234E+04  d E =-.109752E+04  mag=    -0.0001
   4 F= -.10977241E+04 E0= -.10977241E+04  d E =-.109772E+04  mag=     0.0000
   5 F= -.10979066E+04 E0= -.10979066E+04  d E =-.109791E+04  mag=    -0.0001
   6 F= -.10980012E+04 E0= -.10980012E+04  d E =-.109800E+04  mag=    -0.0000
   7 F= -.10980472E+04 E0= -.10980472E+04  d E =-.109805E+04  mag=     0.0001
   8 F= -.10980734E+04 E0= -.10980734E+04  d E =-.109807E+04  mag=    -0.0000
   9 F= -.10980900E+04 E0= -.10980900E+04  d E =-.109809E+04  mag=    -0.0000
  10 F= -.10981005E+04 E0= -.10981005E+04  d E =-.109810E+04  mag=     0.0001
  11 F= -.10981064E+04 E0= -.10981064E+04  d E =-.109811E+04  mag=     0.0000
  12 F= -.10981099E+04 E0= -.10981099E+04  d E =-.109811E+04  mag=     0.0000
  13 F= -.10981138E+04 E0= -.10981138E+04  d E =-.109811E+04  mag=    -0.0000
  14 F= -.10981158E+04 E0= -.10981158E+04  d E =-.109812E+04  mag=    -0.0001
  15 F= -.10981207E+04 E0= -.10981207E+04  d E =-.109812E+04  mag=     0.0000
  16 F= -.10981211E+04 E0= -.10981211E+04  d E =-.109812E+04  mag=     0.0000
  17 F= -.10981274E+04 E0= -.10981274E+04  d E =-.109813E+04  mag=    -0.0000
  18 F= -.10981340E+04 E0= -.10981340E+04  d E =-.109813E+04  mag=     0.0000
  19 F= -.10981436E+04 E0= -.10981436E+04  d E =-.109814E+04  mag=    -0.0000
  20 F= -.10981263E+04 E0= -.10981263E+04  d E =-.109813E+04  mag=     0.0000
  21 F= -.10981573E+04 E0= -.10981573E+04  d E =-.109816E+04  mag=     0.0000
  22 F= -.10981704E+04 E0= -.10981704E+04  d E =-.109817E+04  mag=    -0.0000
  23 F= -.10981905E+04 E0= -.10981905E+04  d E =-.109819E+04  mag=    -0.0000
  24 F= -.10981912E+04 E0= -.10981912E+04  d E =-.109819E+04  mag=    -0.0000
  25 F= -.10982022E+04 E0= -.10982022E+04  d E =-.109820E+04  mag=     0.0000
  26 F= -.10982070E+04 E0= -.10982070E+04  d E =-.109821E+04  mag=    -0.0000
  27 F= -.10982117E+04 E0= -.10982117E+04  d E =-.109821E+04  mag=     0.0000
  28 F= -.10982154E+04 E0= -.10982154E+04  d E =-.109822E+04  mag=     0.0000
  29 F= -.10982177E+04 E0= -.10982177E+04  d E =-.109822E+04  mag=     0.0000
  30 F= -.10982180E+04 E0= -.10982180E+04  d E =-.109822E+04  mag=     0.0000
  31 F= -.10982213E+04 E0= -.10982213E+04  d E =-.109822E+04  mag=     0.0000
  32 F= -.10982228E+04 E0= -.10982228E+04  d E =-.109822E+04  mag=     0.0000
  33 F= -.10982263E+04 E0= -.10982263E+04  d E =-.109823E+04  mag=     0.0000
  34 F= -.10982272E+04 E0= -.10982272E+04  d E =-.109823E+04  mag=     0.0000
  35 F= -.10982287E+04 E0= -.10982287E+04  d E =-.109823E+04  mag=     0.0000
   1 F= -.10982290E+04 E0= -.10982290E+04  d E =-.434812E-51  mag=     0.0000

       N       E                     dE             d eps       ncg     rms          rms(c)
...
DAV:   5    -0.109823102417E+04   -0.11750E-01   -0.12944E-01  1720   0.844E-01    0.713E-01
DAV:   6    -0.109823084165E+04    0.18253E-03   -0.76345E-03  2096   0.208E-01    0.635E-01
DAV:   7    -0.109822927462E+04    0.15670E-02   -0.50608E-03  1688   0.227E-01    0.443E-01
DAV:   8    -0.109822934187E+04   -0.67254E-04   -0.97875E-03  1960   0.295E-01    0.233E-01
DAV:   9    -0.109822892477E+04    0.41711E-03   -0.30372E-03  2024   0.166E-01    0.138E-01
DAV:  10    -0.109822898211E+04   -0.57342E-04   -0.10480E-03  1448   0.845E-02
   1 F= -.10982290E+04 E0= -.10982290E+04  d E =-.434812E-51  mag=     0.0000

  free  energy   TOTEN  =     -1098.22898211 eV
  energy  without entropy=    -1098.22898211  energy(sigma->0) =    -1098.22898211
```

It has 2 electrons more than the nominal charges would give. It started from PET-MAD's structure, with the bonds round one or two ions bent to hold the extra charge, slightly shaken. In 37 steps F fell by 7.05 eV, E0 ended at −1098.2290 eV, and the largest force ended at 0.091 eV/Å. The cell's moment is 0.00 μB, against 0.00 without the defect. The relaxation and the second sampling of k took 49 min of wall time on 16 CPU cores.

Its atoms are O 1 to 54, S 55 to 60, Mn 61 to 78 and Sn 79 to 91. These are the relaxed atoms nearest to the defect, and any others that moved far, with the moments that VASP found in their spheres.

| Atom | From the defect (Å) | Offset x, y, z (Å) | Moved (Å) | Moment (μB) |
|---|---|---|---|---|
| Sn91 (the defect's) | 0.00 | 0.00 0.00 0.00 |  | 0.01 |
| O40 | 2.11 | 1.20 0.49 −1.66 | 0.15 | −0.01 |
| O2 | 2.23 | −1.68 1.38 −0.50 | 0.20 | −0.01 |
| O5 | 2.26 | −1.20 −1.04 −1.61 | 0.49 | −0.01 |
| O32 | 2.46 | 1.45 1.54 1.26 | 0.90 | 0.01 |
| O48 | 2.54 | 1.17 −2.25 0.08 | 0.31 | 0.01 |
| Mn75 | 2.57 | −0.54 −0.26 2.50 | 0.37 | 4.50 |
| O8 | 2.71 | −2.24 −1.16 0.99 | 0.13 | 0.00 |
| Mn72 | 2.98 | −0.23 2.59 −1.44 | 0.38 | −4.55 |
| Mn73 | 3.05 | 2.67 −1.06 −1.00 | 0.25 | 4.55 |
| Sn81 | 3.15 | −3.04 −0.34 −0.76 | 0.13 | 0.00 |
| Sn88 | 3.19 | −0.03 −0.30 −3.17 | 0.07 | −0.01 |
| O35 | 3.29 | 0.26 −2.26 2.37 | 0.14 | 0.02 |
| O43 | 3.41 | −2.01 1.38 2.38 | 0.06 | 0.00 |
| S57 | 3.62 | 1.40 3.00 1.47 | 0.53 | 0.00 |

These pairs are much closer than any of their kind in the perfect crystal: Mn–Sn at 2.57 Å.

VASP's levels round the last filled one were these, in eV.

```
 spin component 1
 k-point     1 :       0.2300    0.2700   -0.1670
  band No.  band energies     occupation
    382       5.0920      1.00000
    383       5.1550      1.00000
    384       5.1894      1.00000
    385       5.3262      1.00000
    386       5.4319      1.00000
    387       5.6845      1.00000
    388       7.9703      0.00000
    389       8.6600      0.00000
    390       8.8056      0.00000
    391       8.8705      0.00000
    392       9.0327      0.00000
    393       9.1916      0.00000
 spin component 2
 k-point     1 :       0.2300    0.2700   -0.1670
  band No.  band energies     occupation
    382       5.1483      1.00000
    383       5.1990      1.00000
    384       5.2262      1.00000
    385       5.2933      1.00000
    386       5.3159      1.00000
    387       5.3377      1.00000
    388       7.8884      0.00000
    389       8.7107      0.00000
    390       8.7757      0.00000
    391       8.8971      0.00000
    392       9.0547      0.00000
    393       9.1235      0.00000
```

The mean potential at the atoms differs from the perfect cell's so that −0.268 eV is added to each, and the perfect cell's highest filled level, 4.956 eV, is taken away. The shares are from VASP's projections on the atoms.

| Spin | Band | Level (eV) | Filling | Atoms spanned | Largest shares |
|---|---|---|---|---|---|
| up | 385 | 0.10 | 1.00 | 3.8 | Mn71 49%, O28 9%, Mn67 8% |
| up | 386 | 0.21 | 1.00 | 4.8 | Mn69 39%, Mn61 20%, O44 6% |
| up | 387 | 0.46 | 1.00 | 7.6 | Sn91 25%, Mn75 23%, O32 6% |
| up | 388 | 2.75 | 0.00 | 59.4 | Sn81 5%, Sn83 4%, Sn84 3% |
| down | 387 | 0.11 | 1.00 | 8.6 | Mn78 31%, Mn76 8%, O20 6% |
| down | 388 | 2.66 | 0.00 | 56.7 | Sn81 6%, Sn83 3%, Sn88 3% |

VASP's potentials at the atoms were these, in eV.

```
       1 -73.0982       2 -73.4754       3 -72.8403       4 -72.3843       5 -73.3389
       6 -72.7835       7 -73.2096       8 -73.0587       9 -72.7431      10 -72.9600
      11 -74.0498      12 -73.9702      13 -73.7983      14 -73.6585      15 -72.7486
      16 -74.1474      17 -74.0566      18 -72.4318      19 -72.8701      20 -72.7489
      21 -73.3015      22 -72.3963      23 -72.5937      24 -73.0787      25 -73.1020
      26 -72.9322      27 -72.6051      28 -72.8179      29 -74.0172      30 -73.9668
      31 -73.8101      32 -73.4476      33 -72.5266      34 -74.1038      35 -74.2696
      36 -72.8178      37 -72.9180      38 -72.6974      39 -73.1453      40 -73.4947
      41 -72.9575      42 -72.9127      43 -73.1698      44 -72.9348      45 -72.4916
      46 -73.1091      47 -74.0422      48 -74.3594      49 -73.7168      50 -73.8917
      51 -72.5740      52 -74.1240      53 -74.1018      54 -72.8508      55 -92.0402
      56 -92.1074      57 -91.8875      58 -92.1609      59 -92.3051      60 -92.0555
      61 -73.0172      62 -72.9951      63 -72.9896      64 -72.8876      65 -73.0158
      66 -72.7709      67 -73.0420      68 -72.8896      69 -72.7056      70 -73.2385
      71 -72.7456      72 -73.2437      73 -73.2398      74 -72.9865      75 -73.1811
      76 -72.9107      77 -73.0882      78 -72.7387      79-106.3641      80-106.0784
      81-106.5640      82-106.3984      83-106.6157      84-106.2855      85-106.0928
      86-106.3005      87-106.3721      88-106.4339      89-106.1063      90-106.4923
      91-106.2637
```

The point-charge model gives +0.692 eV for the images. Beyond 5.10 Å the 44 far atoms' potentials differ from the model's by −0.249 V, with a scatter of 0.068 V. So E_corr = 0.692 − (+2)(−0.249) = +1.191 eV.

E_defect − E_perfect = −1098.2290 − (−1063.4075) = −34.822 eV.

With the second sampling of k the same atoms gave this.

```
   1 F= -.10981977E+04 E0= -.10981977E+04  d E =-.503475E-22  mag=     0.0000
```

There the difference is −1098.1977 − (−1063.3734) = −34.824 eV. The error bar is √(0.003² + 0.135² + 0.003²), which is rounded to 0.14 eV.

Against the pure elements, with E_F = 0, E_f = −34.822 + (1.191) − (−24.338) + (+2)(4.984) = 0.68 ± 0.14 eV. It becomes 0.68 − (−1.40) = 2.07 eV when fixed by the rival phases. The first start shown for this charge has a formation energy lower by 0.082 eV, and that one counts.

##### Its transition levels

Its lowest states cross where E_F = (0.59 − (0.37))/1 = 0.22 eV, from +3 to +2.

#### The Sn-on-Mn antisite, on site Mn2

##### Charge +1

VASP printed this energy after each step of the relaxation, in eV, and then these last iterations.

```
   1 F= -.10760958E+04 E0= -.10760958E+04  d E =-.106881E-21  mag=     3.9999
   1 F= -.10769649E+04 E0= -.10769649E+04  d E =-.107696E+04  mag=     4.0015
   2 F= -.10772159E+04 E0= -.10772159E+04  d E =-.107722E+04  mag=     4.0009
   3 F= -.10772722E+04 E0= -.10772722E+04  d E =-.107727E+04  mag=     4.0003
   4 F= -.10772987E+04 E0= -.10772987E+04  d E =-.107730E+04  mag=     3.9988
   5 F= -.10773062E+04 E0= -.10773062E+04  d E =-.107731E+04  mag=     4.0001
   6 F= -.10773103E+04 E0= -.10773103E+04  d E =-.107731E+04  mag=     4.0005
   7 F= -.10773110E+04 E0= -.10773110E+04  d E =-.107731E+04  mag=     3.9994
   8 F= -.10773124E+04 E0= -.10773124E+04  d E =-.107731E+04  mag=     3.9998
   9 F= -.10773126E+04 E0= -.10773126E+04  d E =-.107731E+04  mag=     3.9996
  10 F= -.10773133E+04 E0= -.10773133E+04  d E =-.107731E+04  mag=     3.9999
   1 F= -.10773136E+04 E0= -.10773136E+04  d E =-.526440E-12  mag=     4.0000

       N       E                     dE             d eps       ncg     rms          rms(c)
...
DAV:   4    -0.107730975381E+04    0.43753E-01   -0.13466E-01  2056   0.144E+00    0.491E-01
DAV:   5    -0.107731463484E+04   -0.48810E-02   -0.60060E-02  1704   0.571E-01    0.436E-01
DAV:   6    -0.107731431147E+04    0.32337E-03   -0.41682E-03  2104   0.154E-01    0.353E-01
DAV:   7    -0.107731379564E+04    0.51582E-03   -0.19900E-03  1632   0.123E-01    0.233E-01
DAV:   8    -0.107731369563E+04    0.10001E-03   -0.18486E-03  1624   0.117E-01    0.119E-01
DAV:   9    -0.107731358686E+04    0.10877E-03   -0.45324E-04   992   0.795E-02
   1 F= -.10773136E+04 E0= -.10773136E+04  d E =-.526440E-12  mag=     4.0000

  free  energy   TOTEN  =     -1077.31358686 eV
  energy  without entropy=    -1077.31358686  energy(sigma->0) =    -1077.31358686
```

It has 1 hole more than the nominal charges would give. It started from the perfect crystal's positions, with the bonds round one or two ions bent to hold the extra charge, slightly shaken. In 12 steps F fell by 1.22 eV, E0 ended at −1077.3136 eV, and the largest force ended at 0.037 eV/Å. The cell's moment is 4.00 μB, against 0.00 without the defect. The relaxation and the second sampling of k took 34 min of wall time on 16 CPU cores.

Its atoms are O 1 to 54, S 55 to 60, Mn 61 to 77 and Sn 78 to 90. These are the relaxed atoms nearest to the defect, and any others that moved far, with the moments that VASP found in their spheres.

| Atom | From the defect (Å) | Offset x, y, z (Å) | Moved (Å) | Moment (μB) |
|---|---|---|---|---|
| Sn86 (the defect's) | 0.00 | 0.00 0.00 0.00 | 0.05 | −0.39 |
| O15 | 2.19 | −0.55 0.94 −1.90 | 0.09 | −0.06 |
| O43 | 2.19 | 1.50 1.58 −0.23 | 0.04 | −0.02 |
| O21 | 2.20 | 1.62 −0.94 1.15 | 0.03 | −0.06 |
| O8 | 2.28 | 1.38 −0.93 −1.56 | 0.12 | 0.00 |
| O49 | 2.29 | −1.28 1.52 1.14 | 0.23 | −0.07 |
| O16 | 2.31 | −0.87 −2.11 −0.38 | 0.16 | −0.07 |
| O47 | 3.12 | −1.56 −1.88 1.93 | 0.08 | −0.02 |
| Mn74 | 3.18 | 3.14 −0.01 −0.45 | 0.13 | 4.60 |
| Sn90 | 3.23 | 0.65 2.61 −1.80 | 0.05 | 0.01 |
| S55 | 3.39 | −3.20 0.01 −1.13 | 0.01 | 0.01 |
| Sn81 | 3.40 | 0.63 −2.82 −1.79 | 0.05 | 0.00 |
| O28 | 3.41 | 1.29 1.62 2.70 | 0.05 | 0.00 |
| S56 | 3.41 | −1.84 −2.78 0.69 | 0.12 | −0.01 |

VASP's levels round the last filled one were these, in eV.

```
 spin component 1
 k-point     1 :       0.2300    0.2700   -0.1670
  band No.  band energies     occupation
    378       4.8920      1.00000
    379       4.9623      1.00000
    380       5.0056      1.00000
    381       5.0140      1.00000
    382       5.0761      1.00000
    383       5.1116      1.00000
    384       6.6568      0.00000
    385       7.9134      0.00000
    386       8.6811      0.00000
    387       8.7685      0.00000
    388       8.8104      0.00000
    389       9.0985      0.00000
 spin component 2
 k-point     1 :       0.2300    0.2700   -0.1670
  band No.  band energies     occupation
    374       4.9617      1.00000
    375       5.0246      1.00000
    376       5.0361      1.00000
    377       5.0811      1.00000
    378       5.1390      1.00000
    379       5.8284      1.00000
    380       7.8305      0.00000
    381       8.6577      0.00000
    382       8.7522      0.00000
    383       8.7969      0.00000
    384       9.0253      0.00000
    385       9.0878      0.00000
```

The mean potential at the atoms differs from the perfect cell's so that −0.109 eV is added to each, and the perfect cell's highest filled level, 4.956 eV, is taken away. The shares are from VASP's projections on the atoms.

| Spin | Band | Level (eV) | Filling | Atoms spanned | Largest shares |
|---|---|---|---|---|---|
| up | 383 | 0.05 | 1.00 | 6.6 | Mn73 34%, Mn63 15%, O40 7% |
| up | 384 | 1.59 | 0.00 | 4.8 | Sn86 43%, O15 7%, O21 7% |
| down | 379 | 0.76 | 1.00 | 5.1 | Sn86 41%, O21 8%, O49 8% |
| down | 380 | 2.76 | 0.00 | 61.7 | Sn80 4%, Sn89 3%, Sn90 3% |

VASP's potentials at the atoms were these, in eV.

```
       1 -73.1753       2 -73.1705       3 -73.1246       4 -72.5867       5 -72.8868
       6 -73.0993       7 -73.3643       8 -73.6439       9 -72.6960      10 -72.9573
      11 -74.2060      12 -74.2644      13 -74.0595      14 -73.9622      15 -73.2791
      16 -74.5358      17 -74.3880      18 -72.6431      19 -73.0266      20 -73.0272
      21 -73.5828      22 -72.6049      23 -72.7829      24 -73.1440      25 -73.2653
      26 -73.0946      27 -72.5409      28 -73.0480      29 -74.2976      30 -74.2800
      31 -73.9141      32 -74.0365      33 -72.6204      34 -74.2952      35 -74.4107
      36 -72.7428      37 -73.1632      38 -72.9443      39 -73.0953      40 -72.5501
      41 -72.8317      42 -73.0244      43 -73.8419      44 -73.1582      45 -72.5599
      46 -73.0353      47 -74.3511      48 -74.2642      49 -74.1507      50 -73.9797
      51 -72.6296      52 -74.4632      53 -74.3535      54 -72.6380      55 -92.3591
      56 -92.4413      57 -92.3668      58 -92.3022      59 -92.3529      60 -92.4145
      61 -73.2832      62 -73.0499      63 -73.1192      64 -73.2067      65 -73.0200
      66 -73.0239      67 -73.1867      68 -73.0891      69 -73.0644      70 -73.1365
      71 -73.0979      72 -73.0564      73 -73.1518      74 -73.4004      75 -73.1537
      76 -73.0834      77 -72.9743      78-106.6647      79-106.3058      80-106.5527
      81-106.6848      82-106.6503      83-106.4179      84-106.2882      85-106.5254
      86-106.8301      87-106.5225      88-106.3003      89-106.3110      90-106.8027
```

The point-charge model gives +0.173 eV for the images. Beyond 5.10 Å the 43 far atoms' potentials differ from the model's by −0.117 V, with a scatter of 0.026 V. So E_corr = 0.173 − (+1)(−0.117) = +0.290 eV.

E_defect − E_perfect = −1077.3136 − (−1063.4075) = −13.906 eV.

With the second sampling of k the same atoms gave this.

```
   1 F= -.10772853E+04 E0= -.10772853E+04  d E =-.536849E-13  mag=     4.0001
```

There the difference is −1077.2853 − (−1063.3734) = −13.912 eV. The error bar is √(0.006² + 0.026² + 0.000²), which is rounded to 0.03 eV.

Against the pure elements, with E_F = 0, E_f = −13.906 + (0.290) + (−13.114) − (−24.338) + (+1)(4.984) = 2.59 ± 0.03 eV. It becomes 2.59 + (−2.61) − (−1.40) = 1.38 eV when fixed by the rival phases.

##### Charge 0, from Mn3

VASP printed this energy after each step of the relaxation, in eV, and then these last iterations.

```
   1 F= -.10714739E+04 E0= -.10714739E+04  d E =-.239202E-15  mag=    -4.9997
   1 F= -.10716039E+04 E0= -.10716039E+04  d E =-.107160E+04  mag=    -5.0000
   2 F= -.10716776E+04 E0= -.10716776E+04  d E =-.107168E+04  mag=    -5.0000
   3 F= -.10716977E+04 E0= -.10716977E+04  d E =-.107170E+04  mag=    -5.0000
   4 F= -.10717064E+04 E0= -.10717064E+04  d E =-.107171E+04  mag=    -5.0000
   5 F= -.10717103E+04 E0= -.10717103E+04  d E =-.107171E+04  mag=    -5.0000
   6 F= -.10717126E+04 E0= -.10717126E+04  d E =-.107171E+04  mag=    -5.0000
   7 F= -.10717136E+04 E0= -.10717136E+04  d E =-.107171E+04  mag=    -5.0000
   8 F= -.10717140E+04 E0= -.10717140E+04  d E =-.107171E+04  mag=    -5.0000
   9 F= -.10717141E+04 E0= -.10717141E+04  d E =-.107171E+04  mag=    -5.0000
  10 F= -.10717150E+04 E0= -.10717150E+04  d E =-.107171E+04  mag=    -5.0000
   1 F= -.10717154E+04 E0= -.10717154E+04  d E =-.121319E-57  mag=    -5.0000

       N       E                     dE             d eps       ncg     rms          rms(c)
...
DAV:   5    -0.107171598939E+04   -0.36046E-02   -0.52175E-02  1856   0.538E-01    0.360E-01
DAV:   6    -0.107171610343E+04   -0.11404E-03   -0.38395E-03  1992   0.149E-01    0.332E-01
DAV:   7    -0.107171548506E+04    0.61837E-03   -0.13881E-03  1376   0.120E-01    0.239E-01
DAV:   8    -0.107171555927E+04   -0.74211E-04   -0.54861E-03  1888   0.223E-01    0.145E-01
DAV:   9    -0.107171531921E+04    0.24006E-03   -0.19368E-03  1840   0.144E-01    0.914E-02
DAV:  10    -0.107171536655E+04   -0.47337E-04   -0.73275E-04  1296   0.650E-02
   1 F= -.10717154E+04 E0= -.10717154E+04  d E =-.121319E-57  mag=    -5.0000

  free  energy   TOTEN  =     -1071.71536655 eV
  energy  without entropy=    -1071.71536655  energy(sigma->0) =    -1071.71536655
```

At this charge every ion could keep its nominal one. It started from PET-OMat's structure, slightly shaken. In 12 steps F fell by 0.24 eV, E0 ended at −1071.7154 eV, and the largest force ended at 0.030 eV/Å. The cell's moment is −5.00 μB, against 0.00 without the defect. The relaxation and the second sampling of k took 34 min of wall time on 16 CPU cores.

Its atoms are O 1 to 54, S 55 to 60, Mn 61 to 77 and Sn 78 to 90. These are the relaxed atoms nearest to the defect, and any others that moved far, with the moments that VASP found in their spheres.

| Atom | From the defect (Å) | Offset x, y, z (Å) | Moved (Å) | Moment (μB) |
|---|---|---|---|---|
| Sn86 (the defect's) | 0.00 | 0.00 0.00 0.00 | 0.23 | −0.01 |
| O46 | 2.12 | 1.84 −0.88 −0.58 | 0.09 | −0.02 |
| O9 | 2.21 | −1.14 −1.80 0.61 | 0.05 | 0.00 |
| O2 | 2.45 | 1.11 −0.77 2.04 | 0.15 | −0.03 |
| O13 | 2.56 | −0.57 −0.82 −2.35 | 0.33 | −0.01 |
| O41 | 2.62 | 1.63 1.83 0.92 | 0.15 | −0.02 |
| O37 | 2.67 | −1.07 1.03 2.22 | 0.36 | 0.03 |
| O47 | 2.85 | −1.18 1.55 −2.09 | 0.93 | −0.03 |
| Mn61 | 3.17 | −2.52 −0.45 1.87 | 0.08 | 4.58 |
| Mn76 | 3.21 | −2.37 2.14 −0.37 | 0.13 | −4.58 |
| Sn80 | 3.28 | 0.16 −2.62 1.97 | 0.04 | 0.00 |
| Mn72 | 3.30 | 2.95 −0.03 1.46 | 0.05 | −4.60 |
| S56 | 3.30 | −1.29 0.35 −3.02 | 0.45 | −0.01 |
| Sn89 | 3.39 | 0.11 2.73 2.02 | 0.08 | 0.00 |
| O16 | 4.21 | −0.30 0.91 −4.10 | 0.48 | −0.01 |

VASP's levels round the last filled one were these, in eV.

```
 spin component 1
 k-point     1 :       0.2300    0.2700   -0.1670
  band No.  band energies     occupation
    374       4.9776      1.00000
    375       5.0192      1.00000
    376       5.0613      1.00000
    377       5.0971      1.00000
    378       5.1533      1.00000
    379       5.2347      1.00000
    380       7.9377      0.00000
    381       8.6464      0.00000
    382       8.7417      0.00000
    383       8.8547      0.00000
    384       9.0916      0.00000
    385       9.1789      0.00000
 spin component 2
 k-point     1 :       0.2300    0.2700   -0.1670
  band No.  band energies     occupation
    379       4.8934      1.00000
    380       4.9632      1.00000
    381       4.9962      1.00000
    382       5.0401      1.00000
    383       5.0685      1.00000
    384       5.4531      1.00000
    385       7.9299      0.00000
    386       8.6981      0.00000
    387       8.7730      0.00000
    388       8.8846      0.00000
    389       9.0791      0.00000
    390       9.1454      0.00000
```

The mean potential at the atoms differs from the perfect cell's so that −0.125 eV is added to each, and the perfect cell's highest filled level, 4.956 eV, is taken away. The shares are from VASP's projections on the atoms.

| Spin | Band | Level (eV) | Filling | Atoms spanned | Largest shares |
|---|---|---|---|---|---|
| up | 379 | 0.15 | 1.00 | 9.4 | Sn86 27%, O37 11%, Mn69 7% |
| up | 380 | 2.86 | 0.00 | 59.2 | Sn79 4%, Sn88 3%, Sn87 3% |
| down | 384 | 0.37 | 1.00 | 7.8 | Sn86 31%, O9 9%, Mn76 8% |
| down | 385 | 2.85 | 0.00 | 60.3 | Sn79 3%, Sn87 3%, Sn78 3% |

E_defect − E_perfect = −1071.7154 − (−1063.4075) = −8.308 eV.

With the second sampling of k the same atoms gave this.

```
   1 F= -.10716854E+04 E0= -.10716854E+04  d E =-.428759E-12  mag=    -4.9998
```

There the difference is −1071.6854 − (−1063.3734) = −8.312 eV. The error bar is √(0.004² + 0.001²), which is rounded to 0.01 eV.

Against the pure elements, with E_F = 0, E_f = −8.308 + (−13.114) − (−24.338) = 2.92 ± 0.01 eV. It becomes 2.92 + (−2.61) − (−1.40) = 1.70 eV when fixed by the rival phases.

##### Charge 0, another start

VASP printed this energy after each step of the relaxation, in eV, and then these last iterations.

```
   1 F= -.10685843E+04 E0= -.10685843E+04  d E =-.606580E-18  mag=     4.9999
   1 F= -.10702215E+04 E0= -.10702215E+04  d E =-.107022E+04  mag=     5.0003
   2 F= -.10710432E+04 E0= -.10710432E+04  d E =-.107104E+04  mag=     5.0001
   3 F= -.10712582E+04 E0= -.10712582E+04  d E =-.107126E+04  mag=     4.9997
   4 F= -.10713180E+04 E0= -.10713180E+04  d E =-.107132E+04  mag=     5.0004
   5 F= -.10713505E+04 E0= -.10713505E+04  d E =-.107135E+04  mag=     5.0000
   6 F= -.10713616E+04 E0= -.10713616E+04  d E =-.107136E+04  mag=     5.0005
   7 F= -.10713682E+04 E0= -.10713682E+04  d E =-.107137E+04  mag=     5.0000
   8 F= -.10713713E+04 E0= -.10713713E+04  d E =-.107137E+04  mag=     5.0000
   9 F= -.10713739E+04 E0= -.10713739E+04  d E =-.107137E+04  mag=     5.0003
  10 F= -.10713745E+04 E0= -.10713745E+04  d E =-.107137E+04  mag=     4.9999
  11 F= -.10713753E+04 E0= -.10713753E+04  d E =-.107138E+04  mag=     5.0000
  12 F= -.10713761E+04 E0= -.10713761E+04  d E =-.107138E+04  mag=     5.0001
  13 F= -.10713764E+04 E0= -.10713764E+04  d E =-.107138E+04  mag=     5.0000
  14 F= -.10713764E+04 E0= -.10713764E+04  d E =-.107138E+04  mag=     4.9999
   1 F= -.10713771E+04 E0= -.10713771E+04  d E =-.285813E-53  mag=     5.0000

       N       E                     dE             d eps       ncg     rms          rms(c)
DAV:   1    -0.107139296084E+04   -0.10714E+04   -0.11634E+00  1992   0.445E+00    0.120E+00
DAV:   2    -0.107139673592E+04   -0.37751E-02   -0.15448E-01  1736   0.108E+00    0.922E-01
DAV:   3    -0.107138605633E+04    0.10680E-01   -0.83616E-03  1600   0.390E-01    0.649E-01
DAV:   4    -0.107137576491E+04    0.10291E-01   -0.34318E-02  2056   0.809E-01    0.233E-01
DAV:   5    -0.107137719034E+04   -0.14254E-02   -0.16710E-02  1736   0.285E-01    0.261E-01
DAV:   6    -0.107137709880E+04    0.91535E-04   -0.94193E-04  1464   0.778E-02
   1 F= -.10713771E+04 E0= -.10713771E+04  d E =-.285813E-53  mag=     5.0000

  free  energy   TOTEN  =     -1071.37709880 eV
  energy  without entropy=    -1071.37709880  energy(sigma->0) =    -1071.37709880
```

At this charge every ion could keep its nominal one. It started from PET-MAD's structure, slightly shaken. In 16 steps F fell by 2.79 eV, E0 ended at −1071.3771 eV, and the largest force ended at 0.052 eV/Å. The cell's moment is 5.00 μB, against 0.00 without the defect. The relaxation and the second sampling of k took 37 min of wall time on 16 CPU cores.

Its atoms are O 1 to 54, S 55 to 60, Mn 61 to 77 and Sn 78 to 90. These are the relaxed atoms nearest to the defect, and any others that moved far, with the moments that VASP found in their spheres.

| Atom | From the defect (Å) | Offset x, y, z (Å) | Moved (Å) | Moment (μB) |
|---|---|---|---|---|
| Sn86 (the defect's) | 0.00 | 0.00 0.00 0.00 | 0.37 | 0.00 |
| O43 | 2.35 | 1.74 1.50 −0.48 | 0.02 | 0.02 |
| O15 | 2.37 | −0.39 0.88 −2.16 | 0.08 | 0.01 |
| O21 | 2.40 | 1.92 −1.10 0.93 | 0.13 | 0.02 |
| O16 | 2.48 | −0.71 −2.31 −0.56 | 0.24 | 0.00 |
| O49 | 2.53 | −1.82 1.64 0.65 | 0.97 | 0.00 |
| O8 | 2.60 | 1.57 −1.05 −1.79 | 0.13 | 0.02 |
| O47 | 3.08 | −1.40 −2.11 1.76 | 0.18 | −0.01 |
| O28 | 3.20 | 1.47 1.48 2.43 | 0.10 | 0.01 |
| Mn74 | 3.30 | 3.23 −0.17 −0.67 | 0.04 | 4.60 |
| Sn90 | 3.31 | 0.84 2.50 −2.01 | 0.06 | 0.01 |
| S55 | 3.34 | −3.04 −0.14 −1.37 | 0.04 | 0.01 |
| O52 | 3.40 | −0.47 3.33 −0.50 | 0.17 | −0.01 |
| S56 | 3.45 | −1.67 −2.98 0.49 | 0.19 | 0.00 |
| S60 | 3.58 | −1.74 3.09 0.43 | 0.58 | 0.00 |

VASP's levels round the last filled one were these, in eV.

```
 spin component 1
 k-point     1 :       0.2300    0.2700   -0.1670
  band No.  band energies     occupation
    379       4.9708      1.00000
    380       5.0151      1.00000
    381       5.0293      1.00000
    382       5.0489      1.00000
    383       5.0764      1.00000
    384       5.2903      1.00000
    385       7.8328      0.00000
    386       8.6330      0.00000
    387       8.7316      0.00000
    388       8.7718      0.00000
    389       9.0751      0.00000
    390       9.1615      0.00000
 spin component 2
 k-point     1 :       0.2300    0.2700   -0.1670
  band No.  band energies     occupation
    374       4.9383      1.00000
    375       4.9940      1.00000
    376       5.0502      1.00000
    377       5.0885      1.00000
    378       5.1050      1.00000
    379       5.2538      1.00000
    380       7.8109      0.00000
    381       8.6576      0.00000
    382       8.7250      0.00000
    383       8.8125      0.00000
    384       9.0143      0.00000
    385       9.1131      0.00000
```

The mean potential at the atoms differs from the perfect cell's so that −0.127 eV is added to each, and the perfect cell's highest filled level, 4.956 eV, is taken away. The shares are from VASP's projections on the atoms.

| Spin | Band | Level (eV) | Filling | Atoms spanned | Largest shares |
|---|---|---|---|---|---|
| up | 384 | 0.21 | 1.00 | 10.7 | Sn86 24%, Mn61 13%, O15 8% |
| up | 385 | 2.75 | 0.00 | 61.9 | Sn83 3%, Sn79 3%, Sn80 3% |
| down | 379 | 0.17 | 1.00 | 11.1 | Sn86 26%, O49 7%, O21 6% |
| down | 380 | 2.73 | 0.00 | 61.5 | Sn80 3%, Sn89 3%, Sn84 3% |

E_defect − E_perfect = −1071.3771 − (−1063.4075) = −7.970 eV.

With the second sampling of k the same atoms gave this.

```
   1 F= -.10713430E+04 E0= -.10713430E+04  d E =-.106692E-12  mag=     5.0000
```

There the difference is −1071.3430 − (−1063.3734) = −7.970 eV. The error bar is √(0.000² + 0.001²), which is rounded to 0.01 eV.

Against the pure elements, with E_F = 0, E_f = −7.970 + (−13.114) − (−24.338) = 3.25 ± 0.01 eV. It becomes 3.25 + (−2.61) − (−1.40) = 2.04 eV when fixed by the rival phases. The first start shown for this charge has a formation energy lower by 0.338 eV, and that one counts.

##### Charge −2, started with one Sn reduced by two

VASP printed this energy after each step of the relaxation, in eV, and then these last iterations.

```
   1 F= -.10528773E+04 E0= -.10528773E+04  d E =-.176559E-05  mag=    -4.9999
   1 F= -.10551542E+04 E0= -.10551542E+04  d E =-.105515E+04  mag=    -4.9986
   2 F= -.10556611E+04 E0= -.10556611E+04  d E =-.105566E+04  mag=    -5.0017
   3 F= -.10558548E+04 E0= -.10558548E+04  d E =-.105585E+04  mag=    -5.0007
   4 F= -.10558886E+04 E0= -.10558886E+04  d E =-.105589E+04  mag=    -4.9999
   5 F= -.10559151E+04 E0= -.10559151E+04  d E =-.105592E+04  mag=    -4.9997
   6 F= -.10559211E+04 E0= -.10559211E+04  d E =-.105592E+04  mag=    -5.0005
   7 F= -.10559307E+04 E0= -.10559307E+04  d E =-.105593E+04  mag=    -5.0000
   8 F= -.10559315E+04 E0= -.10559315E+04  d E =-.105593E+04  mag=    -4.9994
   9 F= -.10559331E+04 E0= -.10559331E+04  d E =-.105593E+04  mag=    -5.0000
  10 F= -.10559332E+04 E0= -.10559332E+04  d E =-.105593E+04  mag=    -5.0000
  11 F= -.10559337E+04 E0= -.10559337E+04  d E =-.105593E+04  mag=    -5.0001
   1 F= -.10559342E+04 E0= -.10559342E+04  d E =-.235238E-21  mag=    -5.0000

       N       E                     dE             d eps       ncg     rms          rms(c)
DAV:   1    -0.105597996014E+04   -0.10560E+04   -0.29382E+00  1992   0.651E+00    0.216E+00
DAV:   2    -0.105598245296E+04   -0.24928E-02   -0.33626E-01  1736   0.165E+00    0.166E+00
DAV:   3    -0.105594639673E+04    0.36056E-01   -0.33124E-02  1808   0.842E-01    0.958E-01
DAV:   4    -0.105593132382E+04    0.15073E-01   -0.81030E-02  2096   0.104E+00    0.314E-01
DAV:   5    -0.105593410677E+04   -0.27829E-02   -0.29800E-02  1680   0.414E-01    0.377E-01
DAV:   6    -0.105593420585E+04   -0.99083E-04   -0.15915E-03  1704   0.857E-02
   1 F= -.10559342E+04 E0= -.10559342E+04  d E =-.235238E-21  mag=    -5.0000

  free  energy   TOTEN  =     -1055.93420585 eV
  energy  without entropy=    -1055.93420585  energy(sigma->0) =    -1055.93420585
```

It started from the atoms of charge 0, with that cation's neighbours pushed out. In 13 steps F fell by 3.06 eV, E0 ended at −1055.9342 eV, and the largest force ended at 0.065 eV/Å. The cell's moment is −5.00 μB, against 0.00 without the defect. The relaxation and the second sampling of k took 39 min of wall time on 16 CPU cores.

Its atoms are O 1 to 54, S 55 to 60, Mn 61 to 77 and Sn 78 to 90. These are the relaxed atoms nearest to the defect, and any others that moved far, with the moments that VASP found in their spheres.

| Atom | From the defect (Å) | Offset x, y, z (Å) | Moved (Å) | Moment (μB) |
|---|---|---|---|---|
| Sn86 (the defect's) | 0.00 | 0.00 0.00 0.00 | 0.24 | −0.02 |
| O46 | 2.12 | 1.84 −0.88 −0.57 | 0.10 | −0.02 |
| O9 | 2.22 | −1.13 −1.81 0.61 | 0.06 | 0.00 |
| O2 | 2.46 | 1.13 −0.78 2.04 | 0.16 | −0.03 |
| O13 | 2.57 | −0.56 −0.81 −2.37 | 0.36 | −0.01 |
| O41 | 2.61 | 1.65 1.79 0.93 | 0.16 | −0.02 |
| O37 | 2.69 | −1.06 1.02 2.25 | 0.39 | 0.03 |
| O47 | 2.87 | −1.15 1.57 −2.11 | 0.96 | −0.03 |
| Mn61 | 3.14 | −2.48 −0.47 1.87 | 0.06 | 4.57 |
| Mn76 | 3.17 | −2.34 2.11 −0.36 | 0.14 | −4.56 |
| Sn80 | 3.28 | 0.18 −2.63 1.97 | 0.04 | 0.00 |
| Mn72 | 3.31 | 2.97 −0.03 1.45 | 0.04 | −4.59 |
| S56 | 3.32 | −1.29 0.36 −3.03 | 0.47 | −0.01 |
| Sn89 | 3.38 | 0.13 2.71 2.02 | 0.08 | 0.00 |
| O16 | 4.24 | −0.31 0.90 −4.13 | 0.52 | −0.01 |

VASP's levels round the last filled one were these, in eV.

```
 spin component 1
 k-point     1 :       0.2300    0.2700   -0.1670
  band No.  band energies     occupation
    375       5.0472      1.00000
    376       5.0992      1.00000
    377       5.1200      1.00000
    378       5.1521      1.00000
    379       5.2145      1.00000
    380       7.8521      1.00000
    381       8.5679      0.00000
    382       8.6660      0.00000
    383       8.7649      0.00000
    384       9.0185      0.00000
    385       9.1021      0.00000
    386       9.2314      0.00000
 spin component 2
 k-point     1 :       0.2300    0.2700   -0.1670
  band No.  band energies     occupation
    380       5.0176      1.00000
    381       5.0513      1.00000
    382       5.1029      1.00000
    383       5.1181      1.00000
    384       5.4277      1.00000
    385       7.8507      1.00000
    386       8.6271      0.00000
    387       8.7069      0.00000
    388       8.7989      0.00000
    389       9.0027      0.00000
    390       9.0651      0.00000
    391       9.2204      0.00000
```

The mean potential at the atoms differs from the perfect cell's so that −0.158 eV is added to each, and the perfect cell's highest filled level, 4.956 eV, is taken away. The shares are from VASP's projections on the atoms.

| Spin | Band | Level (eV) | Filling | Atoms spanned | Largest shares |
|---|---|---|---|---|---|
| up | 380 | 2.74 | 1.00 | 58 | Sn79 4%, Sn87 4%, Sn88 4% |
| up | 381 | 3.45 | 0.00 | 41.5 | Sn88 7%, Sn82 6%, Sn86 5% |
| down | 384 | 0.31 | 1.00 | 9 | Sn86 27%, Mn76 10%, O9 9% |
| down | 385 | 2.74 | 1.00 | 59.3 | Sn87 4%, Sn79 4%, Sn84 3% |
| down | 386 | 3.51 | 0.00 | 40.6 | Sn82 9%, Sn88 5%, Sn86 5% |

The orbital that holds the electron, or part of it, spans 58 atoms and lies near the conduction band's edge, so the electron has gone to the band. From this start the defect doesn't localise that carrier, so this isn't counted as a charge state of its own. The carrier is taken as free, which leaves out any weaker binding.

##### Its transition levels

Its lowest states cross where E_F = (2.92 − (2.59))/1 = 0.32 eV, from +1 to 0. This leaves out charge −1, for which no run reached a usable energy, and which could add a level or replace one.

#### The S vacancy, on site S1

##### Charge +2

VASP printed this energy after each step of the relaxation, in eV, and then these last iterations.

```
   1 F= -.10567114E+04 E0= -.10567047E+04  d E =-.132478E-01  mag=    -2.8091
   1 F= -.10584086E+04 E0= -.10584021E+04  d E =-.105841E+04  mag=    -2.4688
   2 F= -.10589079E+04 E0= -.10589021E+04  d E =-.105891E+04  mag=    -2.4214
   3 F= -.10595895E+04 E0= -.10595846E+04  d E =-.105959E+04  mag=    -2.3344
   4 F= -.10598930E+04 E0= -.10598885E+04  d E =-.105989E+04  mag=    -2.3270
   5 F= -.10600674E+04 E0= -.10600634E+04  d E =-.106007E+04  mag=    -2.1367
   6 F= -.10601921E+04 E0= -.10601882E+04  d E =-.106019E+04  mag=    -2.1829
   7 F= -.10602530E+04 E0= -.10602493E+04  d E =-.106025E+04  mag=    -2.1366
   8 F= -.10603131E+04 E0= -.10603104E+04  d E =-.106031E+04  mag=    -2.0395
   9 F= -.10603542E+04 E0= -.10603537E+04  d E =-.106035E+04  mag=    -2.0004
  10 F= -.10603896E+04 E0= -.10603892E+04  d E =-.106039E+04  mag=    -2.0006
  11 F= -.10604171E+04 E0= -.10604170E+04  d E =-.106042E+04  mag=    -1.9996
  12 F= -.10604379E+04 E0= -.10604379E+04  d E =-.106044E+04  mag=    -2.0002
  13 F= -.10604793E+04 E0= -.10604793E+04  d E =-.106048E+04  mag=    -1.9996
  14 F= -.10600805E+04 E0= -.10600805E+04  d E =-.106008E+04  mag=    -2.0001
  15 F= -.10605035E+04 E0= -.10605035E+04  d E =-.106050E+04  mag=    -1.9991
  16 F= -.10605213E+04 E0= -.10605213E+04  d E =-.106052E+04  mag=    -2.0000
  17 F= -.10605262E+04 E0= -.10605262E+04  d E =-.106053E+04  mag=    -1.9994
  18 F= -.10605293E+04 E0= -.10605293E+04  d E =-.106053E+04  mag=    -1.9997
  19 F= -.10605302E+04 E0= -.10605302E+04  d E =-.106053E+04  mag=    -1.9998
   1 F= -.10605317E+04 E0= -.10605317E+04  d E =-.714824E-53  mag=    -2.0000

       N       E                     dE             d eps       ncg     rms          rms(c)
...
DAV:   4    -0.106053220008E+04    0.43994E-01   -0.80085E-02  2232   0.147E+00    0.585E-01
DAV:   5    -0.106053277453E+04   -0.57445E-03   -0.70847E-02  1912   0.681E-01    0.477E-01
DAV:   6    -0.106053295945E+04   -0.18492E-03   -0.76497E-03  1672   0.226E-01    0.428E-01
DAV:   7    -0.106053198900E+04    0.97045E-03   -0.28458E-03  1864   0.164E-01    0.297E-01
DAV:   8    -0.106053175345E+04    0.23554E-03   -0.44830E-03  1784   0.183E-01    0.173E-01
DAV:   9    -0.106053168764E+04    0.65811E-04   -0.55099E-04  1072   0.764E-02
   1 F= -.10605317E+04 E0= -.10605317E+04  d E =-.714824E-53  mag=    -2.0000

  free  energy   TOTEN  =     -1060.53168764 eV
  energy  without entropy=    -1060.53168764  energy(sigma->0) =    -1060.53168764
```

At this charge every ion could keep its nominal one. It started from the perfect crystal's positions, slightly shaken. In 21 steps F fell by 3.82 eV, E0 ended at −1060.5317 eV, and the largest force ended at 0.062 eV/Å. The cell's moment is −2.00 μB, against 0.00 without the defect. The relaxation and the second sampling of k took 45 min of wall time on 16 CPU cores.

Its atoms are O 1 to 54, S 55 to 59, Mn 60 to 77 and Sn 78 to 89. These are the relaxed atoms nearest to the defect, and any others that moved far, with the moments that VASP found in their spheres.

| Atom | From the defect (Å) | Offset x, y, z (Å) | Moved (Å) | Moment (μB) |
|---|---|---|---|---|
| O35 | 1.91 | −1.09 0.99 1.21 | 0.36 | −0.05 |
| O48 | 2.14 | −0.23 0.84 −1.96 | 0.70 | −0.02 |
| O50 | 2.31 | −0.73 −2.15 −0.40 | 0.85 | −0.70 |
| O51 | 2.78 | 2.43 1.02 −0.89 | 0.24 | −0.04 |
| O52 | 3.20 | 2.36 −2.03 0.77 | 0.09 | −0.01 |
| Mn72 | 3.22 | 1.14 2.01 −2.24 | 0.18 | 3.80 |
| Mn74 | 3.26 | −1.80 2.59 0.82 | 0.15 | 3.84 |
| Mn67 | 3.31 | 3.11 −0.04 1.14 | 0.15 | −4.61 |
| Mn77 | 3.32 | −1.32 −0.11 −3.05 | 0.30 | −3.75 |
| O54 | 3.33 | −1.19 −1.73 2.58 | 0.07 | 0.00 |
| Sn82 | 3.35 | −2.34 −0.02 2.40 | 0.11 | 0.01 |
| O31 | 3.36 | 2.05 1.40 2.26 | 0.09 | −0.01 |
| Mn62 | 3.39 | −1.86 −2.72 0.79 | 0.12 | 3.71 |
| O7 | 3.51 | −3.21 −1.10 0.89 | 0.10 | −0.01 |
| O15 | 5.38 | 2.77 −4.57 −0.60 | 0.31 | 0.06 |
| Mn73 | 5.46 | −4.64 2.65 1.09 | 0.16 | −3.90 |

VASP's levels round the last filled one were these, in eV.

```
 spin component 1
 k-point     1 :       0.2300    0.2700   -0.1670
  band No.  band energies     occupation
    371       4.3807      1.00000
    372       4.4423      1.00000
    373       4.4740      1.00000
    374       4.5233      1.00000
    375       4.6236      1.00000
    376       4.6493      1.00000
    377       5.4136      0.00000
    378       5.9726      0.00000
    379       6.1038      0.00000
    380       6.1746      0.00000
    381       7.3191      0.00000
    382       7.7702      0.00000
 spin component 2
 k-point     1 :       0.2300    0.2700   -0.1670
  band No.  band energies     occupation
    373       4.3966      1.00000
    374       4.4431      1.00000
    375       4.5007      1.00000
    376       4.5392      1.00000
    377       4.6635      1.00000
    378       4.6850      1.00000
    379       5.3981      0.00000
    380       6.0653      0.00000
    381       7.3109      0.00000
    382       7.8509      0.00000
    383       7.9248      0.00000
    384       8.0470      0.00000
```

The mean potential at the atoms differs from the perfect cell's so that +0.394 eV is added to each, and the perfect cell's highest filled level, 4.956 eV, is taken away. The shares are from VASP's projections on the atoms.

| Spin | Band | Level (eV) | Filling | Atoms spanned | Largest shares |
|---|---|---|---|---|---|
| up | 376 | 0.09 | 1.00 | 6.1 | Mn68 34%, Mn60 17%, O18 8% |
| up | 377 | 0.85 | 0.00 | 1.8 | O50 72%, Mn62 17% |
| up | 378 | 1.41 | 0.00 | 4.7 | Mn62 39%, Mn72 20%, O50 12% |
| up | 379 | 1.54 | 0.00 | 2.7 | Mn74 58%, O35 17%, O36 7% |
| up | 380 | 1.61 | 0.00 | 5 | Mn72 39%, Mn62 19%, O50 6% |
| down | 377 | 0.10 | 1.00 | 8.6 | Mn75 26%, Mn71 18%, Mn65 6% |
| down | 378 | 0.12 | 1.00 | 7.5 | Mn71 30%, Mn75 18%, O24 6% |
| down | 379 | 0.84 | 0.00 | 2.8 | Mn73 58%, O15 11%, O21 7% |
| down | 380 | 1.50 | 0.00 | 2.5 | Mn77 61%, O48 10%, Mn72 7% |

But the nominal charges don't describe this state. The lowest empty orbital is led by Mn73, where an electron's potential energy has changed by −2.2 eV, so that ion has been oxidised.

VASP's potentials at the atoms were these, in eV.

```
       1 -73.6107       2 -73.6087       3 -73.5334       4 -73.1702       5 -73.4145
       6 -73.5326       7 -73.9012       8 -73.9677       9 -73.0173      10 -73.9426
      11 -74.5459      12 -74.8169      13 -74.4577      14 -74.4192      15 -73.6877
      16 -74.8511      17 -74.7389      18 -73.0712      19 -73.5250      20 -73.3367
      21 -73.6962      22 -72.9591      23 -73.2980      24 -73.4678      25 -73.8335
      26 -73.6396      27 -73.0918      28 -73.4440      29 -74.5865      30 -74.6358
      31 -74.3008      32 -74.2904      33 -73.1643      34 -74.6484      35 -72.7507
      36 -73.3512      37 -73.6003      38 -73.3649      39 -73.9809      40 -73.3476
      41 -73.1606      42 -73.8209      43 -74.2592      44 -73.6865      45 -72.9016
      46 -73.3844      47 -74.6906      48 -72.8056      49 -74.3252      50 -74.0592
      51 -73.2439      52 -74.7566      53 -74.9425      54 -73.2476      55 -92.8222
      56 -92.7928      57 -92.7036      58 -92.5845      59 -92.6543      60 -73.8711
      61 -73.5524      62 -75.7584      63 -73.6785      64 -73.4965      65 -73.4233
      66 -73.6902      67 -73.7112      68 -73.4774      69 -73.7279      70 -73.3434
      71 -73.5381      72 -75.4064      73 -75.8344      74 -75.2283      75 -73.5602
      76 -73.5349      77 -75.1503      78-107.0826      79-106.8568      80-106.9427
      81-107.0611      82-106.7240      83-106.7755      84-106.8909      85-106.9379
      86-107.1593      87-106.8962      88-106.7615      89-107.2199
```

Mn73, 5.5 Å away, lies 2.2 V from the far atoms' median, and its moment has gone from −4.60 to −3.90 μB, so it holds a carrier. So the alignment leaves out O15, O16, O43, O49 and Mn73. Mn62, 3.4 Å away, lies 1.9 V from the far atoms' median, and its moment has gone from 4.60 to 3.71 μB, so it holds a carrier. So the alignment leaves out O39.

The point-charge model gives +0.692 eV for the images. Beyond 5.10 Å the 39 remaining far atoms' potentials differ from the model's by +0.434 V, with a scatter of 0.090 V. So E_corr = 0.692 − (+2)(0.434) = −0.175 eV.

E_defect − E_perfect = −1060.5317 − (−1063.4075) = 2.876 eV.

With the second sampling of k the same atoms gave this.

```
   1 F= -.10605043E+04 E0= -.10605043E+04  d E =-.923753E-19  mag=    -2.0001
```

There the difference is −1060.5043 − (−1063.3734) = 2.869 eV. The error bar is √(0.007² + 0.181² + 0.004²), which is rounded to 0.18 eV.

Against the pure elements, with E_F = 0, E_f = 2.876 + (−0.175) + (−7.878) + (+2)(4.984) = 4.79 ± 0.18 eV. It becomes 4.79 + (−0.19) = 4.60 eV when fixed by the rival phases.

##### Charge +1

VASP printed this energy after each step of the relaxation, in eV, and then these last iterations.

```
   1 F= -.10516205E+04 E0= -.10516156E+04  d E =-.975227E-02  mag=    -1.2215
   1 F= -.10535738E+04 E0= -.10535738E+04  d E =-.105357E+04  mag=    -3.0034
   2 F= -.10539449E+04 E0= -.10539449E+04  d E =-.105394E+04  mag=    -3.0038
   3 F= -.10547430E+04 E0= -.10547430E+04  d E =-.105474E+04  mag=    -3.0005
   4 F= -.10551666E+04 E0= -.10551666E+04  d E =-.105517E+04  mag=    -3.0001
   5 F= -.10553660E+04 E0= -.10553660E+04  d E =-.105537E+04  mag=    -3.0000
   6 F= -.10554985E+04 E0= -.10554985E+04  d E =-.105550E+04  mag=    -3.0001
   7 F= -.10555469E+04 E0= -.10555469E+04  d E =-.105555E+04  mag=    -3.0002
   8 F= -.10555829E+04 E0= -.10555829E+04  d E =-.105558E+04  mag=    -3.0009
   9 F= -.10555934E+04 E0= -.10555934E+04  d E =-.105559E+04  mag=    -3.0009
  10 F= -.10556051E+04 E0= -.10556051E+04  d E =-.105561E+04  mag=    -3.0009
  11 F= -.10556217E+04 E0= -.10556217E+04  d E =-.105562E+04  mag=    -2.9995
  12 F= -.10556325E+04 E0= -.10556325E+04  d E =-.105563E+04  mag=    -3.0000
  13 F= -.10556353E+04 E0= -.10556353E+04  d E =-.105564E+04  mag=    -3.0000
  14 F= -.10556366E+04 E0= -.10556366E+04  d E =-.105564E+04  mag=    -3.0000
   1 F= -.10556373E+04 E0= -.10556373E+04  d E =-.640473E-18  mag=    -3.0000

       N       E                     dE             d eps       ncg     rms          rms(c)
...
DAV:   4    -0.105563793799E+04    0.22079E-01   -0.42022E-02  1992   0.960E-01    0.385E-01
DAV:   5    -0.105563797146E+04   -0.33468E-04   -0.31981E-02  1840   0.440E-01    0.306E-01
DAV:   6    -0.105563784402E+04    0.12745E-03   -0.33603E-03  2032   0.144E-01    0.264E-01
DAV:   7    -0.105563749887E+04    0.34515E-03   -0.87922E-04  1368   0.103E-01    0.185E-01
DAV:   8    -0.105563737738E+04    0.12149E-03   -0.20421E-03  1784   0.127E-01    0.105E-01
DAV:   9    -0.105563731594E+04    0.61439E-04   -0.38917E-04   976   0.596E-02
   1 F= -.10556373E+04 E0= -.10556373E+04  d E =-.640473E-18  mag=    -3.0000

  free  energy   TOTEN  =     -1055.63731594 eV
  energy  without entropy=    -1055.63731594  energy(sigma->0) =    -1055.63731594
```

It has 1 electron more than the nominal charges would give. It started from the perfect crystal's positions, slightly shaken. In 16 steps F fell by 4.02 eV, E0 ended at −1055.6373 eV, and the largest force ended at 0.028 eV/Å. The cell's moment is −3.00 μB, against 0.00 without the defect. The relaxation and the second sampling of k took 39 min of wall time on 16 CPU cores.

Its atoms are O 1 to 54, S 55 to 59, Mn 60 to 77 and Sn 78 to 89. These are the relaxed atoms nearest to the defect, and any others that moved far, with the moments that VASP found in their spheres.

| Atom | From the defect (Å) | Offset x, y, z (Å) | Moved (Å) | Moment (μB) |
|---|---|---|---|---|
| O35 | 1.90 | −1.10 1.03 1.16 | 0.37 | −0.06 |
| O48 | 2.13 | −0.21 0.83 −1.95 | 0.68 | −0.02 |
| O50 | 2.17 | −0.70 −2.04 −0.22 | 0.75 | −0.68 |
| O51 | 2.81 | 2.46 1.03 −0.90 | 0.21 | −0.04 |
| O52 | 3.19 | 2.39 −1.97 0.76 | 0.05 | −0.01 |
| Mn72 | 3.21 | 1.16 2.00 −2.23 | 0.17 | 3.79 |
| Mn77 | 3.29 | −1.30 −0.12 −3.02 | 0.27 | −3.75 |
| Sn82 | 3.32 | −2.29 −0.03 2.40 | 0.15 | 0.01 |
| O31 | 3.32 | 2.05 1.38 2.22 | 0.06 | −0.01 |
| Mn67 | 3.34 | 3.15 −0.02 1.12 | 0.10 | −4.61 |
| Mn74 | 3.34 | −1.93 2.59 0.84 | 0.21 | 3.84 |
| O54 | 3.37 | −1.20 −1.77 2.61 | 0.06 | 0.00 |
| Mn62 | 3.41 | −1.90 −2.72 0.82 | 0.16 | 3.70 |
| S59 | 3.47 | 1.39 −2.63 1.79 | 0.06 | −0.03 |

VASP's levels round the last filled one were these, in eV.

```
 spin component 1
 k-point     1 :       0.2300    0.2700   -0.1670
  band No.  band energies     occupation
    371       4.3578      1.00000
    372       4.4228      1.00000
    373       4.4612      1.00000
    374       4.5370      1.00000
    375       4.5618      1.00000
    376       4.7079      1.00000
    377       5.5165      0.00000
    378       6.0382      0.00000
    379       6.2612      0.00000
    380       6.3170      0.00000
    381       7.3735      0.00000
    382       8.2503      0.00000
 spin component 2
 k-point     1 :       0.2300    0.2700   -0.1670
  band No.  band energies     occupation
    374       4.4184      1.00000
    375       4.4699      1.00000
    376       4.5272      1.00000
    377       4.6000      1.00000
    378       4.6586      1.00000
    379       4.7440      1.00000
    380       6.0380      0.00000
    381       7.3306      0.00000
    382       7.8788      0.00000
    383       8.0345      0.00000
    384       8.0867      0.00000
    385       8.1309      0.00000
```

The mean potential at the atoms differs from the perfect cell's so that +0.347 eV is added to each, and the perfect cell's highest filled level, 4.956 eV, is taken away. The shares are from VASP's projections on the atoms.

| Spin | Band | Level (eV) | Filling | Atoms spanned | Largest shares |
|---|---|---|---|---|---|
| up | 376 | 0.10 | 1.00 | 4.9 | Mn60 40%, Mn68 16%, O4 8% |
| up | 377 | 0.91 | 0.00 | 2 | O50 69%, Mn62 17%, S59 3% |
| up | 378 | 1.43 | 0.00 | 4.1 | Mn72 46%, Mn62 14%, O48 8% |
| up | 379 | 1.65 | 0.00 | 4.2 | Mn62 44%, O50 15%, Mn72 13% |
| up | 380 | 1.71 | 0.00 | 2.7 | Mn74 58%, O35 17%, O36 5% |
| down | 379 | 0.14 | 1.00 | 3.4 | Mn71 52%, O24 10%, O2 8% |
| down | 380 | 1.43 | 0.00 | 2.5 | Mn77 61%, O48 9%, Mn72 7% |

VASP's potentials at the atoms were these, in eV.

```
       1 -73.6075       2 -73.4687       3 -73.5855       4 -73.0724       5 -73.3786
       6 -73.5795       7 -73.8528       8 -73.7899       9 -72.8945      10 -74.0106
      11 -74.6220      12 -74.7065      13 -74.3834      14 -74.4045      15 -73.0732
      16 -74.6745      17 -74.7125      18 -73.1681      19 -73.5844      20 -73.4688
      21 -73.1707      22 -72.9734      23 -73.3960      24 -73.3531      25 -73.9054
      26 -73.7427      27 -73.1286      28 -73.4287      29 -74.6603      30 -74.6209
      31 -74.3518      32 -74.1927      33 -73.2080      34 -74.7151      35 -72.5681
      36 -73.2681      37 -73.4514      38 -73.4426      39 -74.0391      40 -73.4045
      41 -73.1304      42 -73.9151      43 -73.9482      44 -73.6876      45 -72.9516
      46 -73.3079      47 -74.6227      48 -72.8509      49 -74.4066      50 -73.9008
      51 -73.3164      52 -74.7978      53 -74.8996      54 -73.2605      55 -92.8139
      56 -92.7053      57 -92.6822      58 -92.6389      59 -92.7621      60 -73.5963
      61 -73.6340      62 -75.6608      63 -73.6407      64 -73.5962      65 -73.4259
      66 -73.7388      67 -73.6812      68 -73.5307      69 -73.7231      70 -73.4976
      71 -73.4899      72 -75.4440      73 -73.5356      74 -75.0891      75 -73.6563
      76 -73.4630      77 -75.2201      78-107.0586      79-106.9043      80-106.8198
      81-107.0749      82-106.6065      83-106.6937      84-106.9856      85-107.0565
      86-107.2611      87-106.9595      88-106.7802      89-107.0776
```

Mn62, 3.4 Å away, lies 2.0 V from the far atoms' median, and its moment has gone from 4.60 to 3.70 μB, so it holds a carrier. So the alignment leaves out O39. Mn77, 3.3 Å away, lies 1.6 V from the far atoms' median, and its moment has gone from −4.59 to −3.75 μB, so it holds a carrier. So the alignment leaves out O10.

The point-charge model gives +0.173 eV for the images. Beyond 5.10 Å the 42 remaining far atoms' potentials differ from the model's by +0.365 V, with a scatter of 0.087 V. So E_corr = 0.173 − (+1)(0.365) = −0.192 eV.

E_defect − E_perfect = −1055.6373 − (−1063.4075) = 7.770 eV.

With the second sampling of k the same atoms gave this.

```
   1 F= -.10556050E+04 E0= -.10556050E+04  d E =-.940601E-17  mag=    -3.0001
```

There the difference is −1055.6050 − (−1063.3734) = 7.768 eV. The error bar is √(0.002² + 0.087² + 0.002²), which is rounded to 0.09 eV.

Against the pure elements, with E_F = 0, E_f = 7.770 + (−0.192) + (−7.878) + (+1)(4.984) = 4.68 ± 0.09 eV. It becomes 4.68 + (−0.19) = 4.49 eV when fixed by the rival phases.

##### Charge 0

VASP printed this energy after each step of the relaxation, in eV, and then these last iterations.

```
   1 F= -.10471626E+04 E0= -.10471575E+04  d E =-.103507E-01  mag=    -2.6847
   1 F= -.10492972E+04 E0= -.10492915E+04  d E =-.104930E+04  mag=    -2.9795
   2 F= -.10495898E+04 E0= -.10495842E+04  d E =-.104959E+04  mag=    -3.1128
   3 F= -.10493837E+04 E0= -.10493780E+04  d E =-.104938E+04  mag=    -3.0174
   4 F= -.10498643E+04 E0= -.10498587E+04  d E =-.104986E+04  mag=    -3.0991
   5 F= -.10499127E+04 E0= -.10499072E+04  d E =-.104991E+04  mag=    -3.1006
   6 F= -.10499789E+04 E0= -.10499733E+04  d E =-.104998E+04  mag=    -3.1174
   7 F= -.10479795E+04 E0= -.10479741E+04  d E =-.104798E+04  mag=    -3.2489
   8 F= -.10500061E+04 E0= -.10500007E+04  d E =-.105001E+04  mag=    -3.2368
   9 F= -.10500589E+04 E0= -.10500538E+04  d E =-.105006E+04  mag=    -3.3332
  10 F= -.10476134E+04 E0= -.10476101E+04  d E =-.104761E+04  mag=    -3.6924
  11 F= -.10500209E+04 E0= -.10500168E+04  d E =-.105002E+04  mag=    -3.5690
  12 F= -.10500812E+04 E0= -.10500764E+04  d E =-.105008E+04  mag=    -3.4305
  13 F= -.10500902E+04 E0= -.10500857E+04  d E =-.105009E+04  mag=    -3.4832
  14 F= -.10501258E+04 E0= -.10501218E+04  d E =-.105013E+04  mag=    -3.5941
  15 F= -.10501490E+04 E0= -.10501456E+04  d E =-.105015E+04  mag=    -3.6986
  16 F= -.10494634E+04 E0= -.10494629E+04  d E =-.104946E+04  mag=    -3.9689
  17 F= -.10501649E+04 E0= -.10501626E+04  d E =-.105016E+04  mag=    -3.8259
  18 F= -.10501721E+04 E0= -.10501717E+04  d E =-.105017E+04  mag=    -3.9774
  19 F= -.10502049E+04 E0= -.10502049E+04  d E =-.105020E+04  mag=    -3.9993
  20 F= -.10502216E+04 E0= -.10502216E+04  d E =-.105022E+04  mag=    -4.0000
  21 F= -.10502345E+04 E0= -.10502345E+04  d E =-.105023E+04  mag=    -4.0000
  22 F= -.10502410E+04 E0= -.10502410E+04  d E =-.105024E+04  mag=    -4.0000
  23 F= -.10502483E+04 E0= -.10502483E+04  d E =-.105025E+04  mag=    -4.0000
  24 F= -.10502643E+04 E0= -.10502643E+04  d E =-.105026E+04  mag=    -4.0000
  25 F= -.10502741E+04 E0= -.10502741E+04  d E =-.105027E+04  mag=    -4.0000
  26 F= -.10502808E+04 E0= -.10502808E+04  d E =-.105028E+04  mag=    -4.0000
  27 F= -.10502763E+04 E0= -.10502763E+04  d E =-.105028E+04  mag=    -4.0000
  28 F= -.10502980E+04 E0= -.10502980E+04  d E =-.105030E+04  mag=    -4.0000
  29 F= -.10503034E+04 E0= -.10503034E+04  d E =-.105030E+04  mag=    -4.0000
  30 F= -.10503156E+04 E0= -.10503156E+04  d E =-.105032E+04  mag=    -4.0000
  31 F= -.10502480E+04 E0= -.10502476E+04  d E =-.105025E+04  mag=    -3.9832
  32 F= -.10503258E+04 E0= -.10503258E+04  d E =-.105033E+04  mag=    -4.0000
  33 F= -.10503355E+04 E0= -.10503355E+04  d E =-.105034E+04  mag=    -4.0000
  34 F= -.10503427E+04 E0= -.10503427E+04  d E =-.105034E+04  mag=    -4.0000
  35 F= -.10502890E+04 E0= -.10502880E+04  d E =-.105029E+04  mag=    -3.9371
  36 F= -.10503568E+04 E0= -.10503568E+04  d E =-.105036E+04  mag=    -3.9995
  37 F= -.10503620E+04 E0= -.10503620E+04  d E =-.105036E+04  mag=    -4.0000
  38 F= -.10503714E+04 E0= -.10503714E+04  d E =-.105037E+04  mag=    -4.0000
  39 F= -.10503832E+04 E0= -.10503818E+04  d E =-.105038E+04  mag=    -3.9060
  40 F= -.10504960E+04 E0= -.10504944E+04  d E =-.105050E+04  mag=    -2.1136
  41 F= -.10502235E+04 E0= -.10502235E+04  d E =-.105022E+04  mag=    -2.0000
  42 F= -.10508048E+04 E0= -.10508048E+04  d E =-.105080E+04  mag=    -2.0000
  43 F= -.10509022E+04 E0= -.10509022E+04  d E =-.105090E+04  mag=    -2.0000
  44 F= -.10511325E+04 E0= -.10511325E+04  d E =-.105113E+04  mag=    -2.0000
  45 F= -.10512214E+04 E0= -.10512214E+04  d E =-.105122E+04  mag=    -2.0000
  46 F= -.10512989E+04 E0= -.10512989E+04  d E =-.105130E+04  mag=    -2.0000
  47 F= -.10513527E+04 E0= -.10513527E+04  d E =-.105135E+04  mag=    -2.0000
  48 F= -.10514104E+04 E0= -.10514104E+04  d E =-.105141E+04  mag=    -2.0000
  49 F= -.10514656E+04 E0= -.10514656E+04  d E =-.105147E+04  mag=    -2.0000
  50 F= -.10515019E+04 E0= -.10515019E+04  d E =-.105150E+04  mag=    -2.0000
  51 F= -.10515378E+04 E0= -.10515378E+04  d E =-.105154E+04  mag=    -2.0000
  52 F= -.10515631E+04 E0= -.10515631E+04  d E =-.105156E+04  mag=    -2.0000
  53 F= -.10515844E+04 E0= -.10515844E+04  d E =-.105158E+04  mag=    -2.0000
  54 F= -.10516068E+04 E0= -.10516068E+04  d E =-.105161E+04  mag=    -2.0000
  55 F= -.10516194E+04 E0= -.10516194E+04  d E =-.105162E+04  mag=    -2.0000
  56 F= -.10516328E+04 E0= -.10516328E+04  d E =-.105163E+04  mag=    -2.0000
  57 F= -.10516426E+04 E0= -.10516426E+04  d E =-.105164E+04  mag=    -2.0000
  58 F= -.10516528E+04 E0= -.10516528E+04  d E =-.105165E+04  mag=    -2.0000
  59 F= -.10516556E+04 E0= -.10516556E+04  d E =-.105166E+04  mag=    -2.0000
   1 F= -.10516569E+04 E0= -.10516569E+04  d E =-.605044E-16  mag=    -2.0000

       N       E                     dE             d eps       ncg     rms          rms(c)
DAV:   1    -0.105165691171E+04   -0.10517E+04   -0.57040E-05   856   0.152E-02    0.236E-02
DAV:   2    -0.105165691270E+04   -0.98885E-06   -0.14524E-05   832   0.861E-03    0.208E-02
DAV:   3    -0.105165691317E+04   -0.47042E-06   -0.45258E-06   832   0.447E-03
   1 F= -.10516569E+04 E0= -.10516569E+04  d E =-.605044E-16  mag=    -2.0000

  free  energy   TOTEN  =     -1051.65691317 eV
  energy  without entropy=    -1051.65691317  energy(sigma->0) =    -1051.65691317
```

It has 2 electrons more than the nominal charges would give. It started from PET-MAD's structure, slightly shaken. In 61 steps F fell by 4.49 eV, E0 ended at −1051.6569 eV, and the largest force ended at 0.193 eV/Å. The cell's moment is −2.00 μB, against 0.00 without the defect. The relaxation and the second sampling of k took 279 min of wall time on 16 CPU cores.

Its atoms are O 1 to 54, S 55 to 59, Mn 60 to 77 and Sn 78 to 89. These are the relaxed atoms nearest to the defect, and any others that moved far, with the moments that VASP found in their spheres.

| Atom | From the defect (Å) | Offset x, y, z (Å) | Moved (Å) | Moment (μB) |
|---|---|---|---|---|
| O35 | 1.85 | −1.16 1.00 1.04 | 0.33 | −0.05 |
| Mn77 | 2.07 | −0.84 −0.79 −1.71 | 1.31 | −3.69 |
| O50 | 2.27 | −0.81 −2.07 −0.44 | 0.80 | 0.02 |
| O48 | 2.31 | −0.15 0.85 −2.15 | 0.88 | −0.01 |
| O51 | 2.83 | 2.45 1.06 −0.94 | 0.25 | −0.04 |
| O31 | 3.09 | 1.87 1.29 2.10 | 0.22 | −0.02 |
| O52 | 3.15 | 2.37 −1.93 0.77 | 0.07 | −0.01 |
| Mn72 | 3.27 | 1.20 2.05 −2.25 | 0.15 | 3.74 |
| Sn82 | 3.29 | −2.28 −0.04 2.37 | 0.14 | 0.01 |
| O54 | 3.31 | −1.23 −1.80 2.49 | 0.18 | −0.02 |
| Mn74 | 3.36 | −1.97 2.60 0.82 | 0.22 | 3.84 |
| Mn67 | 3.43 | 3.21 0.00 1.21 | 0.12 | −4.60 |
| Mn62 | 3.46 | −1.95 −2.74 0.80 | 0.20 | 3.76 |
| S59 | 3.48 | 1.40 −2.62 1.81 | 0.07 | −0.01 |
| O12 | 4.95 | −0.11 −4.74 −1.42 | 0.34 | 0.01 |
| O42 | 5.02 | −0.16 0.85 −4.94 | 0.44 | −0.02 |

VASP's levels round the last filled one were these, in eV.

```
 spin component 1
 k-point     1 :       0.2300    0.2700   -0.1670
  band No.  band energies     occupation
    372       4.4099      1.00000
    373       4.4581      1.00000
    374       4.5141      1.00000
    375       4.6518      1.00000
    376       4.6833      1.00000
    377       4.9954      1.00000
    378       6.0503      0.00000
    379       6.1932      0.00000
    380       6.3392      0.00000
    381       7.3666      0.00000
    382       8.1997      0.00000
    383       8.2932      0.00000
 spin component 2
 k-point     1 :       0.2300    0.2700   -0.1670
  band No.  band energies     occupation
    374       4.4188      1.00000
    375       4.4799      1.00000
    376       4.5877      1.00000
    377       4.6415      1.00000
    378       4.7461      1.00000
    379       4.7795      1.00000
    380       5.8881      0.00000
    381       7.3571      0.00000
    382       7.9671      0.00000
    383       8.1003      0.00000
    384       8.1551      0.00000
    385       8.2648      0.00000
```

The mean potential at the atoms differs from the perfect cell's so that +0.304 eV is added to each, and the perfect cell's highest filled level, 4.956 eV, is taken away. The shares are from VASP's projections on the atoms.

| Spin | Band | Level (eV) | Filling | Atoms spanned | Largest shares |
|---|---|---|---|---|---|
| up | 377 | 0.34 | 1.00 | 2.5 | Mn64 61%, O10 10%, O1 7% |
| up | 378 | 1.40 | 0.00 | 4.3 | Mn62 43%, Mn72 19%, Mn77 6% |
| up | 379 | 1.54 | 0.00 | 2.6 | Mn74 59%, O35 16%, O36 5% |
| up | 380 | 1.69 | 0.00 | 4.7 | Mn72 41%, Mn62 19%, O48 6% |
| down | 379 | 0.13 | 1.00 | 8.6 | Mn75 27%, Mn71 15%, Mn65 8% |
| down | 380 | 1.24 | 0.00 | 2.6 | Mn77 60%, O50 9%, O4 6% |

But the nominal charges don't describe this state. The lowest empty orbital is led by Mn77, where an electron's potential energy has changed by −1.6 eV, so that ion has been oxidised.

E_defect − E_perfect = −1051.6569 − (−1063.4075) = 11.751 eV.

With the second sampling of k the same atoms gave this.

```
   1 F= -.10516249E+04 E0= -.10516249E+04  d E =-.456447E-57  mag=    -2.0000
```

There the difference is −1051.6249 − (−1063.3734) = 11.748 eV. The error bar is √(0.002² + 0.015²), which is rounded to 0.02 eV.

Against the pure elements, with E_F = 0, E_f = 11.751 + (−7.878) = 3.87 ± 0.02 eV. It becomes 3.87 + (−0.19) = 3.68 eV when fixed by the rival phases.

##### Its transition levels

Of these states, that at 0 is lowest for every Fermi level in the gap.

#### The S interstitial, from void 7

##### Charge +1

VASP printed this energy after each step of the relaxation, in eV, and then these last iterations.

```
   1 F= -.10680246E+04 E0= -.10680246E+04  d E =-.612908E-14  mag=    -1.0004
   1 F= -.10709604E+04 E0= -.10709604E+04  d E =-.107096E+04  mag=    -3.0003
   2 F= -.10726649E+04 E0= -.10726649E+04  d E =-.107266E+04  mag=    -3.0007
   3 F= -.10728374E+04 E0= -.10728374E+04  d E =-.107284E+04  mag=    -3.0001
   4 F= -.10731194E+04 E0= -.10731194E+04  d E =-.107312E+04  mag=    -3.0001
   5 F= -.10732021E+04 E0= -.10732021E+04  d E =-.107320E+04  mag=    -2.9999
   6 F= -.10732470E+04 E0= -.10732470E+04  d E =-.107325E+04  mag=    -2.9998
   7 F= -.10732915E+04 E0= -.10732915E+04  d E =-.107329E+04  mag=    -3.0000
   8 F= -.10733265E+04 E0= -.10733265E+04  d E =-.107333E+04  mag=    -3.0000
   9 F= -.10733483E+04 E0= -.10733483E+04  d E =-.107335E+04  mag=    -3.0000
  10 F= -.10733598E+04 E0= -.10733598E+04  d E =-.107336E+04  mag=    -3.0000
  11 F= -.10733682E+04 E0= -.10733682E+04  d E =-.107337E+04  mag=    -3.0000
  12 F= -.10733759E+04 E0= -.10733759E+04  d E =-.107338E+04  mag=    -3.0000
  13 F= -.10733835E+04 E0= -.10733835E+04  d E =-.107338E+04  mag=    -3.0000
  14 F= -.10733860E+04 E0= -.10733860E+04  d E =-.107339E+04  mag=    -3.0000
  15 F= -.10733850E+04 E0= -.10733850E+04  d E =-.107338E+04  mag=    -3.0000
   1 F= -.10733870E+04 E0= -.10733870E+04  d E =-.840863E-66  mag=    -3.0000
   1 F= -.10746807E+04 E0= -.10746807E+04  d E =-.705019E-53  mag=    -1.0000
   1 F= -.10747059E+04 E0= -.10747059E+04  d E =-.107471E+04  mag=    -1.0000
   2 F= -.10747136E+04 E0= -.10747136E+04  d E =-.107471E+04  mag=    -1.0000
   3 F= -.10747168E+04 E0= -.10747168E+04  d E =-.107472E+04  mag=    -1.0000
   4 F= -.10747180E+04 E0= -.10747180E+04  d E =-.107472E+04  mag=    -1.0000
   5 F= -.10747190E+04 E0= -.10747190E+04  d E =-.107472E+04  mag=    -1.0000
   6 F= -.10747196E+04 E0= -.10747196E+04  d E =-.107472E+04  mag=    -1.0000
   7 F= -.10747202E+04 E0= -.10747202E+04  d E =-.107472E+04  mag=    -1.0000
   8 F= -.10747205E+04 E0= -.10747205E+04  d E =-.107472E+04  mag=    -1.0000
   9 F= -.10747205E+04 E0= -.10747205E+04  d E =-.107472E+04  mag=    -1.0000
  10 F= -.10747209E+04 E0= -.10747209E+04  d E =-.107472E+04  mag=    -1.0000
  11 F= -.10747210E+04 E0= -.10747210E+04  d E =-.107472E+04  mag=    -1.0000
   1 F= -.10747215E+04 E0= -.10747215E+04  d E =-.571455E-37  mag=    -1.0000

       N       E                     dE             d eps       ncg     rms          rms(c)
DAV:   1    -0.107473055776E+04   -0.10747E+04   -0.69598E-01  2112   0.380E+00    0.962E-01
DAV:   2    -0.107473345565E+04   -0.28979E-02   -0.10414E-01  1728   0.935E-01    0.733E-01
DAV:   3    -0.107472756880E+04    0.58869E-02   -0.54206E-03  1520   0.322E-01    0.521E-01
DAV:   4    -0.107472124210E+04    0.63267E-02   -0.14799E-02  2040   0.576E-01    0.218E-01
DAV:   5    -0.107472154103E+04   -0.29893E-03   -0.10593E-02  1896   0.248E-01    0.201E-01
DAV:   6    -0.107472148744E+04    0.53593E-04   -0.83359E-04  1216   0.779E-02
   1 F= -.10747215E+04 E0= -.10747215E+04  d E =-.571455E-37  mag=    -1.0000

  free  energy   TOTEN  =     -1074.72148744 eV
  energy  without entropy=    -1074.72148744  energy(sigma->0) =    -1074.72148744
```

It has 3 holes more than the nominal charges would give. It started from PET-MAD's structure, with the bonds round one or two ions bent to hold the extra charge, slightly shaken. In 30 steps F fell by 6.70 eV, E0 ended at −1074.7215 eV, and the largest force ended at 0.030 eV/Å. The cell's moment is −1.00 μB, against 0.00 without the defect. The last 13 of those steps, a run of their own, and the second sampling of k took 34 min of wall time on 16 CPU cores.

Its atoms are O 1 to 54, S 55 to 61, Mn 62 to 79 and Sn 80 to 91. These are the relaxed atoms nearest to the defect, and any others that moved far, with the moments that VASP found in their spheres.

| Atom | From the defect (Å) | Offset x, y, z (Å) | Moved (Å) | Moment (μB) |
|---|---|---|---|---|
| S61 (the defect's) | 0.00 | 0.00 0.00 0.00 |  | −0.04 |
| O40 | 1.67 | 1.14 −0.50 −1.11 | 1.39 | −0.11 |
| Mn74 | 2.35 | 1.62 −1.67 0.33 | 0.43 | 3.85 |
| Mn73 | 2.50 | −1.50 2.00 −0.09 | 0.34 | −4.54 |
| Sn89 | 2.54 | −1.46 −0.89 −1.88 | 0.16 | 0.00 |
| O32 | 2.62 | −0.74 0.70 2.42 | 0.18 | 0.01 |
| Mn71 | 3.02 | 1.51 1.53 −2.12 | 0.53 | −4.59 |
| O48 | 3.02 | −0.09 −2.67 1.42 | 0.18 | 0.02 |
| O19 | 3.03 | 2.98 −0.04 0.51 | 0.18 | 0.06 |
| O54 | 3.23 | −0.16 0.19 −3.22 | 0.09 | 0.00 |
| O42 | 3.24 | −0.35 −2.67 −1.79 | 0.10 | −0.04 |
| O2 | 3.24 | −3.06 0.86 0.63 | 0.04 | −0.01 |
| O30 | 3.26 | −0.29 2.88 1.51 | 0.12 | 0.01 |
| O46 | 3.29 | −2.44 0.93 −2.00 | 0.07 | −0.01 |

VASP's levels round the last filled one were these, in eV.

```
 spin component 1
 k-point     1 :       0.2300    0.2700   -0.1670
  band No.  band energies     occupation
    378       4.9356      1.00000
    379       4.9898      1.00000
    380       5.1176      1.00000
    381       5.1500      1.00000
    382       5.2010      1.00000
    383       5.2741      1.00000
    384       6.2882      0.00000
    385       7.7904      0.00000
    386       8.2228      0.00000
    387       8.8618      0.00000
    388       8.9040      0.00000
    389       9.1264      0.00000
 spin component 2
 k-point     1 :       0.2300    0.2700   -0.1670
  band No.  band energies     occupation
    379       4.9044      1.00000
    380       5.0322      1.00000
    381       5.0728      1.00000
    382       5.1138      1.00000
    383       5.1447      1.00000
    384       5.1912      1.00000
    385       7.7872      0.00000
    386       8.1867      0.00000
    387       8.3881      0.00000
    388       8.5337      0.00000
    389       8.6657      0.00000
    390       8.8882      0.00000
```

The mean potential at the atoms differs from the perfect cell's so that −0.131 eV is added to each, and the perfect cell's highest filled level, 4.956 eV, is taken away. The shares are from VASP's projections on the atoms.

| Spin | Band | Level (eV) | Filling | Atoms spanned | Largest shares |
|---|---|---|---|---|---|
| up | 382 | 0.11 | 1.00 | 5.5 | Mn68 38%, Mn76 15%, O22 8% |
| up | 383 | 0.19 | 1.00 | 3.1 | Mn66 55%, O27 7%, O10 7% |
| up | 384 | 1.20 | 0.00 | 3.1 | Mn74 53%, O40 15%, O45 8% |
| down | 384 | 0.10 | 1.00 | 9.4 | Mn71 28%, Mn79 9%, Mn73 7% |
| down | 385 | 2.70 | 0.00 | 34.8 | Sn89 10%, Mn74 8%, S61 6% |

VASP's potentials at the atoms were these, in eV.

```
       1 -72.9353       2 -72.9357       3 -73.0354       4 -72.5542       5 -72.8544
       6 -72.9433       7 -73.2352       8 -73.0097       9 -72.5975      10 -72.8562
      11 -74.1881      12 -74.1433      13 -73.9726      14 -73.8653      15 -72.6563
      16 -74.3234      17 -74.3549      18 -72.6159      19 -73.0271      20 -72.9201
      21 -73.1473      22 -72.5197      23 -72.7909      24 -73.1612      25 -73.4901
      26 -73.0096      27 -72.6048      28 -72.9298      29 -74.2629      30 -74.2086
      31 -73.9971      32 -73.9495      33 -72.6304      34 -74.2834      35 -74.2043
      36 -72.7135      37 -73.0027      38 -72.9340      39 -73.1679      40 -74.2394
      41 -73.1283      42 -73.0208      43 -73.1773      44 -73.1611      45 -73.2719
      46 -73.1057      47 -74.2409      48 -74.0867      49 -73.9983      50 -73.8207
      51 -73.1153      52 -74.3381      53 -74.2630      54 -72.7011      55 -92.2457
      56 -92.3072      57 -92.3205      58 -92.2995      59 -92.1906      60 -92.3510
      61 -89.7797      62 -73.1498      63 -73.1052      64 -72.9362      65 -73.0564
      66 -72.8248      67 -72.9415      68 -73.0930      69 -73.2778      70 -73.0313
      71 -73.3575      72 -73.2173      73 -73.3374      74 -74.9696      75 -73.0926
      76 -73.0319      77 -73.3236      78 -73.0515      79 -72.9700      80-106.4708
      81-106.2348      82-106.2381      83-106.4626      84-106.5362      85-106.2930
      86-106.2893      87-106.5717      88-106.5255      89-106.5827      90-106.4397
      91-106.4865
```

The point-charge model gives +0.173 eV for the images. Beyond 5.10 Å the 47 far atoms' potentials differ from the model's by −0.149 V, with a scatter of 0.081 V. So E_corr = 0.173 − (+1)(−0.149) = +0.322 eV.

E_defect − E_perfect = −1074.7215 − (−1063.4075) = −11.314 eV.

With the second sampling of k the same atoms gave this.

```
   1 F= -.10746914E+04 E0= -.10746914E+04  d E =-.185630E-37  mag=    -1.0000
```

There the difference is −1074.6914 − (−1063.3734) = −11.318 eV. The error bar is √(0.004² + 0.081² + 0.000²), which is rounded to 0.08 eV.

Against the pure elements, with E_F = 0, E_f = −11.314 + (0.322) − (−7.878) + (+1)(4.984) = 1.87 ± 0.08 eV. It becomes 1.87 − (−0.19) = 2.06 eV when fixed by the rival phases.

##### Charge 0

VASP printed this energy after each step of the relaxation, in eV, and then these last iterations.

```
   1 F= -.10614580E+04 E0= -.10614580E+04  d E =-.279698E-42  mag=    -0.0001
   1 F= -.10661467E+04 E0= -.10661467E+04  d E =-.106615E+04  mag=     0.0002
   2 F= -.10681765E+04 E0= -.10681765E+04  d E =-.106818E+04  mag=    -0.0002
   3 F= -.10684645E+04 E0= -.10684645E+04  d E =-.106846E+04  mag=    -0.0002
   4 F= -.10687496E+04 E0= -.10687496E+04  d E =-.106875E+04  mag=     0.0001
   5 F= -.10688076E+04 E0= -.10688076E+04  d E =-.106881E+04  mag=    -0.0000
   6 F= -.10688635E+04 E0= -.10688635E+04  d E =-.106886E+04  mag=     0.0001
   7 F= -.10689317E+04 E0= -.10689317E+04  d E =-.106893E+04  mag=     0.0002
   8 F= -.10689664E+04 E0= -.10689664E+04  d E =-.106897E+04  mag=     0.0001
   9 F= -.10689960E+04 E0= -.10689960E+04  d E =-.106900E+04  mag=     0.0000
  10 F= -.10690111E+04 E0= -.10690111E+04  d E =-.106901E+04  mag=    -0.0000
  11 F= -.10690260E+04 E0= -.10690260E+04  d E =-.106903E+04  mag=     0.0001
  12 F= -.10690419E+04 E0= -.10690419E+04  d E =-.106904E+04  mag=     0.0000
  13 F= -.10690605E+04 E0= -.10690605E+04  d E =-.106906E+04  mag=     0.0000
  14 F= -.10690761E+04 E0= -.10690761E+04  d E =-.106908E+04  mag=     0.0000
  15 F= -.10690854E+04 E0= -.10690854E+04  d E =-.106909E+04  mag=     0.0001
  16 F= -.10690910E+04 E0= -.10690910E+04  d E =-.106909E+04  mag=    -0.0000
  17 F= -.10690913E+04 E0= -.10690913E+04  d E =-.106909E+04  mag=    -0.0000
  18 F= -.10690941E+04 E0= -.10690941E+04  d E =-.106909E+04  mag=    -0.0000
  19 F= -.10690952E+04 E0= -.10690952E+04  d E =-.106910E+04  mag=    -0.0000
   1 F= -.10690959E+04 E0= -.10690959E+04  d E =-.125413E-20  mag=     0.0000

       N       E                     dE             d eps       ncg     rms          rms(c)
...
DAV:   4    -0.106909349269E+04    0.24504E-01   -0.86622E-02  2016   0.112E+00    0.378E-01
DAV:   5    -0.106909668476E+04   -0.31921E-02   -0.36934E-02  1672   0.439E-01    0.400E-01
DAV:   6    -0.106909638714E+04    0.29762E-03   -0.26725E-03  2048   0.118E-01    0.326E-01
DAV:   7    -0.106909607202E+04    0.31512E-03   -0.10131E-03  1376   0.880E-02    0.223E-01
DAV:   8    -0.106909593948E+04    0.13254E-03   -0.22774E-03  1784   0.132E-01    0.916E-02
DAV:   9    -0.106909587781E+04    0.61670E-04   -0.49129E-04   992   0.733E-02
   1 F= -.10690959E+04 E0= -.10690959E+04  d E =-.125413E-20  mag=     0.0000

  free  energy   TOTEN  =     -1069.09587781 eV
  energy  without entropy=    -1069.09587781  energy(sigma->0) =    -1069.09587781
```

It has 2 holes more than the nominal charges would give. It started from PET-MAD's structure, with the bonds round one or two ions bent to hold the extra charge, slightly shaken. In 21 steps F fell by 7.64 eV, E0 ended at −1069.0959 eV, and the largest force ended at 0.035 eV/Å. The cell's moment is 0.00 μB, against 0.00 without the defect. The relaxation and the second sampling of k took 29 min of wall time on 16 CPU cores.

Its atoms are O 1 to 54, S 55 to 61, Mn 62 to 79 and Sn 80 to 91. These are the relaxed atoms nearest to the defect, and any others that moved far, with the moments that VASP found in their spheres.

| Atom | From the defect (Å) | Offset x, y, z (Å) | Moved (Å) | Moment (μB) |
|---|---|---|---|---|
| S61 (the defect's) | 0.00 | 0.00 0.00 0.00 |  | −0.01 |
| O40 | 1.62 | 1.18 −0.01 −1.11 | 1.74 | −0.01 |
| Mn74 | 2.36 | 1.20 −1.86 0.83 | 0.44 | 4.50 |
| Sn89 | 2.49 | −1.66 −0.96 −1.59 | 0.08 | 0.01 |
| Mn73 | 2.51 | −1.71 1.83 0.17 | 0.25 | −4.55 |
| O19 | 2.84 | 2.70 −0.19 0.87 | 0.24 | 0.04 |
| O32 | 2.90 | −1.00 0.56 2.67 | 0.11 | 0.02 |
| Mn71 | 3.08 | 1.38 1.78 −2.10 | 0.99 | −4.56 |
| O54 | 3.11 | −0.53 0.07 −3.07 | 0.18 | 0.02 |
| O24 | 3.17 | −0.52 2.66 −1.64 | 0.15 | −0.04 |
| O42 | 3.20 | −0.56 −2.77 −1.50 | 0.02 | −0.04 |
| O48 | 3.25 | −0.51 −2.68 1.78 | 0.05 | 0.02 |
| O46 | 3.33 | −2.73 0.83 −1.71 | 0.06 | 0.00 |
| O30 | 3.34 | −0.57 2.76 1.80 | 0.10 | 0.01 |
| O29 | 4.11 | 2.86 0.37 −2.93 | 0.63 | −0.02 |
| O52 | 6.07 | 3.15 −0.16 −5.19 | 0.38 | −0.01 |

VASP's levels round the last filled one were these, in eV.

```
 spin component 1
 k-point     1 :       0.2300    0.2700   -0.1670
  band No.  band energies     occupation
    379       5.0353      1.00000
    380       5.0988      1.00000
    381       5.1124      1.00000
    382       5.3559      1.00000
    383       5.4195      1.00000
    384       5.4766      1.00000
    385       7.9407      0.00000
    386       8.6263      0.00000
    387       8.8640      0.00000
    388       8.8939      0.00000
    389       9.1341      0.00000
    390       9.1911      0.00000
 spin component 2
 k-point     1 :       0.2300    0.2700   -0.1670
  band No.  band energies     occupation
    379       5.0042      1.00000
    380       5.0316      1.00000
    381       5.0630      1.00000
    382       5.1423      1.00000
    383       5.2922      1.00000
    384       5.6127      1.00000
    385       7.9150      0.00000
    386       8.7457      0.00000
    387       8.8452      0.00000
    388       8.9203      0.00000
    389       9.0725      0.00000
    390       9.1601      0.00000
```

The mean potential at the atoms differs from the perfect cell's so that −0.172 eV is added to each, and the perfect cell's highest filled level, 4.956 eV, is taken away. The shares are from VASP's projections on the atoms.

| Spin | Band | Level (eV) | Filling | Atoms spanned | Largest shares |
|---|---|---|---|---|---|
| up | 382 | 0.23 | 1.00 | 4.9 | Mn66 42%, Mn64 10%, O27 8% |
| up | 383 | 0.29 | 1.00 | 10.8 | Mn64 20%, Mn74 14%, O40 11% |
| up | 384 | 0.35 | 1.00 | 6.6 | Mn64 27%, Mn74 25%, S61 9% |
| up | 385 | 2.81 | 0.00 | 60.5 | Sn81 4%, Sn89 4%, Sn86 4% |
| down | 383 | 0.16 | 1.00 | 2.8 | Mn67 57%, O38 10%, O6 8% |
| down | 384 | 0.49 | 1.00 | 6.1 | Mn71 26%, O40 21%, Mn73 18% |
| down | 385 | 2.79 | 0.00 | 60.4 | Sn86 4%, Sn89 4%, Sn81 3% |

E_defect − E_perfect = −1069.0959 − (−1063.4075) = −5.688 eV.

With the second sampling of k the same atoms gave this.

```
   1 F= -.10690641E+04 E0= -.10690641E+04  d E =-.299392E-22  mag=    -0.0000
```

There the difference is −1069.0641 − (−1063.3734) = −5.691 eV. The error bar is √(0.002² + 0.001²), which is rounded to 0.01 eV.

Against the pure elements, with E_F = 0, E_f = −5.688 − (−7.878) = 2.19 ± 0.01 eV. It becomes 2.19 − (−0.19) = 2.38 eV when fixed by the rival phases.

##### Charge −1

VASP printed this energy after each step of the relaxation, in eV, and then these last iterations.

```
   1 F= -.10544944E+04 E0= -.10544944E+04  d E =-.116120E-04  mag=     0.9998
   1 F= -.10586736E+04 E0= -.10586734E+04  d E =-.105867E+04  mag=    -0.9924
   2 F= -.10604565E+04 E0= -.10604565E+04  d E =-.106046E+04  mag=    -1.0000
   3 F= -.10607050E+04 E0= -.10607050E+04  d E =-.106071E+04  mag=    -1.0001
   4 F= -.10608494E+04 E0= -.10608494E+04  d E =-.106085E+04  mag=    -0.9998
   5 F= -.10609040E+04 E0= -.10609040E+04  d E =-.106090E+04  mag=    -0.9999
   6 F= -.10609486E+04 E0= -.10609486E+04  d E =-.106095E+04  mag=    -0.9997
   7 F= -.10610024E+04 E0= -.10610023E+04  d E =-.106100E+04  mag=    -0.9996
   8 F= -.10610356E+04 E0= -.10610356E+04  d E =-.106104E+04  mag=    -0.9996
   9 F= -.10610645E+04 E0= -.10610645E+04  d E =-.106106E+04  mag=    -0.9999
  10 F= -.10610847E+04 E0= -.10610847E+04  d E =-.106108E+04  mag=    -0.9998
  11 F= -.10610980E+04 E0= -.10610980E+04  d E =-.106110E+04  mag=    -1.0001
  12 F= -.10611149E+04 E0= -.10611149E+04  d E =-.106111E+04  mag=    -0.9997
  13 F= -.10611349E+04 E0= -.10611348E+04  d E =-.106113E+04  mag=    -0.9996
  14 F= -.10611617E+04 E0= -.10611616E+04  d E =-.106116E+04  mag=    -0.9989
  15 F= -.10611797E+04 E0= -.10611797E+04  d E =-.106118E+04  mag=    -0.9987
  16 F= -.10611921E+04 E0= -.10611920E+04  d E =-.106119E+04  mag=    -0.9989
  17 F= -.10612016E+04 E0= -.10612015E+04  d E =-.106120E+04  mag=    -0.9984
  18 F= -.10612135E+04 E0= -.10612134E+04  d E =-.106121E+04  mag=    -0.9989
  19 F= -.10612144E+04 E0= -.10612144E+04  d E =-.106121E+04  mag=    -0.9994
  20 F= -.10612183E+04 E0= -.10612183E+04  d E =-.106122E+04  mag=    -0.9991
  21 F= -.10612217E+04 E0= -.10612216E+04  d E =-.106122E+04  mag=    -0.9990
   1 F= -.10612225E+04 E0= -.10612224E+04  d E =-.443632E-04  mag=    -0.9991

       N       E                     dE             d eps       ncg     rms          rms(c)
...
DAV:   5    -0.106122412132E+04   -0.77119E-02   -0.10117E-01  1728   0.715E-01    0.615E-01
DAV:   6    -0.106122386636E+04    0.25496E-03   -0.62404E-03  2128   0.187E-01    0.523E-01
DAV:   7    -0.106122286636E+04    0.10000E-02   -0.35764E-03  1632   0.162E-01    0.351E-01
DAV:   8    -0.106122271848E+04    0.14788E-03   -0.53510E-03  1944   0.186E-01    0.177E-01
DAV:   9    -0.106122244735E+04    0.27113E-03   -0.15381E-03  1792   0.124E-01    0.118E-01
DAV:  10    -0.106122246267E+04   -0.15322E-04   -0.70942E-04  1272   0.649E-02
   1 F= -.10612225E+04 E0= -.10612224E+04  d E =-.443632E-04  mag=    -0.9991

  free  energy   TOTEN  =     -1061.22246267 eV
  energy  without entropy=    -1061.22241831  energy(sigma->0) =    -1061.22244049
```

It started from PET-MAD's structure, with the bonds round one or two ions bent to hold the extra charge, slightly shaken. In 23 steps F fell by 6.73 eV, E0 ended at −1061.2224 eV, and the largest force ended at 0.065 eV/Å. The cell's moment is −1.00 μB, against 0.00 without the defect. The relaxation and the second sampling of k took 40 min of wall time on 16 CPU cores.

Its atoms are O 1 to 54, S 55 to 61, Mn 62 to 79 and Sn 80 to 91. These are the relaxed atoms nearest to the defect, and any others that moved far, with the moments that VASP found in their spheres.

| Atom | From the defect (Å) | Offset x, y, z (Å) | Moved (Å) | Moment (μB) |
|---|---|---|---|---|
| S61 (the defect's) | 0.00 | 0.00 0.00 0.00 |  | −0.03 |
| O40 | 1.63 | 1.16 −0.01 −1.14 | 1.75 | −0.01 |
| Mn74 | 2.36 | 1.17 −1.88 0.81 | 0.45 | 4.49 |
| Mn73 | 2.51 | −1.73 1.81 0.14 | 0.24 | −4.55 |
| Sn89 | 2.52 | −1.67 −0.98 −1.61 | 0.06 | −0.02 |
| O19 | 2.82 | 2.69 −0.23 0.84 | 0.26 | 0.04 |
| O32 | 2.89 | −1.04 0.54 2.64 | 0.13 | 0.01 |
| Mn71 | 3.08 | 1.33 1.78 −2.14 | 1.01 | −4.57 |
| O54 | 3.14 | −0.55 0.07 −3.09 | 0.17 | 0.01 |
| O24 | 3.17 | −0.57 2.64 −1.66 | 0.15 | −0.05 |
| O42 | 3.22 | −0.56 −2.78 −1.52 | 0.02 | −0.05 |
| O48 | 3.26 | −0.54 −2.69 1.76 | 0.05 | 0.01 |
| O30 | 3.33 | −0.60 2.75 1.78 | 0.10 | 0.01 |
| O46 | 3.36 | −2.77 0.81 −1.73 | 0.06 | 0.00 |
| Mn72 | 3.67 | 3.33 −0.98 −1.19 | 0.31 | 4.61 |
| O29 | 4.10 | 2.80 0.36 −2.98 | 0.65 | −0.02 |
| O52 | 6.08 | 3.10 −0.19 −5.22 | 0.40 | −0.01 |

VASP's levels round the last filled one were these, in eV.

```
 spin component 1
 k-point     1 :       0.2300    0.2700   -0.1670
  band No.  band energies     occupation
    379       5.0867      1.00000
    380       5.1266      1.00000
    381       5.1412      1.00000
    382       5.3777      1.00000
    383       5.4412      1.00000
    384       5.4998      1.00000
    385       7.9290      0.00044
    386       8.6055      0.00000
    387       8.8457      0.00000
    388       8.8762      0.00000
    389       9.1094      0.00000
    390       9.1742      0.00000
 spin component 2
 k-point     1 :       0.2300    0.2700   -0.1670
  band No.  band energies     occupation
    380       5.0280      1.00000
    381       5.0679      1.00000
    382       5.1432      1.00000
    383       5.3601      1.00000
    384       5.5894      1.00000
    385       7.8349      0.99956
    386       8.6588      0.00000
    387       8.7733      0.00000
    388       8.8589      0.00000
    389       9.0126      0.00000
    390       9.1087      0.00000
    391       9.2288      0.00000
```

The mean potential at the atoms differs from the perfect cell's so that −0.186 eV is added to each, and the perfect cell's highest filled level, 4.956 eV, is taken away. The shares are from VASP's projections on the atoms.

| Spin | Band | Level (eV) | Filling | Atoms spanned | Largest shares |
|---|---|---|---|---|---|
| up | 382 | 0.24 | 1.00 | 4.7 | Mn66 43%, Mn64 9%, O27 8% |
| up | 383 | 0.30 | 1.00 | 11 | Mn64 17%, Mn74 17%, O40 11% |
| up | 384 | 0.36 | 1.00 | 6.4 | Mn64 30%, Mn74 22%, S61 7% |
| up | 385 | 2.79 | 0.00 | 59.4 | Sn89 4%, Sn81 4%, Sn86 4% |
| down | 383 | 0.22 | 1.00 | 2.8 | Mn67 59%, O38 9%, O6 8% |
| down | 384 | 0.45 | 1.00 | 6.3 | Mn71 26%, O40 21%, Mn73 18% |
| down | 385 | 2.69 | 1.00 | 58.9 | Sn86 4%, Sn89 4%, Sn81 3% |
| down | 386 | 3.52 | 0.00 | 25.5 | Sn89 14%, S61 7%, Mn74 4% |

The defect, or an ion beside it, has given up one or more of the electrons that its nominal charge would keep. The orbital that holds the electron, or part of it, spans 58.9 atoms and lies near the conduction band's edge, so the electron has gone to the band. From this start the defect doesn't localise that carrier, so this isn't counted as a charge state of its own. The carrier is taken as free, which leaves out any weaker binding.

##### Charge −2, started in void 1, away from the host's anions

VASP printed this energy after each step of the relaxation, in eV, and then these last iterations.

```
   1 F= -.10484513E+04 E0= -.10484513E+04  d E =-.360825E-07  mag=    -0.0000
   1 F= -.10519649E+04 E0= -.10519649E+04  d E =-.105196E+04  mag=     0.0013
   2 F= -.10543084E+04 E0= -.10543084E+04  d E =-.105431E+04  mag=    -0.0020
   3 F= -.10548738E+04 E0= -.10548738E+04  d E =-.105487E+04  mag=     0.0001
   4 F= -.10551619E+04 E0= -.10551619E+04  d E =-.105516E+04  mag=    -0.0003
   5 F= -.10553653E+04 E0= -.10553653E+04  d E =-.105537E+04  mag=    -0.0002
   6 F= -.10554880E+04 E0= -.10554880E+04  d E =-.105549E+04  mag=     0.0004
   7 F= -.10555487E+04 E0= -.10555487E+04  d E =-.105555E+04  mag=    -0.0007
   8 F= -.10555848E+04 E0= -.10555848E+04  d E =-.105558E+04  mag=     0.0001
   9 F= -.10556106E+04 E0= -.10556106E+04  d E =-.105561E+04  mag=     0.0000
  10 F= -.10556272E+04 E0= -.10556272E+04  d E =-.105563E+04  mag=    -0.0002
  11 F= -.10556408E+04 E0= -.10556408E+04  d E =-.105564E+04  mag=    -0.0003
  12 F= -.10556548E+04 E0= -.10556548E+04  d E =-.105565E+04  mag=     0.0002
  13 F= -.10556742E+04 E0= -.10556742E+04  d E =-.105567E+04  mag=     0.0001
  14 F= -.10557069E+04 E0= -.10557069E+04  d E =-.105571E+04  mag=     0.0003
  15 F= -.10557297E+04 E0= -.10557297E+04  d E =-.105573E+04  mag=     0.0001
  16 F= -.10557624E+04 E0= -.10557624E+04  d E =-.105576E+04  mag=    -0.0001
  17 F= -.10557592E+04 E0= -.10557592E+04  d E =-.105576E+04  mag=     0.0001
  18 F= -.10558173E+04 E0= -.10558173E+04  d E =-.105582E+04  mag=     0.0002
  19 F= -.10558363E+04 E0= -.10558363E+04  d E =-.105584E+04  mag=    -0.0000
  20 F= -.10558584E+04 E0= -.10558584E+04  d E =-.105586E+04  mag=     0.0000
  21 F= -.10558694E+04 E0= -.10558694E+04  d E =-.105587E+04  mag=     0.0000
  22 F= -.10558862E+04 E0= -.10558862E+04  d E =-.105589E+04  mag=    -0.0000
  23 F= -.10558990E+04 E0= -.10558990E+04  d E =-.105590E+04  mag=    -0.0001
  24 F= -.10559105E+04 E0= -.10559105E+04  d E =-.105591E+04  mag=     0.0000
  25 F= -.10559192E+04 E0= -.10559192E+04  d E =-.105592E+04  mag=    -0.0000
  26 F= -.10559302E+04 E0= -.10559302E+04  d E =-.105593E+04  mag=     0.0002
  27 F= -.10559452E+04 E0= -.10559452E+04  d E =-.105595E+04  mag=    -0.0001
  28 F= -.10559663E+04 E0= -.10559663E+04  d E =-.105597E+04  mag=    -0.0000
  29 F= -.10559939E+04 E0= -.10559939E+04  d E =-.105599E+04  mag=    -0.0000
  30 F= -.10559708E+04 E0= -.10559708E+04  d E =-.105597E+04  mag=     0.0000
  31 F= -.10559710E+04 E0= -.10559710E+04  d E =-.105597E+04  mag=     0.0000
  32 F= -.10560244E+04 E0= -.10560244E+04  d E =-.105602E+04  mag=    -0.0000
  33 F= -.10560524E+04 E0= -.10560524E+04  d E =-.105605E+04  mag=     0.0000
  34 F= -.10560633E+04 E0= -.10560633E+04  d E =-.105606E+04  mag=    -0.0000
  35 F= -.10560698E+04 E0= -.10560698E+04  d E =-.105607E+04  mag=     0.0000
  36 F= -.10560738E+04 E0= -.10560738E+04  d E =-.105607E+04  mag=     0.0000
  37 F= -.10560762E+04 E0= -.10560762E+04  d E =-.105608E+04  mag=    -0.0000
  38 F= -.10560784E+04 E0= -.10560784E+04  d E =-.105608E+04  mag=     0.0000
   1 F= -.10560785E+04 E0= -.10560785E+04  d E =-.646001E-13  mag=    -0.0000

       N       E                     dE             d eps       ncg     rms          rms(c)
...
DAV:   5    -0.105608018855E+04   -0.78557E-02   -0.10618E-01  1784   0.731E-01    0.579E-01
DAV:   6    -0.105608003728E+04    0.15126E-03   -0.60581E-03  2144   0.189E-01    0.515E-01
DAV:   7    -0.105607876639E+04    0.12709E-02   -0.37538E-03  1744   0.183E-01    0.360E-01
DAV:   8    -0.105607881692E+04   -0.50530E-04   -0.77247E-03  1960   0.253E-01    0.208E-01
DAV:   9    -0.105607843302E+04    0.38390E-03   -0.33749E-03  1960   0.176E-01    0.135E-01
DAV:  10    -0.105607847179E+04   -0.38774E-04   -0.75454E-04  1304   0.802E-02
   1 F= -.10560785E+04 E0= -.10560785E+04  d E =-.646001E-13  mag=    -0.0000

  free  energy   TOTEN  =     -1056.07847179 eV
  energy  without entropy=    -1056.07847179  energy(sigma->0) =    -1056.07847179
```

At this charge every ion could keep its nominal one. It started from the perfect crystal's positions, slightly shaken. In 40 steps F fell by 7.63 eV, E0 ended at −1056.0785 eV, and the largest force ended at 0.081 eV/Å. The cell's moment is 0.00 μB, against 0.00 without the defect. The relaxation and the second sampling of k took 129 min of wall time on 16 CPU cores.

Its atoms are O 1 to 54, S 55 to 61, Mn 62 to 79 and Sn 80 to 91. These are the relaxed atoms nearest to the defect, and any others that moved far, with the moments that VASP found in their spheres.

| Atom | From the defect (Å) | Offset x, y, z (Å) | Moved (Å) | Moment (μB) |
|---|---|---|---|---|
| S61 (the defect's) | 0.00 | 0.00 0.00 0.00 |  | 0.00 |
| Mn79 | 2.31 | −0.20 −2.27 −0.32 | 0.88 | −4.49 |
| Mn74 | 2.36 | 2.23 0.49 −0.60 | 0.11 | 4.53 |
| Mn76 | 2.61 | −0.82 1.05 2.25 | 0.25 | 4.60 |
| Sn89 | 2.72 | −0.42 0.92 −2.53 | 0.28 | 0.00 |
| O40 | 2.80 | 1.04 2.10 −1.52 | 0.28 | −0.04 |
| O8 | 2.98 | −2.65 0.20 1.36 | 0.18 | 0.00 |
| O5 | 2.99 | −2.28 0.18 −1.92 | 0.53 | 0.03 |
| O32 | 3.00 | 0.30 2.65 1.39 | 0.15 | 0.01 |
| O48 | 3.01 | 1.92 −1.26 1.95 | 2.01 | −0.01 |
| O35 | 3.13 | −0.24 −0.93 2.98 | 0.26 | 0.01 |
| O42 | 3.15 | 0.76 −0.71 −2.98 | 0.28 | −0.03 |
| O20 | 3.40 | −2.21 −2.56 −0.24 | 0.06 | −0.01 |
| O50 | 3.40 | 0.24 −2.96 1.66 | 0.27 | 0.00 |
| S59 | 3.47 | 0.90 −1.99 2.69 | 1.02 | −0.01 |

VASP's levels round the last filled one were these, in eV.

```
 spin component 1
 k-point     1 :       0.2300    0.2700   -0.1670
  band No.  band energies     occupation
    380       5.1132      1.00000
    381       5.1547      1.00000
    382       5.2495      1.00000
    383       5.3941      1.00000
    384       5.4435      1.00000
    385       5.8722      1.00000
    386       7.8959      0.00000
    387       8.7578      0.00000
    388       8.8113      0.00000
    389       8.8692      0.00000
    390       9.1398      0.00000
    391       9.2755      0.00000
 spin component 2
 k-point     1 :       0.2300    0.2700   -0.1670
  band No.  band energies     occupation
    380       5.0725      1.00000
    381       5.1248      1.00000
    382       5.1723      1.00000
    383       5.1922      1.00000
    384       5.3174      1.00000
    385       5.7935      1.00000
    386       7.8871      0.00000
    387       8.7592      0.00000
    388       8.8263      0.00000
    389       8.8378      0.00000
    390       9.0867      0.00000
    391       9.1959      0.00000
```

The mean potential at the atoms differs from the perfect cell's so that −0.176 eV is added to each, and the perfect cell's highest filled level, 4.956 eV, is taken away. The shares are from VASP's projections on the atoms.

| Spin | Band | Level (eV) | Filling | Atoms spanned | Largest shares |
|---|---|---|---|---|---|
| up | 382 | 0.12 | 1.00 | 9.7 | Mn66 24%, Mn62 18%, O5 6% |
| up | 383 | 0.26 | 1.00 | 10.7 | Mn64 19%, Mn66 17%, S61 11% |
| up | 384 | 0.31 | 1.00 | 7.6 | Mn64 32%, S61 9%, Mn66 9% |
| up | 385 | 0.74 | 1.00 | 5.2 | Mn74 37%, S61 16%, O40 13% |
| up | 386 | 2.76 | 0.00 | 60.7 | Sn89 4%, Sn83 3%, Sn86 3% |
| down | 384 | 0.19 | 1.00 | 12.6 | S61 17%, Mn79 13%, Mn71 13% |
| down | 385 | 0.66 | 1.00 | 6.7 | Mn79 20%, O40 19%, S61 19% |
| down | 386 | 2.76 | 0.00 | 61.4 | Sn89 4%, Sn90 3%, Sn82 3% |

VASP's potentials at the atoms were these, in eV.

```
       1 -73.0161       2 -72.9831       3 -73.0198       4 -72.9815       5 -72.3449
       6 -73.1661       7 -73.2711       8 -73.2091       9 -72.6381      10 -72.7591
      11 -74.2069      12 -74.3106      13 -74.0671      14 -73.9543      15 -72.7706
      16 -74.3966      17 -74.5117      18 -72.6534      19 -73.1364      20 -73.1364
      21 -72.9721      22 -72.6763      23 -72.8902      24 -72.9627      25 -73.3429
      26 -73.2275      27 -72.6072      28 -73.1237      29 -74.3497      30 -74.3145
      31 -73.9202      32 -74.0196      33 -72.6692      34 -74.3194      35 -74.2940
      36 -72.6039      37 -73.1309      38 -72.9981      39 -72.6953      40 -72.0168
      41 -72.8468      42 -72.6511      43 -73.3256      44 -73.2196      45 -72.5288
      46 -72.9225      47 -74.3381      48 -73.4163      49 -74.0690      50 -74.1127
      51 -72.5831      52 -74.3756      53 -74.3234      54 -72.3326      55 -92.3669
      56 -92.4225      57 -92.4412      58 -92.3529      59 -92.0680      60 -92.4660
      61 -86.8766      62 -73.1441      63 -73.2276      64 -72.8377      65 -73.2681
      66 -72.8980      67 -73.0212      68 -73.2065      69 -73.2038      70 -73.1072
      71 -72.9543      72 -73.0031      73 -73.0273      74 -72.9979      75 -73.0256
      76 -73.2984      77 -73.2179      78 -73.1332      79 -72.9911      80-106.6778
      81-106.4090      82-106.3898      83-106.6836      84-106.4696      85-106.3698
      86-106.4527      87-106.6484      88-106.3946      89-106.3744      90-106.3909
      91-106.6901
```

The point-charge model gives +0.692 eV for the images. Beyond 5.10 Å the 48 far atoms' potentials differ from the model's by −0.236 V, with a scatter of 0.075 V. So E_corr = 0.692 − (−2)(−0.236) = +0.220 eV.

E_defect − E_perfect = −1056.0785 − (−1063.4075) = 7.329 eV.

With the second sampling of k the same atoms gave this.

```
   1 F= -.10560547E+04 E0= -.10560547E+04  d E =-.170259E-16  mag=    -0.0000
```

There the difference is −1056.0547 − (−1063.3734) = 7.319 eV. The error bar is √(0.010² + 0.149² + 0.005²), which is rounded to 0.15 eV.

Against the pure elements, with E_F = 0, E_f = 7.329 + (0.220) − (−7.878) + (−2)(4.984) = 5.46 ± 0.15 eV. It becomes 5.46 − (−0.19) = 5.65 eV when fixed by the rival phases.

##### Charge −2, another start

VASP printed this energy after each step of the relaxation, in eV, and then these last iterations.

```
   1 F= -.10462181E+04 E0= -.10462181E+04  d E =-.918572E-20  mag=    -0.0000
   1 F= -.10504963E+04 E0= -.10504963E+04  d E =-.105050E+04  mag=    -0.0002
   2 F= -.10525558E+04 E0= -.10525558E+04  d E =-.105256E+04  mag=    -0.0002
   3 F= -.10528994E+04 E0= -.10528994E+04  d E =-.105290E+04  mag=    -0.0002
   4 F= -.10530770E+04 E0= -.10530770E+04  d E =-.105308E+04  mag=     0.0001
   5 F= -.10531575E+04 E0= -.10531575E+04  d E =-.105316E+04  mag=     0.0000
   6 F= -.10532426E+04 E0= -.10532426E+04  d E =-.105324E+04  mag=     0.0001
   7 F= -.10534509E+04 E0= -.10534509E+04  d E =-.105345E+04  mag=     0.0001
   8 F= -.10535760E+04 E0= -.10535760E+04  d E =-.105358E+04  mag=     0.0000
   9 F= -.10537530E+04 E0= -.10537530E+04  d E =-.105375E+04  mag=    -0.0000
  10 F= -.10540028E+04 E0= -.10540028E+04  d E =-.105400E+04  mag=    -0.0000
  11 F= -.10540890E+04 E0= -.10540890E+04  d E =-.105409E+04  mag=    -0.0000
  12 F= -.10541461E+04 E0= -.10541461E+04  d E =-.105415E+04  mag=    -0.0000
  13 F= -.10541827E+04 E0= -.10541827E+04  d E =-.105418E+04  mag=     0.0000
  14 F= -.10542035E+04 E0= -.10542035E+04  d E =-.105420E+04  mag=     0.0000
  15 F= -.10542177E+04 E0= -.10542177E+04  d E =-.105422E+04  mag=     0.0000
  16 F= -.10542290E+04 E0= -.10542290E+04  d E =-.105423E+04  mag=     0.0000
  17 F= -.10542352E+04 E0= -.10542352E+04  d E =-.105424E+04  mag=     0.0000
  18 F= -.10542393E+04 E0= -.10542393E+04  d E =-.105424E+04  mag=    -0.0000
  19 F= -.10542438E+04 E0= -.10542438E+04  d E =-.105424E+04  mag=    -0.0000
  20 F= -.10542468E+04 E0= -.10542468E+04  d E =-.105425E+04  mag=    -0.0000
  21 F= -.10542496E+04 E0= -.10542496E+04  d E =-.105425E+04  mag=     0.0000
  22 F= -.10542518E+04 E0= -.10542518E+04  d E =-.105425E+04  mag=    -0.0000
  23 F= -.10542528E+04 E0= -.10542528E+04  d E =-.105425E+04  mag=    -0.0000
  24 F= -.10542543E+04 E0= -.10542543E+04  d E =-.105425E+04  mag=     0.0000
   1 F= -.10542555E+04 E0= -.10542555E+04  d E =-.406780E-62  mag=    -0.0000

       N       E                     dE             d eps       ncg     rms          rms(c)
...
DAV:   7    -0.105425661552E+04    0.56487E-03   -0.30374E-04   896   0.746E-02    0.523E-01
DAV:   8    -0.105425855496E+04   -0.19394E-02   -0.44285E-02  1936   0.648E-01    0.457E-01
DAV:   9    -0.105425689469E+04    0.16603E-02   -0.81847E-03  1672   0.254E-01    0.372E-01
DAV:  10    -0.105425615499E+04    0.73970E-03   -0.43987E-03  1656   0.124E-01    0.253E-01
DAV:  11    -0.105425544050E+04    0.71448E-03   -0.23861E-03  1648   0.129E-01    0.168E-01
DAV:  12    -0.105425551731E+04   -0.76810E-04   -0.47065E-04  1072   0.937E-02
   1 F= -.10542555E+04 E0= -.10542555E+04  d E =-.406780E-62  mag=    -0.0000

  free  energy   TOTEN  =     -1054.25551731 eV
  energy  without entropy=    -1054.25551731  energy(sigma->0) =    -1054.25551731
```

At this charge every ion could keep its nominal one. It started from PET-MAD's structure, slightly shaken. In 26 steps F fell by 8.04 eV, E0 ended at −1054.2555 eV, and the largest force ended at 0.068 eV/Å. The cell's moment is 0.00 μB, against 0.00 without the defect. The relaxation and the second sampling of k took 43 min of wall time on 16 CPU cores.

Its atoms are O 1 to 54, S 55 to 61, Mn 62 to 79 and Sn 80 to 91. These are the relaxed atoms nearest to the defect, and any others that moved far, with the moments that VASP found in their spheres.

| Atom | From the defect (Å) | Offset x, y, z (Å) | Moved (Å) | Moment (μB) |
|---|---|---|---|---|
| S61 (the defect's) | 0.00 | 0.00 0.00 0.00 |  | 0.02 |
| O40 | 1.69 | 0.64 −0.67 −1.41 | 1.39 | 0.01 |
| Mn73 | 2.41 | −2.09 1.03 −0.61 | 0.24 | −4.51 |
| Mn74 | 2.46 | 0.84 −2.32 −0.01 | 0.25 | 4.52 |
| O32 | 2.61 | −1.56 0.21 2.08 | 0.49 | 0.01 |
| O19 | 2.77 | 2.61 −0.92 0.09 | 0.44 | 0.04 |
| S57 | 2.97 | −0.72 1.38 2.52 | 0.29 | 0.01 |
| Mn71 | 2.99 | 0.92 0.94 −2.69 | 0.78 | −4.56 |
| O30 | 3.02 | −0.95 2.47 1.46 | 0.57 | 0.02 |
| Mn68 | 3.04 | 0.56 2.99 −0.02 | 0.18 | 4.59 |
| O27 | 3.14 | 2.09 1.96 −1.28 | 0.15 | 0.02 |
| Sn89 | 3.17 | −1.89 −1.58 −1.99 | 0.23 | −0.01 |
| O24 | 3.21 | −0.85 2.06 −2.32 | 0.19 | −0.04 |
| O33 | 3.27 | 2.04 2.05 1.52 | 0.08 | 0.00 |
| O54 | 3.90 | −0.58 −0.28 −3.84 | 0.37 | 0.01 |
| O29 | 4.25 | 2.36 −0.42 −3.51 | 0.42 | −0.01 |
| O17 | 4.49 | −1.59 2.03 3.68 | 0.35 | 0.01 |
| O5 | 4.66 | −3.64 −2.69 −1.13 | 0.31 | 0.00 |
| O38 | 5.43 | 4.66 −2.73 0.55 | 0.48 | −0.02 |
| O52 | 6.48 | 2.81 −0.81 −5.78 | 0.32 | −0.01 |

VASP's levels round the last filled one were these, in eV.

```
 spin component 1
 k-point     1 :       0.2300    0.2700   -0.1670
  band No.  band energies     occupation
    380       5.0498      1.00000
    381       5.2558      1.00000
    382       5.4446      1.00000
    383       5.5999      1.00000
    384       5.8847      1.00000
    385       6.4545      1.00000
    386       8.1209      0.00000
    387       8.7979      0.00000
    388       8.8692      0.00000
    389       9.0329      0.00000
    390       9.1879      0.00000
    391       9.3049      0.00000
 spin component 2
 k-point     1 :       0.2300    0.2700   -0.1670
  band No.  band energies     occupation
    380       5.1479      1.00000
    381       5.2941      1.00000
    382       5.5011      1.00000
    383       5.6476      1.00000
    384       5.9197      1.00000
    385       6.4378      1.00000
    386       8.0828      0.00000
    387       8.8644      0.00000
    388       8.8979      0.00000
    389       9.0703      0.00000
    390       9.1427      0.00000
    391       9.2556      0.00000
```

The mean potential at the atoms differs from the perfect cell's so that −0.189 eV is added to each, and the perfect cell's highest filled level, 4.956 eV, is taken away. The shares are from VASP's projections on the atoms.

| Spin | Band | Level (eV) | Filling | Atoms spanned | Largest shares |
|---|---|---|---|---|---|
| up | 381 | 0.11 | 1.00 | 8.1 | Mn64 30%, O40 11%, S61 11% |
| up | 382 | 0.30 | 1.00 | 8.2 | Mn66 28%, Mn64 16%, Mn78 6% |
| up | 383 | 0.45 | 1.00 | 8.7 | Mn66 23%, O40 15%, Mn64 12% |
| up | 384 | 0.74 | 1.00 | 6.5 | Mn74 28%, S61 21%, O40 16% |
| up | 385 | 1.31 | 1.00 | 8.9 | Sn89 25%, S61 14%, O5 9% |
| up | 386 | 2.98 | 0.00 | 58 | Sn90 4%, Sn86 4%, Sn87 4% |
| down | 381 | 0.15 | 1.00 | 2.9 | Mn67 57%, O38 9%, O6 9% |
| down | 382 | 0.36 | 1.00 | 4.7 | Mn71 42%, O40 12%, S61 12% |
| down | 383 | 0.50 | 1.00 | 4.3 | Mn71 45%, O40 10%, O54 9% |
| down | 384 | 0.77 | 1.00 | 7.4 | Mn73 22%, O40 21%, S61 15% |
| down | 385 | 1.29 | 1.00 | 6.7 | Sn89 32%, S61 15%, O42 10% |
| down | 386 | 2.94 | 0.00 | 58.7 | Sn90 4%, Sn86 4%, Sn80 3% |

VASP's potentials at the atoms were these, in eV.

```
       1 -72.8546       2 -73.1010       3 -73.0290       4 -72.6178       5 -72.3347
       6 -73.0201       7 -73.1958       8 -73.0869       9 -72.7498      10 -72.8907
      11 -74.3588      12 -74.2879      13 -74.0545      14 -73.9422      15 -72.8760
      16 -74.4630      17 -74.3120      18 -72.4758      19 -72.9386      20 -72.8318
      21 -73.0768      22 -72.4114      23 -72.6669      24 -72.9597      25 -73.4020
      26 -72.9210      27 -72.4515      28 -73.1414      29 -74.3831      30 -73.9405
      31 -74.2124      32 -73.9491      33 -72.5575      34 -74.4371      35 -74.3232
      36 -72.8194      37 -73.1491      38 -72.8062      39 -72.8234      40 -72.7742
      41 -73.0185      42 -72.5882      43 -73.4427      44 -73.2035      45 -72.7508
      46 -72.4768      47 -74.3759      48 -74.3217      49 -74.2243      50 -73.9517
      51 -72.7605      52 -74.5361      53 -74.3917      54 -71.8986      55 -92.3752
      56 -92.4328      57 -92.2646      58 -92.5523      59 -92.3904      60 -92.5695
      61 -88.1677      62 -73.2823      63 -73.2003      64 -72.8853      65 -73.1791
      66 -72.6776      67 -72.9564      68 -73.1834      69 -73.2982      70 -73.1292
      71 -72.6255      72 -73.3103      73 -73.0660      74 -73.0031      75 -73.3000
      76 -73.2686      77 -73.1640      78 -73.0242      79 -73.0278      80-106.6853
      81-106.2831      82-106.3263      83-106.5182      84-106.2872      85-106.3701
      86-106.3511      87-106.5559      88-106.4848      89-105.3262      90-106.4569
      91-106.7305
```

The point-charge model gives +0.692 eV for the images. Beyond 5.10 Å the 49 far atoms' potentials differ from the model's by −0.252 V, with a scatter of 0.136 V. So E_corr = 0.692 − (−2)(−0.252) = +0.189 eV.

E_defect − E_perfect = −1054.2555 − (−1063.4075) = 9.152 eV.

With the second sampling of k the same atoms gave this.

```
   1 F= -.10542208E+04 E0= -.10542208E+04  d E =-.158637E-11  mag=    -0.0000
```

There the difference is −1054.2208 − (−1063.3734) = 9.153 eV. The error bar is √(0.001² + 0.272² + 0.003²), which is rounded to 0.27 eV.

Against the pure elements, with E_F = 0, E_f = 9.152 + (0.189) − (−7.878) + (−2)(4.984) = 7.25 ± 0.27 eV. It becomes 7.25 − (−0.19) = 7.44 eV when fixed by the rival phases. The first start shown for this charge has a formation energy lower by 1.791 eV, and that one counts.

##### Its transition levels

Its lowest states cross where E_F = (2.19 − (1.87))/1 = 0.32 eV, from +1 to 0 and E_F = (5.46 − (2.19))/2 = 1.63 eV, from 0 to −2.

#### The S-on-O antisite, on site O10

##### Charge +1

VASP printed this energy after each step of the relaxation, in eV, and then these last iterations.

```
   1 F= -.10628379E+04 E0= -.10628299E+04  d E =-.160257E-01  mag=     0.0700
   1 F= -.10666659E+04 E0= -.10666641E+04  d E =-.106667E+04  mag=     9.1257
   2 F= -.10673619E+04 E0= -.10673619E+04  d E =-.106736E+04  mag=     9.0253
   3 F= -.10675243E+04 E0= -.10675243E+04  d E =-.106752E+04  mag=     8.9952
   4 F= -.10676325E+04 E0= -.10676325E+04  d E =-.106763E+04  mag=     8.9969
   5 F= -.10676827E+04 E0= -.10676827E+04  d E =-.106768E+04  mag=     9.0078
   6 F= -.10677208E+04 E0= -.10677208E+04  d E =-.106772E+04  mag=     9.0017
   7 F= -.10677460E+04 E0= -.10677460E+04  d E =-.106775E+04  mag=     8.9994
   8 F= -.10677601E+04 E0= -.10677601E+04  d E =-.106776E+04  mag=     8.9993
   9 F= -.10677686E+04 E0= -.10677686E+04  d E =-.106777E+04  mag=     8.9997
  10 F= -.10677747E+04 E0= -.10677747E+04  d E =-.106777E+04  mag=     9.0000
  11 F= -.10677769E+04 E0= -.10677769E+04  d E =-.106778E+04  mag=     8.9994
  12 F= -.10677783E+04 E0= -.10677783E+04  d E =-.106778E+04  mag=     8.9998
  13 F= -.10677787E+04 E0= -.10677787E+04  d E =-.106778E+04  mag=     9.0000
  14 F= -.10677792E+04 E0= -.10677792E+04  d E =-.106778E+04  mag=     9.0000
  15 F= -.10677791E+04 E0= -.10677791E+04  d E =-.106778E+04  mag=     9.0002
  16 F= -.10677796E+04 E0= -.10677796E+04  d E =-.106778E+04  mag=     9.0001
   1 F= -.10677798E+04 E0= -.10677798E+04  d E =-.346398E-22  mag=     9.0000

       N       E                     dE             d eps       ncg     rms          rms(c)
...
DAV:   4    -0.106777793425E+04    0.28928E-01   -0.63847E-02  2144   0.133E+00    0.490E-01
DAV:   5    -0.106778011184E+04   -0.21776E-02   -0.45673E-02  1872   0.531E-01    0.407E-01
DAV:   6    -0.106778019776E+04   -0.85925E-04   -0.46230E-03  1976   0.162E-01    0.338E-01
DAV:   7    -0.106777984190E+04    0.35586E-03   -0.85845E-04  1312   0.102E-01    0.252E-01
DAV:   8    -0.106777983331E+04    0.85900E-05   -0.33340E-03  1808   0.162E-01    0.132E-01
DAV:   9    -0.106777975396E+04    0.79344E-04   -0.55287E-04  1096   0.691E-02
   1 F= -.10677798E+04 E0= -.10677798E+04  d E =-.346398E-22  mag=     9.0000

  free  energy   TOTEN  =     -1067.77975396 eV
  energy  without entropy=    -1067.77975396  energy(sigma->0) =    -1067.77975396
```

It has 1 hole more than the nominal charges would give. It started from the perfect crystal's positions, with the bonds round one or two ions bent to hold the extra charge, slightly shaken. In 18 steps F fell by 4.94 eV, E0 ended at −1067.7797 eV, and the largest force ended at 0.037 eV/Å. The cell's moment is 9.00 μB, against 0.00 without the defect. The relaxation and the second sampling of k took 46 min of wall time on 16 CPU cores.

Its atoms are O 1 to 53, S 54 to 60, Mn 61 to 78 and Sn 79 to 90. These are the relaxed atoms nearest to the defect, and any others that moved far, with the moments that VASP found in their spheres.

| Atom | From the defect (Å) | Offset x, y, z (Å) | Moved (Å) | Moment (μB) |
|---|---|---|---|---|
| S58 (the defect's) | 0.00 | 0.00 0.00 0.00 | 0.47 | −0.06 |
| S60 | 2.15 | −0.80 −1.23 1.58 | 0.58 | −0.01 |
| Mn68 | 2.38 | 1.48 1.81 0.42 | 0.26 | 3.94 |
| Sn90 | 2.54 | 1.90 −1.02 −1.34 | 0.09 | 0.01 |
| O29 | 2.84 | −0.51 −0.32 2.78 | 0.49 | −0.01 |
| S59 | 2.94 | −2.09 1.95 −0.70 | 0.18 | 0.01 |
| O51 | 2.98 | 0.78 2.59 −1.25 | 0.31 | −0.05 |
| O49 | 2.99 | 0.06 −2.43 1.74 | 0.31 | −0.01 |
| O50 | 3.08 | −2.79 0.67 −1.11 | 0.27 | 0.01 |
| O15 | 3.12 | 0.67 −2.64 −1.52 | 0.07 | −0.01 |
| O44 | 3.14 | 2.80 0.81 −1.16 | 0.15 | 0.06 |
| O37 | 3.15 | 0.90 −0.13 −3.01 | 0.12 | 0.04 |
| O3 | 3.28 | 2.67 0.88 1.68 | 0.13 | 0.01 |
| O43 | 3.33 | 2.70 −1.93 0.28 | 0.04 | 0.00 |

On the way, 1 of the magnetic ions' moments turned over, so this energy also has that change of spin order in it.

These pairs are much closer than any of their kind in the perfect crystal: S–S at 2.15 Å.

VASP's levels round the last filled one were these, in eV.

```
 spin component 1
 k-point     1 :       0.2300    0.2700   -0.1670
  band No.  band energies     occupation
    380       4.9581      1.00000
    381       5.0057      1.00000
    382       5.0706      1.00000
    383       5.0850      1.00000
    384       5.1392      1.00000
    385       5.1945      1.00000
    386       5.8580      0.00000
    387       7.8369      0.00000
    388       8.1873      0.00000
    389       8.6712      0.00000
    390       8.7949      0.00000
    391       8.9004      0.00000
 spin component 2
 k-point     1 :       0.2300    0.2700   -0.1670
  band No.  band energies     occupation
    371       4.8733      1.00000
    372       4.8895      1.00000
    373       4.9396      1.00000
    374       4.9964      1.00000
    375       5.1051      1.00000
    376       5.2277      1.00000
    377       7.6004      0.00000
    378       7.7831      0.00000
    379       8.2209      0.00000
    380       8.3244      0.00000
    381       8.4783      0.00000
    382       8.5465      0.00000
```

The mean potential at the atoms differs from the perfect cell's so that −0.070 eV is added to each, and the perfect cell's highest filled level, 4.956 eV, is taken away. The shares are from VASP's projections on the atoms.

| Spin | Band | Level (eV) | Filling | Atoms spanned | Largest shares |
|---|---|---|---|---|---|
| up | 384 | 0.11 | 1.00 | 8.9 | Mn75 23%, Mn67 21%, O1 6% |
| up | 385 | 0.17 | 1.00 | 3.5 | Mn71 52%, O28 9%, O19 8% |
| up | 386 | 0.83 | 0.00 | 3.4 | Mn68 52%, O51 11%, S58 7% |
| down | 376 | 0.20 | 1.00 | 4.6 | Mn70 43%, Mn74 12%, O24 8% |
| down | 377 | 2.57 | 0.00 | 3.7 | Mn68 48%, S60 18%, S58 6% |

VASP's potentials at the atoms were these, in eV.

```
       1 -73.0283       2 -73.0007       3 -73.6033       4 -72.6044       5 -72.7812
       6 -73.2164       7 -73.2839       8 -73.0730       9 -72.5793      10 -73.1020
      11 -74.2649      12 -74.3874      13 -73.9819      14 -74.1693      15 -72.6214
      16 -74.3529      17 -74.4066      18 -72.7546      19 -73.2405      20 -72.9453
      21 -73.0445      22 -72.5854      23 -72.8875      24 -73.0729      25 -73.8503
      26 -73.1712      27 -72.6213      28 -73.0482      29 -74.7954      30 -74.2481
      31 -73.9316      32 -73.9924      33 -72.6433      34 -74.4090      35 -74.3642
      36 -72.6358      37 -73.1276      38 -73.2409      39 -73.1494      40 -72.6396
      41 -72.8092      42 -73.1182      43 -73.4805      44 -73.2094      45 -72.6574
      46 -73.0185      47 -74.2490      48 -74.2383      49 -74.5020      50 -73.8780
      51 -73.2703      52 -74.4980      53 -72.6799      54 -92.4923      55 -92.3708
      56 -92.3537      57 -92.3331      58 -88.9564      59 -92.2111      60 -92.4800
      61 -73.2283      62 -73.1632      63 -73.2198      64 -73.1862      65 -72.9531
      66 -73.1754      67 -73.1817      68 -75.2621      69 -73.4271      70 -73.1110
      71 -72.9707      72 -72.9762      73 -73.3697      74 -73.0828      75 -73.0543
      76 -73.2868      77 -73.0215      78 -73.0329      79-106.7119      80-106.4687
      81-106.2709      82-106.5216      83-106.5168      84-106.2523      85-106.3586
      86-106.7956      87-106.7024      88-106.3747      89-106.4658      90-106.5884
```

The point-charge model gives +0.173 eV for the images. Beyond 5.10 Å the 49 far atoms' potentials differ from the model's by −0.071 V, with a scatter of 0.066 V. So E_corr = 0.173 − (+1)(−0.071) = +0.244 eV.

E_defect − E_perfect = −1067.7797 − (−1063.4075) = −4.372 eV.

With the second sampling of k the same atoms gave this.

```
   1 F= -.10677410E+04 E0= -.10677410E+04  d E =-.845976E-16  mag=     9.0002
```

There the difference is −1067.7410 − (−1063.3734) = −4.368 eV. The error bar is √(0.005² + 0.066² + 0.001²), which is rounded to 0.07 eV.

Against the pure elements, with E_F = 0, E_f = −4.372 + (0.244) − (−7.878) + (−5.676) + (+1)(4.984) = 3.06 ± 0.07 eV. It becomes 3.06 − (−0.19) + (−2.16) = 1.09 eV when fixed by the rival phases.

##### Charge 0, from O4

VASP printed this energy after each step of the relaxation, in eV, and then these last iterations.

```
   1 F= -.10630288E+04 E0= -.10630288E+04  d E =-.547887E-35  mag=    -0.0000
   1 F= -.10631065E+04 E0= -.10631065E+04  d E =-.106311E+04  mag=     0.0000
   2 F= -.10631473E+04 E0= -.10631473E+04  d E =-.106315E+04  mag=    -0.0000
   3 F= -.10631659E+04 E0= -.10631659E+04  d E =-.106317E+04  mag=    -0.0000
   4 F= -.10631717E+04 E0= -.10631717E+04  d E =-.106317E+04  mag=    -0.0000
   5 F= -.10631729E+04 E0= -.10631729E+04  d E =-.106317E+04  mag=     0.0000
   6 F= -.10631737E+04 E0= -.10631737E+04  d E =-.106317E+04  mag=     0.0000
   1 F= -.10631748E+04 E0= -.10631748E+04  d E =-.112566E-12  mag=     0.0000
   1 F= -.10631743E+04 E0= -.10631743E+04  d E =-.330459E-13  mag=    -0.0000
   1 F= -.10631705E+04 E0= -.10631705E+04  d E =-.126193E-11  mag=    -0.0000
   1 F= -.10631740E+04 E0= -.10631740E+04  d E =-.213489E-12  mag=    -0.0000
   1 F= -.10628879E+04 E0= -.10628879E+04  d E =-.392170E-13  mag=     0.0000
   1 F= -.10631741E+04 E0= -.10631741E+04  d E =-.642619E-14  mag=     0.0000

       N       E                     dE             d eps       ncg     rms          rms(c)
...
DAV:  10    -0.106317496667E+04    0.10940E-01   -0.15972E-01  1944   0.121E+00    0.569E-01
DAV:  11    -0.106317340810E+04    0.15586E-02   -0.34604E-02  1936   0.554E-01    0.365E-01
DAV:  12    -0.106317421655E+04   -0.80845E-03   -0.15890E-02  1792   0.262E-01    0.254E-01
DAV:  13    -0.106317399115E+04    0.22541E-03   -0.13133E-03  1560   0.123E-01    0.160E-01
DAV:  14    -0.106317403383E+04   -0.42683E-04   -0.21947E-03  1628   0.118E-01    0.956E-02
DAV:  15    -0.106317405520E+04   -0.21372E-04   -0.41015E-04  1016   0.729E-02
   1 F= -.10631741E+04 E0= -.10631741E+04  d E =-.642619E-14  mag=     0.0000

  free  energy   TOTEN  =     -1063.17405520 eV
  energy  without entropy=    -1063.17405520  energy(sigma->0) =    -1063.17405520
```

At this charge every ion could keep its nominal one. It started from PET-OMat's structure, slightly shaken. In 13 steps F fell by 0.15 eV, E0 ended at −1063.1741 eV, and the largest force ended at 0.051 eV/Å. The cell's moment is 0.00 μB, against 0.00 without the defect. The relaxation and the second sampling of k took 21 min of wall time on 16 CPU cores.

Its atoms are O 1 to 53, S 54 to 60, Mn 61 to 78 and Sn 79 to 90. These are the relaxed atoms nearest to the defect, and any others that moved far, with the moments that VASP found in their spheres.

| Atom | From the defect (Å) | Offset x, y, z (Å) | Moved (Å) | Moment (μB) |
|---|---|---|---|---|
| S58 (the defect's) | 0.00 | 0.00 0.00 0.00 | 0.33 | −0.02 |
| Mn73 | 2.34 | 1.29 −1.83 0.69 | 0.33 | 4.51 |
| Sn88 | 2.41 | −1.49 −0.98 −1.62 | 0.06 | 0.00 |
| Mn72 | 2.43 | −1.61 1.82 0.20 | 0.28 | −4.55 |
| Mn70 | 2.51 | 1.26 1.30 −1.74 | 0.33 | −4.55 |
| O32 | 2.91 | −0.78 0.56 2.75 | 0.18 | 0.02 |
| O19 | 2.91 | 2.82 −0.19 0.68 | 0.14 | 0.05 |
| O53 | 3.07 | −0.27 0.09 −3.05 | 0.06 | 0.01 |
| O24 | 3.12 | −0.41 2.62 −1.65 | 0.11 | −0.04 |
| O41 | 3.23 | −0.41 −2.79 −1.58 | 0.02 | −0.04 |
| O45 | 3.25 | −2.59 0.78 −1.80 | 0.08 | 0.00 |
| O47 | 3.26 | −0.34 −2.76 1.70 | 0.08 | 0.01 |
| O30 | 3.31 | −0.43 2.76 1.78 | 0.14 | 0.01 |
| O2 | 3.43 | −3.23 0.75 0.88 | 0.02 | −0.01 |

VASP's levels round the last filled one were these, in eV.

```
 spin component 1
 k-point     1 :       0.2300    0.2700   -0.1670
  band No.  band energies     occupation
    376       4.9539      1.00000
    377       5.0170      1.00000
    378       5.0316      1.00000
    379       5.0728      1.00000
    380       5.1073      1.00000
    381       5.2690      1.00000
    382       7.8816      0.00000
    383       8.7586      0.00000
    384       8.7677      0.00000
    385       8.8301      0.00000
    386       9.0951      0.00000
    387       9.1748      0.00000
 spin component 2
 k-point     1 :       0.2300    0.2700   -0.1670
  band No.  band energies     occupation
    376       4.9357      1.00000
    377       4.9807      1.00000
    378       5.0344      1.00000
    379       5.0742      1.00000
    380       5.1867      1.00000
    381       5.3144      1.00000
    382       7.8498      0.00000
    383       8.7655      0.00000
    384       8.7901      0.00000
    385       8.8667      0.00000
    386       9.0692      0.00000
    387       9.1110      0.00000
```

The mean potential at the atoms differs from the perfect cell's so that −0.107 eV is added to each, and the perfect cell's highest filled level, 4.956 eV, is taken away. The shares are from VASP's projections on the atoms.

| Spin | Band | Level (eV) | Filling | Atoms spanned | Largest shares |
|---|---|---|---|---|---|
| up | 381 | 0.21 | 1.00 | 6 | Mn73 34%, Mn63 18%, S58 10% |
| up | 382 | 2.82 | 0.00 | 62.4 | Sn88 3%, Sn80 3%, Sn81 3% |
| down | 380 | 0.12 | 1.00 | 3.9 | Mn70 48%, O27 10%, O53 8% |
| down | 381 | 0.25 | 1.00 | 3.9 | Mn72 47%, S58 17%, O40 6% |
| down | 382 | 2.79 | 0.00 | 61.8 | Sn85 4%, Sn89 3%, Sn81 3% |

E_defect − E_perfect = −1063.1741 − (−1063.4075) = 0.233 eV.

With the second sampling of k the same atoms gave this.

```
   1 F= -.10631432E+04 E0= -.10631432E+04  d E =-.424734E-21  mag=    -0.0000
```

There the difference is −1063.1432 − (−1063.3734) = 0.230 eV. The error bar is √(0.003² + 0.002²), which is rounded to 0.01 eV.

Against the pure elements, with E_F = 0, E_f = 0.233 − (−7.878) + (−5.676) = 2.44 ± 0.01 eV. It becomes 2.44 − (−0.19) + (−2.16) = 0.47 eV when fixed by the rival phases.

##### Charge 0, another start

VASP printed this energy after each step of the relaxation, in eV, and then these last iterations.

```
   1 F= -.10616242E+04 E0= -.10616242E+04  d E =-.358559E-12  mag=    -0.0000
   1 F= -.10621197E+04 E0= -.10621197E+04  d E =-.106212E+04  mag=     0.0000
   2 F= -.10622675E+04 E0= -.10622675E+04  d E =-.106227E+04  mag=    -0.0001
   3 F= -.10623196E+04 E0= -.10623196E+04  d E =-.106232E+04  mag=     0.0001
   4 F= -.10623343E+04 E0= -.10623343E+04  d E =-.106233E+04  mag=    -0.0000
   5 F= -.10623440E+04 E0= -.10623440E+04  d E =-.106234E+04  mag=    -0.0000
   6 F= -.10623474E+04 E0= -.10623474E+04  d E =-.106235E+04  mag=     0.0000
   7 F= -.10623492E+04 E0= -.10623492E+04  d E =-.106235E+04  mag=    -0.0000
   8 F= -.10623500E+04 E0= -.10623500E+04  d E =-.106235E+04  mag=    -0.0000
   9 F= -.10623500E+04 E0= -.10623500E+04  d E =-.106235E+04  mag=     0.0000
  10 F= -.10623504E+04 E0= -.10623504E+04  d E =-.106235E+04  mag=    -0.0000
   1 F= -.10623505E+04 E0= -.10623505E+04  d E =-.153001E-42  mag=    -0.0000

       N       E                     dE             d eps       ncg     rms          rms(c)
...
DAV:   5    -0.106235263648E+04   -0.47525E-02   -0.73131E-02  1824   0.630E-01    0.501E-01
DAV:   6    -0.106235220453E+04    0.43195E-03   -0.49553E-03  2200   0.183E-01    0.424E-01
DAV:   7    -0.106235089660E+04    0.13079E-02   -0.36737E-03  1808   0.194E-01    0.270E-01
DAV:   8    -0.106235072145E+04    0.17515E-03   -0.51119E-03  1936   0.232E-01    0.163E-01
DAV:   9    -0.106235043837E+04    0.28308E-03   -0.26972E-03  1832   0.159E-01    0.117E-01
DAV:  10    -0.106235045713E+04   -0.18755E-04   -0.69174E-04  1208   0.709E-02
   1 F= -.10623505E+04 E0= -.10623505E+04  d E =-.153001E-42  mag=    -0.0000

  free  energy   TOTEN  =     -1062.35045713 eV
  energy  without entropy=    -1062.35045713  energy(sigma->0) =    -1062.35045713
```

At this charge every ion could keep its nominal one. It started from PET-MAD's structure, slightly shaken. In 12 steps F fell by 0.73 eV, E0 ended at −1062.3505 eV, and the largest force ended at 0.047 eV/Å. The cell's moment is 0.00 μB, against 0.00 without the defect. The relaxation and the second sampling of k took 15 min of wall time on 16 CPU cores.

Its atoms are O 1 to 53, S 54 to 60, Mn 61 to 78 and Sn 79 to 90. These are the relaxed atoms nearest to the defect, and any others that moved far, with the moments that VASP found in their spheres.

| Atom | From the defect (Å) | Offset x, y, z (Å) | Moved (Å) | Moment (μB) |
|---|---|---|---|---|
| S58 (the defect's) | 0.00 | 0.00 0.00 0.00 | 0.64 | 0.00 |
| S60 | 2.11 | −0.65 −1.12 1.67 | 0.64 | −0.01 |
| Mn68 | 2.50 | 1.46 1.96 0.55 | 0.04 | −4.56 |
| Sn90 | 2.54 | 2.04 −0.86 −1.25 | 0.04 | 0.00 |
| O29 | 2.81 | −0.27 −0.13 2.79 | 0.42 | 0.00 |
| O49 | 2.93 | 0.28 −2.29 1.81 | 0.33 | −0.02 |
| S59 | 2.94 | −1.94 2.11 −0.65 | 0.21 | 0.01 |
| O50 | 3.02 | −2.69 0.87 −1.07 | 0.36 | 0.01 |
| O15 | 3.04 | 0.87 −2.53 −1.45 | 0.10 | −0.01 |
| O37 | 3.12 | 1.05 0.01 −2.94 | 0.08 | 0.04 |
| O44 | 3.23 | 2.87 0.99 −1.08 | 0.04 | 0.00 |
| O51 | 3.31 | 0.84 2.88 −1.38 | 0.04 | −0.01 |
| Mn61 | 3.31 | −0.56 −1.42 −2.94 | 0.03 | 4.58 |
| O43 | 3.40 | 2.89 −1.77 0.35 | 0.04 | 0.00 |

These pairs are much closer than any of their kind in the perfect crystal: S–S at 2.11 Å.

VASP's levels round the last filled one were these, in eV.

```
 spin component 1
 k-point     1 :       0.2300    0.2700   -0.1670
  band No.  band energies     occupation
    376       4.9703      1.00000
    377       5.0092      1.00000
    378       5.0508      1.00000
    379       5.0858      1.00000
    380       5.1117      1.00000
    381       5.2276      1.00000
    382       7.8397      0.00000
    383       8.1610      0.00000
    384       8.6806      0.00000
    385       8.7821      0.00000
    386       8.8925      0.00000
    387       9.0389      0.00000
 spin component 2
 k-point     1 :       0.2300    0.2700   -0.1670
  band No.  band energies     occupation
    376       4.9359      1.00000
    377       4.9754      1.00000
    378       5.0079      1.00000
    379       5.0345      1.00000
    380       5.1437      1.00000
    381       5.1933      1.00000
    382       7.8307      0.00000
    383       8.3343      0.00000
    384       8.7247      0.00000
    385       8.7900      0.00000
    386       8.9183      0.00000
    387       9.0356      0.00000
```

The mean potential at the atoms differs from the perfect cell's so that −0.112 eV is added to each, and the perfect cell's highest filled level, 4.956 eV, is taken away. The shares are from VASP's projections on the atoms.

| Spin | Band | Level (eV) | Filling | Atoms spanned | Largest shares |
|---|---|---|---|---|---|
| up | 381 | 0.16 | 1.00 | 2.9 | Mn71 57%, O28 9%, O19 8% |
| up | 382 | 2.77 | 0.00 | 62.1 | Sn88 4%, Sn80 4%, Sn84 3% |
| down | 381 | 0.12 | 1.00 | 11.8 | Mn70 16%, Mn74 16%, Mn68 13% |
| down | 382 | 2.76 | 0.00 | 62.2 | Sn80 3%, Sn88 3%, Sn89 3% |

E_defect − E_perfect = −1062.3505 − (−1063.4075) = 1.057 eV.

With the second sampling of k the same atoms gave this.

```
   1 F= -.10623098E+04 E0= -.10623098E+04  d E =-.868127E-51  mag=    -0.0000
```

There the difference is −1062.3098 − (−1063.3734) = 1.064 eV. The error bar is √(0.007² + 0.001²), which is rounded to 0.01 eV.

Against the pure elements, with E_F = 0, E_f = 1.057 − (−7.878) + (−5.676) = 3.26 ± 0.01 eV. It becomes 3.26 − (−0.19) + (−2.16) = 1.29 eV when fixed by the rival phases. The first start shown for this charge has a formation energy lower by 0.824 eV, and that one counts.

##### Charge −1

VASP printed this energy after each step of the relaxation, in eV, and then these last iterations.

```
   1 F= -.10467967E+04 E0= -.10467967E+04  d E =-.232171E-06  mag=     1.0001
   1 F= -.10526988E+04 E0= -.10526988E+04  d E =-.105270E+04  mag=     0.9965
   2 F= -.10539332E+04 E0= -.10539328E+04  d E =-.105393E+04  mag=     0.9752
   3 F= -.10542758E+04 E0= -.10542749E+04  d E =-.105428E+04  mag=     0.9398
   4 F= -.10544303E+04 E0= -.10544294E+04  d E =-.105443E+04  mag=     0.9428
   5 F= -.10544840E+04 E0= -.10544832E+04  d E =-.105448E+04  mag=     0.9518
   6 F= -.10545175E+04 E0= -.10545168E+04  d E =-.105452E+04  mag=     0.9539
   7 F= -.10545331E+04 E0= -.10545323E+04  d E =-.105453E+04  mag=     0.9475
   8 F= -.10545376E+04 E0= -.10545368E+04  d E =-.105454E+04  mag=     0.9464
   9 F= -.10545410E+04 E0= -.10545400E+04  d E =-.105454E+04  mag=     0.9438
  10 F= -.10545416E+04 E0= -.10545407E+04  d E =-.105454E+04  mag=     0.9423
  11 F= -.10545433E+04 E0= -.10545424E+04  d E =-.105454E+04  mag=     0.9440
  12 F= -.10545442E+04 E0= -.10545433E+04  d E =-.105454E+04  mag=     0.9451
  13 F= -.10545455E+04 E0= -.10545446E+04  d E =-.105455E+04  mag=     0.9438
  14 F= -.10545459E+04 E0= -.10545450E+04  d E =-.105455E+04  mag=     0.9425
  15 F= -.10545469E+04 E0= -.10545460E+04  d E =-.105455E+04  mag=     0.9424
  16 F= -.10545475E+04 E0= -.10545466E+04  d E =-.105455E+04  mag=     0.9431
  17 F= -.10545480E+04 E0= -.10545471E+04  d E =-.105455E+04  mag=     0.9429
  18 F= -.10545482E+04 E0= -.10545473E+04  d E =-.105455E+04  mag=     0.9412
   1 F= -.10545492E+04 E0= -.10545482E+04  d E =-.189302E-02  mag=     0.9415

       N       E                     dE             d eps       ncg     rms          rms(c)
DAV:   1    -0.105457124912E+04   -0.10546E+04   -0.16950E+00  2048   0.555E+00    0.167E+00
DAV:   2    -0.105457629647E+04   -0.50474E-02   -0.22180E-01  1736   0.134E+00    0.127E+00
DAV:   3    -0.105455876995E+04    0.17527E-01   -0.14335E-02  1672   0.578E-01    0.826E-01
DAV:   4    -0.105454707650E+04    0.11693E-01   -0.44438E-02  2008   0.936E-01    0.285E-01
DAV:   5    -0.105454915742E+04   -0.20809E-02   -0.21480E-02  1736   0.338E-01    0.343E-01
DAV:   6    -0.105454917605E+04   -0.18633E-04   -0.11611E-03  1592   0.839E-02
   1 F= -.10545492E+04 E0= -.10545482E+04  d E =-.189302E-02  mag=     0.9415

  free  energy   TOTEN  =     -1054.54917605 eV
  energy  without entropy=    -1054.54728304  energy(sigma->0) =    -1054.54822954
```

It started from the perfect crystal's positions, with the bonds round one or two ions bent to hold the extra charge, slightly shaken. In 20 steps F fell by 7.75 eV, E0 ended at −1054.5482 eV, and the largest force ended at 0.034 eV/Å. The cell's moment is 0.94 μB, against 0.00 without the defect. The relaxation and the second sampling of k took 27 min of wall time on 16 CPU cores.

Its atoms are O 1 to 53, S 54 to 60, Mn 61 to 78 and Sn 79 to 90. These are the relaxed atoms nearest to the defect, and any others that moved far, with the moments that VASP found in their spheres.

| Atom | From the defect (Å) | Offset x, y, z (Å) | Moved (Å) | Moment (μB) |
|---|---|---|---|---|
| S58 (the defect's) | 0.00 | 0.00 0.00 0.00 | 0.64 | 0.01 |
| S60 | 2.11 | −0.65 −1.15 1.65 | 0.66 | −0.01 |
| Mn68 | 2.50 | 1.47 1.95 0.53 | 0.04 | −4.55 |
| Sn90 | 2.55 | 2.04 −0.87 −1.26 | 0.05 | 0.02 |
| O29 | 2.80 | −0.28 −0.16 2.78 | 0.45 | 0.00 |
| O49 | 2.93 | 0.29 −2.31 1.79 | 0.34 | −0.01 |
| S59 | 2.94 | −1.93 2.11 −0.68 | 0.22 | 0.01 |
| O50 | 3.03 | −2.68 0.87 −1.10 | 0.37 | 0.01 |
| O15 | 3.06 | 0.87 −2.53 −1.48 | 0.10 | 0.00 |
| O37 | 3.13 | 1.05 0.01 −2.95 | 0.08 | 0.05 |
| O44 | 3.23 | 2.88 0.99 −1.09 | 0.04 | 0.01 |
| O51 | 3.31 | 0.85 2.88 −1.40 | 0.04 | 0.00 |
| Mn61 | 3.35 | −0.55 −1.43 −2.98 | 0.03 | 4.58 |
| O43 | 3.41 | 2.90 −1.78 0.33 | 0.04 | 0.01 |

These pairs are much closer than any of their kind in the perfect crystal: S–S at 2.11 Å.

VASP's levels round the last filled one were these, in eV.

```
 spin component 1
 k-point     1 :       0.2300    0.2700   -0.1670
  band No.  band energies     occupation
    377       5.0216      1.00000
    378       5.0564      1.00000
    379       5.0981      1.00000
    380       5.1249      1.00000
    381       5.2273      1.00000
    382       7.7701      0.97059
    383       8.1359      0.00000
    384       8.6131      0.00000
    385       8.7242      0.00000
    386       8.8325      0.00000
    387       8.9804      0.00000
    388       9.1128      0.00000
 spin component 2
 k-point     1 :       0.2300    0.2700   -0.1670
  band No.  band energies     occupation
    376       4.9624      1.00000
    377       5.0010      1.00000
    378       5.0402      1.00000
    379       5.0637      1.00000
    380       5.1708      1.00000
    381       5.2213      1.00000
    382       7.8236      0.02941
    383       8.3369      0.00000
    384       8.7051      0.00000
    385       8.7759      0.00000
    386       8.9081      0.00000
    387       9.0166      0.00000
```

The mean potential at the atoms differs from the perfect cell's so that −0.129 eV is added to each, and the perfect cell's highest filled level, 4.956 eV, is taken away. The shares are from VASP's projections on the atoms.

| Spin | Band | Level (eV) | Filling | Atoms spanned | Largest shares |
|---|---|---|---|---|---|
| up | 381 | 0.14 | 1.00 | 2.9 | Mn71 57%, O28 9%, O19 8% |
| up | 382 | 2.69 | 0.97 | 61.3 | Sn88 4%, Sn80 4%, Sn84 3% |
| up | 383 | 3.05 | 0.00 | 7.4 | S60 30%, S58 15%, Mn68 11% |
| down | 381 | 0.14 | 1.00 | 10.8 | Mn70 20%, Mn74 17%, Mn68 11% |
| down | 382 | 2.74 | 0.03 | 62 | Sn80 3%, Sn88 3%, Sn89 3% |

The orbital that holds the electron, or part of it, spans 61.3 atoms and lies near the conduction band's edge, so the electron has gone to the band. From this start the defect doesn't localise that carrier, so this isn't counted as a charge state of its own. The carrier is taken as free, which leaves out any weaker binding.

##### Its transition levels

Of these states, that at 0 is lowest for every Fermi level in the gap.

#### The O vacancy, on site O5

##### Charge +2, from O8

VASP printed this energy after each step of the relaxation, in eV, and then these last iterations.

```
   1 F= -.10644962E+04 E0= -.10644878E+04  d E =-.168072E-01  mag=     0.8138
   1 F= -.10648007E+04 E0= -.10647929E+04  d E =-.106480E+04  mag=     0.5745
   2 F= -.10649385E+04 E0= -.10649314E+04  d E =-.106494E+04  mag=     0.3400
   3 F= -.10650777E+04 E0= -.10650750E+04  d E =-.106508E+04  mag=     0.1166
   4 F= -.10648244E+04 E0= -.10648244E+04  d E =-.106482E+04  mag=     0.0024
   5 F= -.10652479E+04 E0= -.10652479E+04  d E =-.106525E+04  mag=     0.0322
   6 F= -.10650125E+04 E0= -.10650125E+04  d E =-.106501E+04  mag=     0.0414
   7 F= -.10653701E+04 E0= -.10653701E+04  d E =-.106537E+04  mag=     0.0225
   8 F= -.10653879E+04 E0= -.10653879E+04  d E =-.106539E+04  mag=    -0.0532
   9 F= -.10654087E+04 E0= -.10654087E+04  d E =-.106541E+04  mag=    -0.0463
  10 F= -.10654120E+04 E0= -.10654120E+04  d E =-.106541E+04  mag=    -0.0030
  11 F= -.10654172E+04 E0= -.10654172E+04  d E =-.106542E+04  mag=    -0.0005
  12 F= -.10654209E+04 E0= -.10654209E+04  d E =-.106542E+04  mag=     0.0003
  13 F= -.10654229E+04 E0= -.10654229E+04  d E =-.106542E+04  mag=     0.0001
  14 F= -.10654227E+04 E0= -.10654227E+04  d E =-.106542E+04  mag=     0.0004
  15 F= -.10654253E+04 E0= -.10654253E+04  d E =-.106543E+04  mag=     0.0003
  16 F= -.10654260E+04 E0= -.10654260E+04  d E =-.106543E+04  mag=     0.0011
  17 F= -.10654273E+04 E0= -.10654273E+04  d E =-.106543E+04  mag=    -0.0003
  18 F= -.10654270E+04 E0= -.10654270E+04  d E =-.106543E+04  mag=    -0.0001
   1 F= -.10654275E+04 E0= -.10654275E+04  d E =-.480720E-15  mag=    -0.0000

       N       E                     dE             d eps       ncg     rms          rms(c)
DAV:   1    -0.106545476148E+04   -0.10655E+04   -0.18556E+00  1928   0.536E+00    0.155E+00
DAV:   2    -0.106545771663E+04   -0.29552E-02   -0.22079E-01  1688   0.126E+00    0.118E+00
DAV:   3    -0.106543795840E+04    0.19758E-01   -0.16412E-02  1616   0.519E-01    0.754E-01
DAV:   4    -0.106542568864E+04    0.12270E-01   -0.44426E-02  1832   0.733E-01    0.282E-01
DAV:   5    -0.106542757545E+04   -0.18868E-02   -0.19034E-02  1664   0.319E-01    0.299E-01
DAV:   6    -0.106542754194E+04    0.33507E-04   -0.10188E-03  1528   0.780E-02
   1 F= -.10654275E+04 E0= -.10654275E+04  d E =-.480720E-15  mag=    -0.0000

  free  energy   TOTEN  =     -1065.42754194 eV
  energy  without entropy=    -1065.42754194  energy(sigma->0) =    -1065.42754194
```

At this charge every ion could keep its nominal one. It started from the perfect crystal's positions, slightly shaken. In 20 steps F fell by 0.93 eV, E0 ended at −1065.4275 eV, and the largest force ended at 0.042 eV/Å. The cell's moment is 0.00 μB, against 0.00 without the defect. The relaxation and the second sampling of k took 34 min of wall time on 16 CPU cores.

Its atoms are O 1 to 53, S 54 to 59, Mn 60 to 77 and Sn 78 to 89. These are the relaxed atoms nearest to the defect, and any others that moved far, with the moments that VASP found in their spheres.

| Atom | From the defect (Å) | Offset x, y, z (Å) | Moved (Å) | Moment (μB) |
|---|---|---|---|---|
| S59 | 1.27 | −0.41 1.17 −0.25 | 0.29 | 0.32 |
| Mn73 | 2.19 | 1.25 −1.39 −1.14 | 0.10 | −4.55 |
| O29 | 2.21 | −0.25 1.90 1.10 | 0.37 | 0.09 |
| O51 | 2.44 | 0.28 2.04 −1.31 | 0.11 | 0.14 |
| O28 | 2.78 | 2.25 0.28 1.61 | 0.24 | −0.02 |
| O45 | 2.90 | −0.51 −0.59 2.79 | 0.11 | 0.04 |
| O43 | 2.90 | 2.59 0.28 −1.26 | 0.09 | 0.01 |
| Mn70 | 3.03 | 0.92 1.14 2.65 | 0.33 | 3.86 |
| O15 | 3.07 | 0.59 −0.40 −2.98 | 0.04 | 0.00 |
| S54 | 3.20 | −2.03 −1.30 −2.11 | 0.09 | 0.00 |
| O47 | 3.24 | −0.37 −3.10 0.88 | 0.07 | −0.01 |
| O52 | 3.26 | −3.01 −0.61 −1.10 | 0.09 | 0.01 |
| Mn75 | 3.45 | −1.87 −2.08 2.02 | 0.04 | −4.57 |
| O21 | 3.58 | 2.74 −2.30 0.11 | 0.02 | 0.00 |

VASP's levels round the last filled one were these, in eV.

```
 spin component 1
 k-point     1 :       0.2300    0.2700   -0.1670
  band No.  band energies     occupation
    372       4.6435      1.00000
    373       4.7116      1.00000
    374       4.8013      1.00000
    375       4.8186      1.00000
    376       4.8534      1.00000
    377       4.9366      1.00000
    378       5.8358      0.00000
    379       7.5758      0.00000
    380       8.4229      0.00000
    381       8.5127      0.00000
    382       8.5353      0.00000
    383       8.8390      0.00000
 spin component 2
 k-point     1 :       0.2300    0.2700   -0.1670
  band No.  band energies     occupation
    372       4.6970      1.00000
    373       4.7439      1.00000
    374       4.7915      1.00000
    375       4.8355      1.00000
    376       4.8781      1.00000
    377       4.9702      1.00000
    378       5.8745      0.00000
    379       7.5497      0.00000
    380       7.9185      0.00000
    381       8.1326      0.00000
    382       8.1697      0.00000
    383       8.3924      0.00000
```

The mean potential at the atoms differs from the perfect cell's so that +0.111 eV is added to each, and the perfect cell's highest filled level, 4.956 eV, is taken away. The shares are from VASP's projections on the atoms.

| Spin | Band | Level (eV) | Filling | Atoms spanned | Largest shares |
|---|---|---|---|---|---|
| up | 377 | 0.09 | 1.00 | 5.3 | Mn60 40%, O4 9%, Mn68 8% |
| up | 378 | 0.99 | 0.00 | 2.6 | Mn70 61%, O19 9%, O28 8% |
| down | 377 | 0.13 | 1.00 | 3.4 | Mn77 53%, O20 9%, O42 8% |
| down | 378 | 1.03 | 0.00 | 4.2 | S59 43%, O51 17%, O29 13% |

But the nominal charges don't describe this state. The lowest empty orbital is led by Mn70, where an electron's potential energy has changed by −2.3 eV, so that ion has been oxidised.

VASP's potentials at the atoms were these, in eV.

```
       1 -73.1985       2 -73.2034       3 -73.3228       4 -72.7051       5 -72.8727
       6 -73.3356       7 -73.4167       8 -73.3488       9 -72.7572      10 -73.1269
      11 -74.4326      12 -74.4823      13 -74.1306      14 -74.2517      15 -72.9243
      16 -74.5284      17 -74.4936      18 -72.8197      19 -73.8963      20 -73.1575
      21 -73.2909      22 -72.8806      23 -73.1511      24 -73.1127      25 -73.5704
      26 -73.4432      27 -72.7976      28 -73.7013      29 -75.4315      30 -74.3260
      31 -74.1515      32 -74.0833      33 -72.8422      34 -74.5613      35 -74.4189
      36 -73.0467      37 -73.3489      38 -73.9241      39 -73.2591      40 -72.7060
      41 -73.0690      42 -73.2047      43 -73.6677      44 -73.4554      45 -72.7979
      46 -73.1105      47 -74.3935      48 -74.3080      49 -74.0129      50 -73.0804
      51 -75.3665      52 -74.5986      53 -72.8378      54 -92.6373      55 -92.4754
      56 -92.4381      57 -92.5237      58 -92.3697      59 -92.3528      60 -73.2822
      61 -73.3110      62 -73.2691      63 -73.3996      64 -73.2040      65 -73.5263
      66 -73.3680      67 -73.4348      68 -73.3468      69 -73.6076      70 -75.5832
      71 -73.1445      72 -73.4206      73 -73.8247      74 -73.3705      75 -73.3910
      76 -73.2324      77 -73.0589      78-106.8238      79-106.4742      80-106.4818
      81-106.7033      82-106.6614      83-106.6104      84-106.5738      85-107.0095
      86-106.7117      87-106.4438      88-106.6284      89-106.8776
```

The point-charge model gives +0.692 eV for the images. Beyond 5.10 Å the 42 far atoms' potentials differ from the model's by +0.144 V, with a scatter of 0.089 V. So E_corr = 0.692 − (+2)(0.144) = +0.404 eV.

E_defect − E_perfect = −1065.4275 − (−1063.4075) = −2.020 eV.

With the second sampling of k the same atoms gave this.

```
   1 F= -.10653971E+04 E0= -.10653971E+04  d E =-.453582E-20  mag=     0.0000
```

There the difference is −1065.3971 − (−1063.3734) = −2.024 eV. The error bar is √(0.004² + 0.179² + 0.001²), which is rounded to 0.18 eV.

Against the pure elements, with E_F = 0, E_f = −2.020 + (0.404) + (−5.676) + (+2)(4.984) = 2.68 ± 0.18 eV. It becomes 2.68 + (−2.16) = 0.52 eV when fixed by the rival phases.

##### Charge +2, another start, from the atoms of charge +1

VASP printed this energy after each step of the relaxation, in eV, and then these last iterations.

```
   1 F= -.10643247E+04 E0= -.10643247E+04  d E =-.216167E-24  mag=    -0.0000
   1 F= -.10648842E+04 E0= -.10648842E+04  d E =-.106488E+04  mag=    -0.0000
   2 F= -.10649752E+04 E0= -.10649752E+04  d E =-.106498E+04  mag=    -0.0000
   3 F= -.10650308E+04 E0= -.10650308E+04  d E =-.106503E+04  mag=    -0.0000
   4 F= -.10650447E+04 E0= -.10650447E+04  d E =-.106504E+04  mag=    -0.0000
   5 F= -.10650550E+04 E0= -.10650550E+04  d E =-.106506E+04  mag=    -0.0000
   6 F= -.10650587E+04 E0= -.10650587E+04  d E =-.106506E+04  mag=    -0.0000
   7 F= -.10650618E+04 E0= -.10650618E+04  d E =-.106506E+04  mag=    -0.0000
   8 F= -.10650625E+04 E0= -.10650625E+04  d E =-.106506E+04  mag=    -0.0000
   9 F= -.10650625E+04 E0= -.10650625E+04  d E =-.106506E+04  mag=    -0.0000
  10 F= -.10650637E+04 E0= -.10650637E+04  d E =-.106506E+04  mag=    -0.0000
  11 F= -.10650643E+04 E0= -.10650643E+04  d E =-.106506E+04  mag=    -0.0000
  12 F= -.10650650E+04 E0= -.10650650E+04  d E =-.106506E+04  mag=    -0.0000
   1 F= -.10650652E+04 E0= -.10650652E+04  d E =-.616445E-19  mag=    -0.0000

       N       E                     dE             d eps       ncg     rms          rms(c)
...
DAV:   4    -0.106506250991E+04    0.27225E-01   -0.72306E-02  2192   0.125E+00    0.402E-01
DAV:   5    -0.106506561966E+04   -0.31098E-02   -0.39214E-02  1760   0.463E-01    0.349E-01
DAV:   6    -0.106506565417E+04   -0.34510E-04   -0.23005E-03  1864   0.116E-01    0.313E-01
DAV:   7    -0.106506528556E+04    0.36862E-03   -0.11461E-03  1328   0.109E-01    0.221E-01
DAV:   8    -0.106506538188E+04   -0.96327E-04   -0.30638E-03  1768   0.154E-01    0.125E-01
DAV:   9    -0.106506520486E+04    0.17702E-03   -0.92384E-04  1368   0.101E-01
   1 F= -.10650652E+04 E0= -.10650652E+04  d E =-.616445E-19  mag=    -0.0000

  free  energy   TOTEN  =     -1065.06520486 eV
  energy  without entropy=    -1065.06520486  energy(sigma->0) =    -1065.06520486
```

At this charge every ion could keep its nominal one. It started from an earlier relaxed structure of charge +1, whose atoms had ended in other places. In 14 steps F fell by 0.74 eV, E0 ended at −1065.0652 eV, and the largest force ended at 0.025 eV/Å. The cell's moment is 0.00 μB, against 0.00 without the defect. The relaxation and the second sampling of k took 33 min of wall time on 16 CPU cores.

Its atoms are O 1 to 53, S 54 to 59, Mn 60 to 77 and Sn 78 to 89. These are the relaxed atoms nearest to the defect, and any others that moved far, with the moments that VASP found in their spheres.

| Atom | From the defect (Å) | Offset x, y, z (Å) | Moved (Å) | Moment (μB) |
|---|---|---|---|---|
| Sn88 | 2.39 | −1.72 1.00 1.32 | 0.34 | 0.01 |
| Sn83 | 2.40 | 1.72 1.00 −1.33 | 0.34 | −0.01 |
| Mn71 | 2.66 | 1.53 −2.05 0.74 | 0.27 | −4.56 |
| Mn76 | 2.67 | −1.53 −2.05 −0.76 | 0.27 | 4.56 |
| O37 | 2.73 | −2.39 −0.88 0.99 | 0.16 | 0.03 |
| O24 | 2.74 | 2.40 −0.88 −0.99 | 0.16 | −0.03 |
| O21 | 2.83 | 0.57 0.10 −2.77 | 0.15 | 0.00 |
| O43 | 2.85 | −0.60 0.10 2.79 | 0.13 | 0.00 |
| O38 | 2.92 | −0.42 2.58 1.30 | 0.14 | 0.00 |
| O28 | 2.93 | 0.41 2.59 −1.31 | 0.13 | 0.00 |
| O45 | 2.97 | 0.33 −2.66 −1.28 | 0.05 | 0.00 |
| O2 | 2.99 | −0.31 −2.67 1.32 | 0.03 | −0.01 |
| O44 | 3.34 | −2.81 1.81 −0.15 | 0.08 | 0.03 |
| O22 | 3.35 | 2.81 1.82 0.13 | 0.09 | −0.03 |

VASP's levels round the last filled one were these, in eV.

```
 spin component 1
 k-point     1 :       0.2300    0.2700   -0.1670
  band No.  band energies     occupation
    372       4.6736      1.00000
    373       4.7046      1.00000
    374       4.8898      1.00000
    375       4.9281      1.00000
    376       4.9700      1.00000
    377       4.9885      1.00000
    378       6.7901      0.00000
    379       7.9647      0.00000
    380       8.0878      0.00000
    381       8.5463      0.00000
    382       8.7751      0.00000
    383       8.8926      0.00000
 spin component 2
 k-point     1 :       0.2300    0.2700   -0.1670
  band No.  band energies     occupation
    372       4.6410      1.00000
    373       4.7332      1.00000
    374       4.8522      1.00000
    375       4.9394      1.00000
    376       4.9483      1.00000
    377       5.0097      1.00000
    378       6.7836      0.00000
    379       7.9665      0.00000
    380       8.0813      0.00000
    381       8.5647      0.00000
    382       8.7754      0.00000
    383       8.8748      0.00000
```

The mean potential at the atoms differs from the perfect cell's so that +0.054 eV is added to each, and the perfect cell's highest filled level, 4.956 eV, is taken away. The shares are from VASP's projections on the atoms.

| Spin | Band | Level (eV) | Filling | Atoms spanned | Largest shares |
|---|---|---|---|---|---|
| up | 377 | 0.09 | 1.00 | 6.7 | Mn72 32%, Mn62 17%, Mn66 7% |
| up | 378 | 1.89 | 0.00 | 20.5 | Sn83 13%, Sn88 12%, O37 5% |
| down | 377 | 0.11 | 1.00 | 7.1 | Mn75 31%, Mn61 17%, O41 7% |
| down | 378 | 1.88 | 0.00 | 20.4 | Sn88 13%, Sn83 12%, O37 5% |

VASP's potentials at the atoms were these, in eV.

```
       1 -73.1638       2 -73.2432       3 -73.3294       4 -72.6953       5 -72.8961
       6 -73.2176       7 -73.4480       8 -73.3468       9 -72.9747      10 -73.0315
      11 -74.3416      12 -74.3000      13 -74.1846      14 -74.0243      15 -72.8757
      16 -74.5037      17 -74.5983      18 -72.7213      19 -73.1748      20 -73.0576
      21 -73.5740      22 -73.0580      23 -72.9310      24 -73.6704      25 -73.4965
      26 -73.2055      27 -72.6750      28 -73.3945      29 -74.4039      30 -74.4629
      31 -74.1142      32 -74.3066      33 -72.7194      34 -74.4858      35 -74.5262
      36 -73.2985      37 -73.7151      38 -73.3805      39 -73.2325      40 -72.9449
      41 -73.1344      42 -73.5701      43 -73.6037      44 -73.0623      45 -73.2604
      46 -74.4153      47 -74.3742      48 -74.1443      49 -74.1101      50 -73.2827
      51 -74.5113      52 -74.3696      53 -72.8437      54 -92.3712      55 -92.5069
      56 -92.5925      57 -92.4338      58 -92.4555      59 -92.4894      60 -73.4384
      61 -73.2007      62 -73.1840      63 -73.2866      64 -73.0924      65 -73.3107
      66 -73.2054      67 -73.4080      68 -73.2317      69 -73.4525      70 -73.3595
      71 -73.4234      72 -73.3453      73 -73.2954      74 -73.4950      75 -73.2207
      76 -73.4410      77 -73.1223      78-106.8616      79-106.4124      80-106.4992
      81-106.6342      82-106.7796      83-106.9853      84-106.3801      85-106.8125
      86-106.6217      87-106.4615      88-106.9883      89-106.8245
```

The point-charge model gives +0.692 eV for the images. Beyond 5.10 Å the 41 far atoms' potentials differ from the model's by +0.078 V, with a scatter of 0.056 V. So E_corr = 0.692 − (+2)(0.078) = +0.536 eV.

E_defect − E_perfect = −1065.0652 − (−1063.4075) = −1.658 eV.

With the second sampling of k the same atoms gave this.

```
   1 F= -.10650287E+04 E0= -.10650287E+04  d E =-.355849E-14  mag=    -0.0000
```

There the difference is −1065.0287 − (−1063.3734) = −1.655 eV. The error bar is √(0.002² + 0.113² + 0.001²), which is rounded to 0.11 eV.

Against the pure elements, with E_F = 0, E_f = −1.658 + (0.536) + (−5.676) + (+2)(4.984) = 3.17 ± 0.11 eV. It becomes 3.17 + (−2.16) = 1.01 eV when fixed by the rival phases. The first start shown for this charge has a formation energy lower by 0.495 eV, and that one counts.

Another start ended at nearly the same energy, in 42 min of wall time on 16 CPU cores.

```
1 F= -.10650652E+04 E0= -.10650652E+04  d E =-.469682E-17  mag=    -0.0000
```

##### Charge +1, from the atoms of charge +2

VASP printed this energy after each step of the relaxation, in eV, and then these last iterations.

```
   1 F= -.10595204E+04 E0= -.10595204E+04  d E =-.207596E-42  mag=    -1.0001
   1 F= -.10598526E+04 E0= -.10598526E+04  d E =-.105985E+04  mag=    -1.0000
   2 F= -.10599558E+04 E0= -.10599558E+04  d E =-.105996E+04  mag=    -1.0000
   3 F= -.10599833E+04 E0= -.10599833E+04  d E =-.105998E+04  mag=    -1.0000
   4 F= -.10599966E+04 E0= -.10599966E+04  d E =-.106000E+04  mag=    -1.0000
   5 F= -.10600051E+04 E0= -.10600051E+04  d E =-.106001E+04  mag=    -1.0000
   6 F= -.10600130E+04 E0= -.10600130E+04  d E =-.106001E+04  mag=    -1.0000
   7 F= -.10600178E+04 E0= -.10600178E+04  d E =-.106002E+04  mag=    -1.0000
   8 F= -.10600197E+04 E0= -.10600197E+04  d E =-.106002E+04  mag=    -1.0000
   9 F= -.10600213E+04 E0= -.10600213E+04  d E =-.106002E+04  mag=    -1.0000
  10 F= -.10600216E+04 E0= -.10600216E+04  d E =-.106002E+04  mag=    -1.0000
  11 F= -.10600224E+04 E0= -.10600224E+04  d E =-.106002E+04  mag=    -1.0000
  12 F= -.10600226E+04 E0= -.10600226E+04  d E =-.106002E+04  mag=    -1.0000
   1 F= -.10600230E+04 E0= -.10600230E+04  d E =-.130383E-32  mag=    -1.0000

       N       E                     dE             d eps       ncg     rms          rms(c)
...
DAV:   3    -0.106003942903E+04    0.17378E-01   -0.16636E-02  1672   0.496E-01    0.789E-01
DAV:   4    -0.106002199935E+04    0.17430E-01   -0.38095E-02  1992   0.864E-01    0.332E-01
DAV:   5    -0.106002316395E+04   -0.11646E-02   -0.24539E-02  1736   0.363E-01    0.317E-01
DAV:   6    -0.106002315495E+04    0.90052E-05   -0.19913E-03  1712   0.116E-01    0.251E-01
DAV:   7    -0.106002293021E+04    0.22473E-03   -0.74123E-04  1320   0.946E-02    0.176E-01
DAV:   8    -0.106002297130E+04   -0.41087E-04   -0.15489E-03  1680   0.118E-01
   1 F= -.10600230E+04 E0= -.10600230E+04  d E =-.130383E-32  mag=    -1.0000

  free  energy   TOTEN  =     -1060.02297130 eV
  energy  without entropy=    -1060.02297130  energy(sigma->0) =    -1060.02297130
```

It has 1 electron more than the nominal charges would give. It started from an earlier relaxed structure of charge +2, whose atoms had ended in other places. In 14 steps F fell by 0.50 eV, E0 ended at −1060.0230 eV, and the largest force ended at 0.023 eV/Å. The cell's moment is −1.00 μB, against 0.00 without the defect. The relaxation and the second sampling of k took 40 min of wall time on 16 CPU cores.

Its atoms are O 1 to 53, S 54 to 59, Mn 60 to 77 and Sn 78 to 89. These are the relaxed atoms nearest to the defect, and any others that moved far, with the moments that VASP found in their spheres.

| Atom | From the defect (Å) | Offset x, y, z (Å) | Moved (Å) | Moment (μB) |
|---|---|---|---|---|
| S59 | 1.34 | −0.48 1.21 −0.34 | 0.19 | −0.29 |
| Mn73 | 2.20 | 1.26 −1.39 −1.14 | 0.10 | −4.59 |
| O29 | 2.21 | −0.32 1.95 1.01 | 0.27 | −0.14 |
| O51 | 2.49 | 0.30 2.04 −1.39 | 0.07 | −0.12 |
| O28 | 2.88 | 2.37 0.24 1.61 | 0.14 | 0.01 |
| Mn70 | 2.92 | 0.83 1.16 2.54 | 0.19 | 4.43 |
| O45 | 2.93 | −0.57 −0.59 2.81 | 0.06 | 0.03 |
| O43 | 2.93 | 2.63 0.27 −1.27 | 0.06 | 0.00 |
| O15 | 3.08 | 0.60 −0.40 −2.99 | 0.03 | −0.01 |
| S54 | 3.23 | −2.03 −1.33 −2.14 | 0.04 | 0.01 |
| O47 | 3.25 | −0.38 −3.11 0.88 | 0.06 | −0.01 |
| O52 | 3.27 | −3.01 −0.63 −1.12 | 0.06 | 0.01 |
| Mn75 | 3.46 | −1.87 −2.08 2.03 | 0.05 | −4.57 |
| O21 | 3.60 | 2.77 −2.30 0.10 | 0.03 | 0.00 |

VASP's levels round the last filled one were these, in eV.

```
 spin component 1
 k-point     1 :       0.2300    0.2700   -0.1670
  band No.  band energies     occupation
    372       4.7471      1.00000
    373       4.8188      1.00000
    374       4.8534      1.00000
    375       4.8818      1.00000
    376       4.9035      1.00000
    377       4.9946      1.00000
    378       5.8889      0.00000
    379       7.6157      0.00000
    380       8.5002      0.00000
    381       8.5515      0.00000
    382       8.6018      0.00000
    383       8.8897      0.00000
 spin component 2
 k-point     1 :       0.2300    0.2700   -0.1670
  band No.  band energies     occupation
    373       4.6961      1.00000
    374       4.7793      1.00000
    375       4.8392      1.00000
    376       4.8711      1.00000
    377       4.8938      1.00000
    378       4.9354      1.00000
    379       7.5808      0.00000
    380       8.4576      0.00000
    381       8.5790      0.00000
    382       8.5935      0.00000
    383       8.8609      0.00000
    384       8.9152      0.00000
```

The mean potential at the atoms differs from the perfect cell's so that +0.063 eV is added to each, and the perfect cell's highest filled level, 4.956 eV, is taken away. The shares are from VASP's projections on the atoms.

| Spin | Band | Level (eV) | Filling | Atoms spanned | Largest shares |
|---|---|---|---|---|---|
| up | 377 | 0.10 | 1.00 | 4 | Mn70 48%, O28 9%, O19 9% |
| up | 378 | 1.00 | 0.00 | 4.8 | S59 36%, Mn70 18%, O29 17% |
| down | 378 | 0.04 | 1.00 | 9.1 | Mn77 30%, Mn69 8%, O20 5% |
| down | 379 | 2.69 | 0.00 | 61.7 | Sn89 4%, Sn88 3%, Sn80 3% |

VASP's potentials at the atoms were these, in eV.

```
       1 -73.2351       2 -73.2411       3 -73.3119       4 -72.7393       5 -72.9389
       6 -73.2904       7 -73.4529       8 -73.3978       9 -72.7747      10 -73.1644
      11 -74.4343      12 -74.4922      13 -74.1697      14 -74.2256      15 -72.9268
      16 -74.5825      17 -74.5238      18 -72.8164      19 -73.3425      20 -73.1881
      21 -73.3188      22 -72.8135      23 -73.0447      24 -73.1927      25 -73.5335
      26 -73.3156      27 -72.7850      28 -73.1885      29 -75.3301      30 -74.4096
      31 -74.1554      32 -74.1447      33 -72.8480      34 -74.5369      35 -74.4836
      36 -72.8812      37 -73.3094      38 -73.4196      39 -73.2852      40 -72.7423
      41 -73.0033      42 -73.2140      43 -73.6114      44 -73.4018      45 -72.7267
      46 -73.1393      47 -74.4463      48 -74.3860      49 -74.0957      50 -72.9245
      51 -75.1631      52 -74.5930      53 -72.8397      54 -92.6145      55 -92.5422
      56 -92.5024      57 -92.5196      58 -92.4549      59 -92.0425      60 -73.3550
      61 -73.3247      62 -73.2884      63 -73.3824      64 -73.1965      65 -73.3955
      66 -73.3757      67 -73.3724      68 -73.3501      69 -73.5095      70 -73.6692
      71 -73.1881      72 -73.3666      73 -73.7554      74 -73.3856      75 -73.3799
      76 -73.2609      77 -73.1376      78-106.7480      79-106.4985      80-106.5408
      81-106.7499      82-106.7108      83-106.5150      84-106.4998      85-106.8124
      86-106.7403      87-106.4817      88-106.5652      89-106.8556
```

The point-charge model gives +0.173 eV for the images. Beyond 5.10 Å the 42 far atoms' potentials differ from the model's by +0.088 V, with a scatter of 0.039 V. So E_corr = 0.173 − (+1)(0.088) = +0.085 eV.

E_defect − E_perfect = −1060.0230 − (−1063.4075) = 3.385 eV.

With the second sampling of k the same atoms gave this.

```
   1 F= -.10599944E+04 E0= -.10599944E+04  d E =-.166740E-61  mag=    -1.0000
```

There the difference is −1059.9944 − (−1063.3734) = 3.379 eV. The error bar is √(0.006² + 0.039² + 0.001²), which is rounded to 0.04 eV.

Against the pure elements, with E_F = 0, E_f = 3.385 + (0.085) + (−5.676) + (+1)(4.984) = 2.78 ± 0.04 eV. It becomes 2.78 + (−2.16) = 0.62 eV when fixed by the rival phases.

Another start, from the atoms of charge 0, ended at nearly the same energy, in 21 min of wall time on 16 CPU cores.

```
1 F= -.10600214E+04 E0= -.10600214E+04  d E =-.114393E-21  mag=     1.0000
```

##### Charge +1, another start

VASP printed this energy after each step of the relaxation, in eV, and then these last iterations.

```
   1 F= -.10583457E+04 E0= -.10583457E+04  d E =-.613138E-22  mag=     0.9998
   1 F= -.10586554E+04 E0= -.10586554E+04  d E =-.105866E+04  mag=    -0.9976
   2 F= -.10589038E+04 E0= -.10589038E+04  d E =-.105890E+04  mag=    -0.9987
   3 F= -.10589393E+04 E0= -.10589393E+04  d E =-.105894E+04  mag=    -0.9990
   4 F= -.10589768E+04 E0= -.10589768E+04  d E =-.105898E+04  mag=    -1.0011
   5 F= -.10589833E+04 E0= -.10589833E+04  d E =-.105898E+04  mag=    -1.0012
   6 F= -.10589882E+04 E0= -.10589882E+04  d E =-.105899E+04  mag=    -1.0003
   7 F= -.10589893E+04 E0= -.10589893E+04  d E =-.105899E+04  mag=    -1.0003
   8 F= -.10589903E+04 E0= -.10589903E+04  d E =-.105899E+04  mag=    -0.9998
   9 F= -.10589907E+04 E0= -.10589907E+04  d E =-.105899E+04  mag=    -1.0002
  10 F= -.10589913E+04 E0= -.10589913E+04  d E =-.105899E+04  mag=    -1.0001
  11 F= -.10589914E+04 E0= -.10589914E+04  d E =-.105899E+04  mag=    -0.9998
  12 F= -.10589919E+04 E0= -.10589919E+04  d E =-.105899E+04  mag=    -1.0003
  13 F= -.10589917E+04 E0= -.10589917E+04  d E =-.105899E+04  mag=    -1.0002
   1 F= -.10589923E+04 E0= -.10589923E+04  d E =-.565061E-65  mag=    -1.0000

       N       E                     dE             d eps       ncg     rms          rms(c)
DAV:   1    -0.105901242372E+04   -0.10590E+04   -0.17575E+00  2104   0.590E+00    0.138E+00
DAV:   2    -0.105901901816E+04   -0.65944E-02   -0.23506E-01  1704   0.135E+00    0.105E+00
DAV:   3    -0.105900201124E+04    0.17007E-01   -0.17284E-02  1656   0.569E-01    0.674E-01
DAV:   4    -0.105899107826E+04    0.10933E-01   -0.31450E-02  1856   0.726E-01    0.266E-01
DAV:   5    -0.105899228164E+04   -0.12034E-02   -0.17208E-02  1712   0.310E-01    0.242E-01
DAV:   6    -0.105899233503E+04   -0.53388E-04   -0.99497E-04  1432   0.802E-02
   1 F= -.10589923E+04 E0= -.10589923E+04  d E =-.565061E-65  mag=    -1.0000

  free  energy   TOTEN  =     -1058.99233503 eV
  energy  without entropy=    -1058.99233503  energy(sigma->0) =    -1058.99233503
```

It has 1 electron more than the nominal charges would give. It started from the perfect crystal's positions, slightly shaken. In 15 steps F fell by 0.65 eV, E0 ended at −1058.9923 eV, and the largest force ended at 0.024 eV/Å. The cell's moment is −1.00 μB, against 0.00 without the defect. The relaxation and the second sampling of k took 25 min of wall time on 16 CPU cores.

Its atoms are O 1 to 53, S 54 to 59, Mn 60 to 77 and Sn 78 to 89. These are the relaxed atoms nearest to the defect, and any others that moved far, with the moments that VASP found in their spheres.

| Atom | From the defect (Å) | Offset x, y, z (Å) | Moved (Å) | Moment (μB) |
|---|---|---|---|---|
| Sn88 | 2.09 | −1.47 0.97 1.13 | 0.05 | −0.11 |
| Sn83 | 2.15 | 1.50 0.98 −1.18 | 0.08 | −0.09 |
| Mn76 | 2.59 | −1.49 −2.01 −0.70 | 0.19 | 4.55 |
| Mn71 | 2.67 | 1.54 −2.06 0.74 | 0.28 | −4.57 |
| O24 | 2.74 | 2.40 −0.88 −1.01 | 0.15 | −0.07 |
| O37 | 2.79 | −2.43 −0.89 1.03 | 0.11 | −0.01 |
| O43 | 2.88 | −0.57 0.10 2.82 | 0.10 | −0.04 |
| O21 | 2.89 | 0.58 0.11 −2.83 | 0.09 | −0.03 |
| O2 | 2.97 | −0.33 −2.65 1.30 | 0.03 | 0.00 |
| O45 | 2.98 | 0.33 −2.66 −1.29 | 0.04 | 0.00 |
| O28 | 3.01 | 0.34 2.68 −1.33 | 0.01 | −0.04 |
| O38 | 3.02 | −0.34 2.70 1.32 | 0.01 | −0.04 |
| O22 | 3.31 | 2.76 1.82 0.17 | 0.04 | −0.06 |
| O44 | 3.31 | −2.75 1.83 −0.20 | 0.05 | −0.02 |

VASP's levels round the last filled one were these, in eV.

```
 spin component 1
 k-point     1 :       0.2300    0.2700   -0.1670
  band No.  band energies     occupation
    372       4.6603      1.00000
    373       4.7786      1.00000
    374       4.8458      1.00000
    375       4.9019      1.00000
    376       4.9213      1.00000
    377       4.9514      1.00000
    378       6.3192      0.00000
    379       7.8188      0.00000
    380       7.9808      0.00000
    381       8.5261      0.00000
    382       8.7361      0.00000
    383       8.8787      0.00000
 spin component 2
 k-point     1 :       0.2300    0.2700   -0.1670
  band No.  band energies     occupation
    373       4.7506      1.00000
    374       4.7971      1.00000
    375       4.8755      1.00000
    376       4.8836      1.00000
    377       4.9305      1.00000
    378       5.4210      1.00000
    379       7.4879      0.00000
    380       7.8911      0.00000
    381       8.5367      0.00000
    382       8.7180      0.00000
    383       8.8300      0.00000
    384       8.9566      0.00000
```

The mean potential at the atoms differs from the perfect cell's so that +0.055 eV is added to each, and the perfect cell's highest filled level, 4.956 eV, is taken away. The shares are from VASP's projections on the atoms.

| Spin | Band | Level (eV) | Filling | Atoms spanned | Largest shares |
|---|---|---|---|---|---|
| up | 377 | 0.05 | 1.00 | 5.2 | Mn72 40%, Mn62 14%, O40 7% |
| up | 378 | 1.42 | 0.00 | 14 | Sn88 16%, Sn83 16%, O44 5% |
| down | 378 | 0.52 | 1.00 | 16.2 | Sn88 16%, Sn83 10%, O38 6% |
| down | 379 | 2.59 | 0.00 | 9.5 | Sn83 22%, Sn88 20%, O24 5% |

VASP's potentials at the atoms were these, in eV.

```
       1 -73.2364       2 -73.2837       3 -73.2942       4 -72.7381       5 -72.9702
       6 -73.2463       7 -73.4530       8 -73.3670       9 -72.9311      10 -73.1137
      11 -74.4235      12 -74.3760      13 -74.1791      14 -74.0686      15 -72.8992
      16 -74.5507      17 -74.6169      18 -72.8023      19 -73.2104      20 -73.1336
      21 -73.5004      22 -72.9309      23 -72.9677      24 -73.5032      25 -73.4687
      26 -73.2417      27 -72.7526      28 -73.3163      29 -74.4144      30 -74.5037
      31 -74.1370      32 -74.2905      33 -72.7947      34 -74.5263      35 -74.5155
      36 -73.0443      37 -73.4511      38 -73.2210      39 -73.3037      40 -72.9480
      41 -73.2032      42 -73.5130      43 -73.4125      44 -72.8352      45 -73.2670
      46 -74.4485      47 -74.3809      48 -74.1350      49 -74.1234      50 -72.9429
      51 -74.5234      52 -74.4653      53 -72.8953      54 -92.4491      55 -92.5459
      56 -92.6270      57 -92.4951      58 -92.4836      59 -92.5062      60 -73.4757
      61 -73.2739      62 -73.2710      63 -73.3583      64 -73.1863      65 -73.2192
      66 -73.3163      67 -73.3419      68 -73.2905      69 -73.4946      70 -73.2558
      71 -73.4389      72 -73.3170      73 -73.3339      74 -73.4258      75 -73.3031
      76 -73.4986      77 -73.1783      78-106.8188      79-106.4751      80-106.5578
      81-106.7218      82-106.8061      83-106.8154      84-106.4670      85-106.7460
      86-106.6917      87-106.5342      88-106.6696      89-106.8065
```

The point-charge model gives +0.173 eV for the images. Beyond 5.10 Å the 41 far atoms' potentials differ from the model's by +0.060 V, with a scatter of 0.029 V. So E_corr = 0.173 − (+1)(0.060) = +0.113 eV.

E_defect − E_perfect = −1058.9923 − (−1063.4075) = 4.415 eV.

With the second sampling of k the same atoms gave this.

```
   1 F= -.10589636E+04 E0= -.10589636E+04  d E =-.572542E-78  mag=    -1.0001
```

There the difference is −1058.9636 − (−1063.3734) = 4.410 eV. The error bar is √(0.005² + 0.029² + 0.000²), which is rounded to 0.03 eV.

Against the pure elements, with E_F = 0, E_f = 4.415 + (0.113) + (−5.676) + (+1)(4.984) = 3.84 ± 0.03 eV. It becomes 3.84 + (−2.16) = 1.68 eV when fixed by the rival phases. The first start shown for this charge has a formation energy lower by 1.059 eV, and that one counts.

##### Charge 0, from O8

VASP printed this energy after each step of the relaxation, in eV, and then these last iterations.

```
   1 F= -.10541625E+04 E0= -.10541625E+04  d E =-.383096E-45  mag=     0.0000
   1 F= -.10542652E+04 E0= -.10542652E+04  d E =-.105427E+04  mag=     0.0000
   2 F= -.10542853E+04 E0= -.10542853E+04  d E =-.105429E+04  mag=     0.0000
   3 F= -.10542937E+04 E0= -.10542937E+04  d E =-.105429E+04  mag=    -0.0000
   4 F= -.10542957E+04 E0= -.10542957E+04  d E =-.105430E+04  mag=    -0.0000
   5 F= -.10542963E+04 E0= -.10542963E+04  d E =-.105430E+04  mag=    -0.0000
   1 F= -.10542965E+04 E0= -.10542965E+04  d E =-.265123E-43  mag=    -0.0000

       N       E                     dE             d eps       ncg     rms          rms(c)
...
DAV:   5    -0.105429721264E+04   -0.22749E-02   -0.48552E-02  1816   0.514E-01    0.399E-01
DAV:   6    -0.105429721141E+04    0.12258E-05   -0.37067E-03  1904   0.150E-01    0.353E-01
DAV:   7    -0.105429644384E+04    0.76757E-03   -0.44783E-03  1800   0.220E-01    0.196E-01
DAV:   8    -0.105429669903E+04   -0.25519E-03   -0.29887E-03  1904   0.152E-01    0.145E-01
DAV:   9    -0.105429649135E+04    0.20768E-03   -0.12830E-03  1600   0.107E-01    0.828E-02
DAV:  10    -0.105429651947E+04   -0.28126E-04   -0.67177E-04  1216   0.705E-02
   1 F= -.10542965E+04 E0= -.10542965E+04  d E =-.265123E-43  mag=    -0.0000

  free  energy   TOTEN  =     -1054.29651947 eV
  energy  without entropy=    -1054.29651947  energy(sigma->0) =    -1054.29651947
```

It has 2 electrons more than the nominal charges would give. It started from PET-OMat's structure, slightly shaken. In 7 steps F fell by 0.13 eV, E0 ended at −1054.2965 eV, and the largest force ended at 0.036 eV/Å. The cell's moment is 0.00 μB, against 0.00 without the defect. The relaxation and the second sampling of k took 18 min of wall time on 16 CPU cores.

Its atoms are O 1 to 53, S 54 to 59, Mn 60 to 77 and Sn 78 to 89. These are the relaxed atoms nearest to the defect, and any others that moved far, with the moments that VASP found in their spheres.

| Atom | From the defect (Å) | Offset x, y, z (Å) | Moved (Å) | Moment (μB) |
|---|---|---|---|---|
| S59 | 1.29 | −0.49 1.12 −0.43 | 0.25 | −0.01 |
| Mn73 | 2.02 | 1.16 −1.28 −1.05 | 0.10 | −4.60 |
| O29 | 2.22 | −0.34 1.99 0.91 | 0.19 | 0.00 |
| O51 | 2.56 | 0.33 2.04 −1.51 | 0.13 | −0.01 |
| Mn70 | 2.83 | 0.77 1.16 2.47 | 0.11 | 4.57 |
| O45 | 2.93 | −0.57 −0.60 2.81 | 0.05 | 0.03 |
| O28 | 2.95 | 2.43 0.26 1.65 | 0.08 | 0.00 |
| O43 | 2.97 | 2.66 0.27 −1.29 | 0.03 | 0.00 |
| O15 | 3.10 | 0.59 −0.41 −3.01 | 0.01 | −0.01 |
| S54 | 3.26 | −2.04 −1.35 −2.15 | 0.02 | 0.01 |
| O47 | 3.26 | −0.38 −3.11 0.89 | 0.05 | −0.01 |
| O52 | 3.34 | −3.06 −0.67 −1.16 | 0.04 | 0.01 |
| Mn75 | 3.46 | −1.87 −2.08 2.04 | 0.06 | −4.57 |
| O16 | 3.57 | 0.38 −3.27 −1.38 | 0.06 | −0.01 |

VASP's levels round the last filled one were these, in eV.

```
 spin component 1
 k-point     1 :       0.2300    0.2700   -0.1670
  band No.  band energies     occupation
    373       4.8116      1.00000
    374       4.8352      1.00000
    375       4.8658      1.00000
    376       4.8927      1.00000
    377       4.9728      1.00000
    378       5.6057      1.00000
    379       7.6034      0.00000
    380       8.4633      0.00000
    381       8.5378      0.00000
    382       8.5659      0.00000
    383       8.8033      0.00000
    384       8.9527      0.00000
 spin component 2
 k-point     1 :       0.2300    0.2700   -0.1670
  band No.  band energies     occupation
    373       4.7218      1.00000
    374       4.7666      1.00000
    375       4.8133      1.00000
    376       4.8198      1.00000
    377       4.8513      1.00000
    378       5.5978      1.00000
    379       7.5860      0.00000
    380       8.4955      0.00000
    381       8.5742      0.00000
    382       8.6006      0.00000
    383       8.8633      0.00000
    384       8.9076      0.00000
```

The mean potential at the atoms differs from the perfect cell's so that +0.038 eV is added to each, and the perfect cell's highest filled level, 4.956 eV, is taken away. The shares are from VASP's projections on the atoms.

| Spin | Band | Level (eV) | Filling | Atoms spanned | Largest shares |
|---|---|---|---|---|---|
| up | 378 | 0.69 | 1.00 | 5.1 | S59 31%, Mn70 23%, O29 18% |
| up | 379 | 2.68 | 0.00 | 63.2 | Sn79 3%, Sn87 3%, Sn83 3% |
| down | 378 | 0.68 | 1.00 | 4.8 | S59 39%, O29 16%, O51 14% |
| down | 379 | 2.67 | 0.00 | 62.9 | Sn80 3%, Sn84 3%, Sn88 3% |

E_defect − E_perfect = −1054.2965 − (−1063.4075) = 9.111 eV.

With the second sampling of k the same atoms gave this.

```
   1 F= -.10542675E+04 E0= -.10542675E+04  d E =-.428233E-12  mag=    -0.0000
```

There the difference is −1054.2675 − (−1063.3734) = 9.106 eV. The error bar is √(0.005² + 0.001²), which is rounded to 0.01 eV.

Against the pure elements, with E_F = 0, E_f = 9.111 + (−5.676) = 3.43 ± 0.01 eV. It becomes 3.43 + (−2.16) = 1.28 eV when fixed by the rival phases.

##### Charge 0, another start, from the atoms of charge +1

VASP printed this energy after each step of the relaxation, in eV, and then these last iterations.

```
   1 F= -.10526391E+04 E0= -.10526391E+04  d E =-.200833E-25  mag=     0.0001
   1 F= -.10532472E+04 E0= -.10532472E+04  d E =-.105325E+04  mag=    -0.0006
   2 F= -.10533514E+04 E0= -.10533514E+04  d E =-.105335E+04  mag=    -0.0002
   3 F= -.10533867E+04 E0= -.10533867E+04  d E =-.105339E+04  mag=    -0.0001
   4 F= -.10533994E+04 E0= -.10533994E+04  d E =-.105340E+04  mag=     0.0004
   5 F= -.10534036E+04 E0= -.10534036E+04  d E =-.105340E+04  mag=    -0.0003
   6 F= -.10534051E+04 E0= -.10534051E+04  d E =-.105341E+04  mag=     0.0007
   7 F= -.10534057E+04 E0= -.10534057E+04  d E =-.105341E+04  mag=     0.0002
   8 F= -.10534056E+04 E0= -.10534056E+04  d E =-.105341E+04  mag=    -0.0001
   9 F= -.10534062E+04 E0= -.10534062E+04  d E =-.105341E+04  mag=     0.0002
   1 F= -.10534062E+04 E0= -.10534062E+04  d E =-.377814E-18  mag=     0.0000

       N       E                     dE             d eps       ncg     rms          rms(c)
...
DAV:   5    -0.105340660077E+04   -0.33910E-02   -0.46371E-02  1824   0.497E-01    0.425E-01
DAV:   6    -0.105340672349E+04   -0.12272E-03   -0.25180E-03  1792   0.125E-01    0.397E-01
DAV:   7    -0.105340622509E+04    0.49840E-03   -0.12956E-03  1480   0.125E-01    0.300E-01
DAV:   8    -0.105340655126E+04   -0.32617E-03   -0.63856E-03  1928   0.241E-01    0.172E-01
DAV:   9    -0.105340620199E+04    0.34927E-03   -0.20556E-03  1832   0.150E-01    0.103E-01
DAV:  10    -0.105340624778E+04   -0.45791E-04   -0.74662E-04  1328   0.595E-02
   1 F= -.10534062E+04 E0= -.10534062E+04  d E =-.377814E-18  mag=     0.0000

  free  energy   TOTEN  =     -1053.40624778 eV
  energy  without entropy=    -1053.40624778  energy(sigma->0) =    -1053.40624778
```

It has 2 electrons more than the nominal charges would give. It started from an earlier relaxed structure of charge +1, whose atoms had ended in other places. In 11 steps F fell by 0.77 eV, E0 ended at −1053.4062 eV, and the largest force ended at 0.028 eV/Å. The cell's moment is 0.00 μB, against 0.00 without the defect. The relaxation and the second sampling of k took 30 min of wall time on 16 CPU cores.

Its atoms are O 1 to 53, S 54 to 59, Mn 60 to 77 and Sn 78 to 89. These are the relaxed atoms nearest to the defect, and any others that moved far, with the moments that VASP found in their spheres.

| Atom | From the defect (Å) | Offset x, y, z (Å) | Moved (Å) | Moment (μB) |
|---|---|---|---|---|
| Sn88 | 1.84 | −1.25 0.94 0.98 | 0.26 | −0.01 |
| Sn83 | 1.84 | 1.24 0.93 −0.99 | 0.26 | 0.01 |
| Mn71 | 2.65 | 1.53 −2.04 0.72 | 0.26 | −4.56 |
| Mn76 | 2.66 | −1.52 −2.05 −0.72 | 0.25 | 4.56 |
| O37 | 2.73 | −2.39 −0.88 0.99 | 0.16 | 0.04 |
| O24 | 2.75 | 2.40 −0.88 −1.00 | 0.15 | −0.04 |
| O43 | 2.87 | −0.55 0.11 2.81 | 0.12 | 0.00 |
| O21 | 2.89 | 0.56 0.11 −2.83 | 0.10 | 0.00 |
| O2 | 2.98 | −0.32 −2.67 1.29 | 0.05 | 0.00 |
| O45 | 2.99 | 0.33 −2.67 −1.30 | 0.04 | 0.00 |
| O38 | 3.09 | −0.29 2.77 1.33 | 0.09 | 0.00 |
| O28 | 3.09 | 0.28 2.77 −1.35 | 0.09 | 0.00 |
| O22 | 3.26 | 2.70 1.82 0.21 | 0.05 | −0.03 |
| O44 | 3.26 | −2.69 1.82 −0.22 | 0.06 | 0.03 |

VASP's levels round the last filled one were these, in eV.

```
 spin component 1
 k-point     1 :       0.2300    0.2700   -0.1670
  band No.  band energies     occupation
    373       4.7695      1.00000
    374       4.8468      1.00000
    375       4.8828      1.00000
    376       4.9097      1.00000
    377       4.9758      1.00000
    378       5.0934      1.00000
    379       7.6290      0.00000
    380       7.8611      0.00000
    381       8.4795      0.00000
    382       8.6894      0.00000
    383       8.8522      0.00000
    384       8.9365      0.00000
 spin component 2
 k-point     1 :       0.2300    0.2700   -0.1670
  band No.  band energies     occupation
    373       4.7687      1.00000
    374       4.8260      1.00000
    375       4.8579      1.00000
    376       4.9091      1.00000
    377       4.9797      1.00000
    378       5.0889      1.00000
    379       7.6316      0.00000
    380       7.8501      0.00000
    381       8.5042      0.00000
    382       8.7053      0.00000
    383       8.8325      0.00000
    384       8.9448      0.00000
```

The mean potential at the atoms differs from the perfect cell's so that +0.041 eV is added to each, and the perfect cell's highest filled level, 4.956 eV, is taken away. The shares are from VASP's projections on the atoms.

| Spin | Band | Level (eV) | Filling | Atoms spanned | Largest shares |
|---|---|---|---|---|---|
| up | 378 | 0.18 | 1.00 | 20.6 | Mn70 10%, Sn83 8%, Mn72 8% |
| up | 379 | 2.71 | 0.00 | 9.9 | Sn88 21%, Sn83 20%, O37 5% |
| down | 378 | 0.17 | 1.00 | 15.6 | Mn65 18%, Mn67 7%, O38 7% |
| down | 379 | 2.72 | 0.00 | 10.2 | Sn88 21%, Sn83 20%, O24 5% |

E_defect − E_perfect = −1053.4062 − (−1063.4075) = 10.001 eV.

With the second sampling of k the same atoms gave this.

```
   1 F= -.10533723E+04 E0= -.10533723E+04  d E =-.224879E-26  mag=     0.0000
```

There the difference is −1053.3723 − (−1063.3734) = 10.001 eV. The error bar is √(0.000² + 0.000²), which is rounded to 0.01 eV.

Against the pure elements, with E_F = 0, E_f = 10.001 + (−5.676) = 4.33 ± 0.01 eV. It becomes 4.33 + (−2.16) = 2.17 eV when fixed by the rival phases. The first start shown for this charge has a formation energy lower by 0.890 eV, and that one counts.

Another start ended at nearly the same energy, in 17 min of wall time on 16 CPU cores.

```
1 F= -.10534060E+04 E0= -.10534060E+04  d E =-.411622E-16  mag=     0.0000
```

##### Charge −1

VASP printed this energy after each step of the relaxation, in eV, and then these last iterations.

```
   1 F= -.10451163E+04 E0= -.10451163E+04  d E =-.147587E-05  mag=     0.9999
   1 F= -.10459604E+04 E0= -.10459604E+04  d E =-.104596E+04  mag=     1.0004
   2 F= -.10461285E+04 E0= -.10461285E+04  d E =-.104613E+04  mag=     0.9997
   3 F= -.10461911E+04 E0= -.10461911E+04  d E =-.104619E+04  mag=     0.9995
   4 F= -.10462052E+04 E0= -.10462052E+04  d E =-.104621E+04  mag=     1.0006
   5 F= -.10462132E+04 E0= -.10462132E+04  d E =-.104621E+04  mag=     1.0003
   6 F= -.10462170E+04 E0= -.10462170E+04  d E =-.104622E+04  mag=     0.9999
   7 F= -.10462191E+04 E0= -.10462191E+04  d E =-.104622E+04  mag=     1.0002
   8 F= -.10462200E+04 E0= -.10462200E+04  d E =-.104622E+04  mag=     0.9999
   9 F= -.10462176E+04 E0= -.10462176E+04  d E =-.104622E+04  mag=     0.9999
  10 F= -.10462208E+04 E0= -.10462208E+04  d E =-.104622E+04  mag=     0.9998
  11 F= -.10462208E+04 E0= -.10462208E+04  d E =-.104622E+04  mag=     1.0001
  12 F= -.10462213E+04 E0= -.10462213E+04  d E =-.104622E+04  mag=     1.0000
  13 F= -.10462217E+04 E0= -.10462217E+04  d E =-.104622E+04  mag=     0.9999
   1 F= -.10462221E+04 E0= -.10462221E+04  d E =-.993140E-16  mag=     1.0000

       N       E                     dE             d eps       ncg     rms          rms(c)
DAV:   1    -0.104624365792E+04   -0.10462E+04   -0.19456E+00  2104   0.668E+00    0.145E+00
DAV:   2    -0.104625267887E+04   -0.90210E-02   -0.28115E-01  1688   0.150E+00    0.110E+00
DAV:   3    -0.104623490510E+04    0.17774E-01   -0.18194E-02  1688   0.571E-01    0.744E-01
DAV:   4    -0.104622050945E+04    0.14396E-01   -0.37613E-02  2040   0.885E-01    0.301E-01
DAV:   5    -0.104622206161E+04   -0.15522E-02   -0.22359E-02  1784   0.351E-01    0.270E-01
DAV:   6    -0.104622212263E+04   -0.61017E-04   -0.13635E-03  1616   0.935E-02
   1 F= -.10462221E+04 E0= -.10462221E+04  d E =-.993140E-16  mag=     1.0000

  free  energy   TOTEN  =     -1046.22212263 eV
  energy  without entropy=    -1046.22212263  energy(sigma->0) =    -1046.22212263
```

It has 3 electrons more than the nominal charges would give. It started from the perfect crystal's positions, slightly shaken. In 15 steps F fell by 1.11 eV, E0 ended at −1046.2221 eV, and the largest force ended at 0.036 eV/Å. The cell's moment is 1.00 μB, against 0.00 without the defect. The relaxation and the second sampling of k took 33 min of wall time on 16 CPU cores.

Its atoms are O 1 to 53, S 54 to 59, Mn 60 to 77 and Sn 78 to 89. These are the relaxed atoms nearest to the defect, and any others that moved far, with the moments that VASP found in their spheres.

| Atom | From the defect (Å) | Offset x, y, z (Å) | Moved (Å) | Moment (μB) |
|---|---|---|---|---|
| Sn88 | 1.89 | −1.35 0.92 0.97 | 0.21 | 0.19 |
| Sn83 | 1.91 | 1.36 0.91 −0.98 | 0.20 | 0.19 |
| Mn71 | 2.54 | 1.50 −1.95 0.63 | 0.15 | −4.56 |
| Mn76 | 2.56 | −1.50 −1.97 −0.63 | 0.15 | 4.56 |
| O45 | 2.93 | 0.35 −2.61 −1.29 | 0.06 | 0.00 |
| O37 | 2.93 | −2.54 −0.95 1.11 | 0.11 | 0.10 |
| O2 | 2.94 | −0.33 −2.62 1.29 | 0.05 | 0.00 |
| O21 | 2.97 | 0.65 0.11 −2.90 | 0.03 | 0.03 |
| O43 | 2.97 | −0.64 0.11 2.90 | 0.01 | 0.04 |
| O24 | 2.98 | 2.59 −0.94 −1.13 | 0.15 | 0.02 |
| O28 | 3.09 | 0.32 2.77 −1.33 | 0.08 | 0.02 |
| O38 | 3.11 | −0.31 2.79 1.32 | 0.11 | 0.02 |
| O46 | 3.37 | −2.53 −0.76 −2.10 | 0.03 | −0.01 |
| O30 | 3.38 | 2.53 −0.77 2.11 | 0.03 | 0.01 |

VASP's levels round the last filled one were these, in eV.

```
 spin component 1
 k-point     1 :       0.2300    0.2700   -0.1670
  band No.  band energies     occupation
    374       4.8851      1.00000
    375       4.9164      1.00000
    376       4.9568      1.00000
    377       4.9920      1.00000
    378       5.1103      1.00000
    379       6.7364      1.00000
    380       7.8925      0.00000
    381       8.4571      0.00000
    382       8.6850      0.00000
    383       8.8373      0.00000
    384       8.9341      0.00000
    385       9.0182      0.00000
 spin component 2
 k-point     1 :       0.2300    0.2700   -0.1670
  band No.  band energies     occupation
    373       4.8314      1.00000
    374       4.9008      1.00000
    375       4.9585      1.00000
    376       4.9991      1.00000
    377       5.0344      1.00000
    378       5.2603      1.00000
    379       7.3177      0.00000
    380       7.8959      0.00000
    381       8.5172      0.00000
    382       8.7170      0.00000
    383       8.8558      0.00000
    384       8.9321      0.00000
```

The mean potential at the atoms differs from the perfect cell's so that +0.025 eV is added to each, and the perfect cell's highest filled level, 4.956 eV, is taken away. The shares are from VASP's projections on the atoms.

| Spin | Band | Level (eV) | Filling | Atoms spanned | Largest shares |
|---|---|---|---|---|---|
| up | 378 | 0.18 | 1.00 | 16.5 | Mn72 18%, Mn70 7%, Mn74 7% |
| up | 379 | 1.81 | 1.00 | 8.3 | Sn88 24%, Sn83 20%, O44 7% |
| up | 380 | 2.96 | 0.00 | 53 | Sn87 5%, Sn81 4%, Sn80 4% |
| down | 377 | 0.10 | 1.00 | 4.5 | Mn65 45%, O38 9%, O6 7% |
| down | 378 | 0.33 | 1.00 | 20.8 | Sn88 10%, Sn83 7%, Mn63 7% |
| down | 379 | 2.39 | 0.00 | 9 | Sn83 22%, Sn88 21%, O22 6% |

VASP's potentials at the atoms were these, in eV.

```
       1 -73.2985       2 -73.3041       3 -73.2466       4 -72.7365       5 -73.1416
       6 -73.2125       7 -73.5004       8 -73.3477       9 -72.9091      10 -73.2099
      11 -74.4914      12 -74.4975      13 -74.3133      14 -74.1984      15 -72.8704
      16 -74.6463      17 -74.6019      18 -72.8633      19 -73.2577      20 -73.2393
      21 -73.1138      22 -72.5124      23 -72.9808      24 -72.9896      25 -73.5078
      26 -73.3457      27 -72.7774      28 -72.9391      29 -74.4891      30 -74.5845
      31 -74.1583      32 -74.2640      33 -72.8927      34 -74.5715      35 -74.5744
      36 -72.6486      37 -72.9388      38 -72.9134      39 -73.3794      40 -72.9058
      41 -73.2885      42 -73.4214      43 -73.0627      44 -72.4327      45 -73.3218
      46 -74.5762      47 -74.4972      48 -74.1746      49 -74.2060      50 -72.6497
      51 -74.5658      52 -74.5763      53 -72.8738      54 -92.5810      55 -92.6673
      56 -92.6432      57 -92.5837      58 -92.6018      59 -92.5669      60 -73.4159
      61 -73.3776      62 -73.3479      63 -73.1926      64 -73.2845      65 -73.1145
      66 -73.4041      67 -73.2862      68 -73.3201      69 -73.3982      70 -73.1336
      71 -73.5288      72 -73.1727      73 -73.3001      74 -73.3117      75 -73.3622
      76 -73.5125      77 -73.2556      78-106.7078      79-106.5414      80-106.6382
      81-106.8358      82-106.7504      83-106.0998      84-106.5797      85-106.7019
      86-106.8198      87-106.6489      88-106.0002      89-106.7251
```

The point-charge model gives +0.173 eV for the images. Beyond 5.10 Å the 40 far atoms' potentials differ from the model's by −0.010 V, with a scatter of 0.055 V. So E_corr = 0.173 − (−1)(−0.010) = +0.163 eV.

E_defect − E_perfect = −1046.2221 − (−1063.4075) = 17.185 eV.

With the second sampling of k the same atoms gave this.

```
   1 F= -.10461992E+04 E0= -.10461992E+04  d E =-.968383E-32  mag=     1.0000
```

There the difference is −1046.1991 − (−1063.3734) = 17.174 eV. The error bar is √(0.011² + 0.055² + 0.001²), which is rounded to 0.06 eV.

Against the pure elements, with E_F = 0, E_f = 17.185 + (0.163) + (−5.676) + (−1)(4.984) = 6.69 ± 0.06 eV. It becomes 6.69 + (−2.16) = 4.53 eV when fixed by the rival phases.

##### Its transition levels

Its lowest states cross where E_F = (2.78 − (2.68))/1 = 0.10 eV, from +2 to +1 and E_F = (3.43 − (2.78))/1 = 0.66 eV, from +1 to 0.

#### The O interstitial, from void 2

##### Charge +1

VASP printed this energy after each step of the relaxation, in eV, and then these last iterations.

```
   1 F= -.10399715E+04 E0= -.10399715E+04  d E =-.144781E-22  mag=     3.0005
   1 F= -.10587914E+04 E0= -.10587874E+04  d E =-.105879E+04  mag=     1.5061
   2 F= -.10645305E+04 E0= -.10645304E+04  d E =-.106453E+04  mag=     1.0810
   3 F= -.10683292E+04 E0= -.10683292E+04  d E =-.106833E+04  mag=     0.8282
   4 F= -.10715922E+04 E0= -.10715922E+04  d E =-.107159E+04  mag=     1.0589
   5 F= -.10725459E+04 E0= -.10725459E+04  d E =-.107255E+04  mag=     1.0002
   6 F= -.10728893E+04 E0= -.10728893E+04  d E =-.107289E+04  mag=     1.0003
   7 F= -.10730112E+04 E0= -.10730112E+04  d E =-.107301E+04  mag=     0.9988
   8 F= -.10730919E+04 E0= -.10730919E+04  d E =-.107309E+04  mag=     1.0007
   9 F= -.10731383E+04 E0= -.10731383E+04  d E =-.107314E+04  mag=     0.9987
  10 F= -.10731701E+04 E0= -.10731701E+04  d E =-.107317E+04  mag=     0.9998
  11 F= -.10731936E+04 E0= -.10731936E+04  d E =-.107319E+04  mag=     0.9999
  12 F= -.10732134E+04 E0= -.10732134E+04  d E =-.107321E+04  mag=     0.9985
  13 F= -.10732311E+04 E0= -.10732311E+04  d E =-.107323E+04  mag=     0.9999
  14 F= -.10732467E+04 E0= -.10732467E+04  d E =-.107325E+04  mag=     1.0003
  15 F= -.10732596E+04 E0= -.10732596E+04  d E =-.107326E+04  mag=     0.9993
  16 F= -.10732644E+04 E0= -.10732644E+04  d E =-.107326E+04  mag=     0.9999
  17 F= -.10732680E+04 E0= -.10732680E+04  d E =-.107327E+04  mag=     0.9996
  18 F= -.10732714E+04 E0= -.10732714E+04  d E =-.107327E+04  mag=     1.0002
  19 F= -.10732723E+04 E0= -.10732723E+04  d E =-.107327E+04  mag=     1.0002
  20 F= -.10732746E+04 E0= -.10732746E+04  d E =-.107327E+04  mag=     1.0002
  21 F= -.10732755E+04 E0= -.10732755E+04  d E =-.107328E+04  mag=     0.9998
  22 F= -.10732785E+04 E0= -.10732785E+04  d E =-.107328E+04  mag=     0.9999
  23 F= -.10732817E+04 E0= -.10732817E+04  d E =-.107328E+04  mag=     1.0003
  24 F= -.10732854E+04 E0= -.10732854E+04  d E =-.107329E+04  mag=     0.9998
  25 F= -.10732893E+04 E0= -.10732893E+04  d E =-.107329E+04  mag=     0.9999
  26 F= -.10732959E+04 E0= -.10732959E+04  d E =-.107330E+04  mag=     1.0000
  27 F= -.10733008E+04 E0= -.10733008E+04  d E =-.107330E+04  mag=     1.0002
  28 F= -.10733074E+04 E0= -.10733074E+04  d E =-.107331E+04  mag=     1.0000
  29 F= -.10733144E+04 E0= -.10733144E+04  d E =-.107331E+04  mag=     0.9999
  30 F= -.10733204E+04 E0= -.10733204E+04  d E =-.107332E+04  mag=     0.9998
  31 F= -.10733238E+04 E0= -.10733238E+04  d E =-.107332E+04  mag=     0.9999
  32 F= -.10733256E+04 E0= -.10733256E+04  d E =-.107333E+04  mag=     1.0001
  33 F= -.10733270E+04 E0= -.10733270E+04  d E =-.107333E+04  mag=     1.0000
   1 F= -.10733278E+04 E0= -.10733278E+04  d E =-.248488E-20  mag=     1.0000

       N       E                     dE             d eps       ncg     rms          rms(c)
...
DAV:   4    -0.107332895592E+04    0.67026E-01   -0.13073E-01  2152   0.170E+00    0.782E-01
DAV:   5    -0.107332893788E+04    0.18039E-04   -0.94003E-02  1856   0.776E-01    0.564E-01
DAV:   6    -0.107332862210E+04    0.31578E-03   -0.11288E-02  2024   0.259E-01    0.411E-01
DAV:   7    -0.107332789088E+04    0.73122E-03   -0.42446E-03  1696   0.186E-01    0.261E-01
DAV:   8    -0.107332793226E+04   -0.41381E-04   -0.29707E-03  1920   0.153E-01    0.157E-01
DAV:   9    -0.107332780479E+04    0.12747E-03   -0.10435E-03  1440   0.108E-01
   1 F= -.10733278E+04 E0= -.10733278E+04  d E =-.248488E-20  mag=     1.0000

  free  energy   TOTEN  =     -1073.32780479 eV
  energy  without entropy=    -1073.32780479  energy(sigma->0) =    -1073.32780479
```

It has 3 holes more than the nominal charges would give. It started from PET-MAD's structure, with the bonds round one or two ions bent to hold the extra charge, slightly shaken. In 35 steps F fell by 33.36 eV, E0 ended at −1073.3278 eV, and the largest force ended at 0.059 eV/Å. The cell's moment is 1.00 μB, against 0.00 without the defect. The relaxation and the second sampling of k took 128 min of wall time on 16 CPU cores.

Its atoms are O 1 to 55, S 56 to 61, Mn 62 to 79 and Sn 80 to 91. These are the relaxed atoms nearest to the defect, and any others that moved far, with the moments that VASP found in their spheres.

| Atom | From the defect (Å) | Offset x, y, z (Å) | Moved (Å) | Moment (μB) |
|---|---|---|---|---|
| O55 (the defect's) | 0.00 | 0.00 0.00 0.00 |  | 0.32 |
| Mn74 | 1.86 | 0.66 −0.94 1.46 | 0.29 | 3.80 |
| Mn71 | 2.07 | 0.57 1.80 −0.85 | 0.13 | −4.55 |
| O40 | 2.10 | −1.72 0.72 0.96 | 1.01 | 0.49 |
| Sn89 | 2.26 | −2.09 −0.32 −0.81 | 0.08 | −0.02 |
| O54 | 2.57 | −0.93 0.80 −2.26 | 0.06 | −0.01 |
| O19 | 2.58 | 2.04 0.51 1.51 | 0.13 | 0.02 |
| O42 | 2.62 | −1.19 −2.20 −0.80 | 0.13 | −0.04 |
| O45 | 2.78 | 1.79 −2.12 0.12 | 0.05 | 0.05 |
| O29 | 2.95 | 2.09 0.75 −1.94 | 0.18 | −0.01 |
| Mn72 | 3.14 | 3.10 −0.39 −0.36 | 0.05 | 4.60 |
| O48 | 3.21 | −0.94 −1.95 2.37 | 0.14 | 0.00 |
| O24 | 3.43 | −1.17 3.14 −0.69 | 0.19 | 0.00 |
| Mn73 | 3.48 | −2.42 2.39 0.75 | 0.33 | −3.77 |

VASP's levels round the last filled one were these, in eV.

```
 spin component 1
 k-point     1 :       0.2300    0.2700   -0.1670
  band No.  band energies     occupation
    379       4.7602      1.00000
    380       4.7970      1.00000
    381       4.8602      1.00000
    382       5.0181      1.00000
    383       5.0232      1.00000
    384       5.1239      1.00000
    385       6.2057      0.00000
    386       7.7473      0.00000
    387       8.2420      0.00000
    388       8.3973      0.00000
    389       8.4727      0.00000
    390       8.6474      0.00000
 spin component 2
 k-point     1 :       0.2300    0.2700   -0.1670
  band No.  band energies     occupation
    378       4.7146      1.00000
    379       4.8136      1.00000
    380       4.9035      1.00000
    381       4.9642      1.00000
    382       4.9869      1.00000
    383       5.0369      1.00000
    384       5.8320      0.00000
    385       6.8266      0.00000
    386       7.7250      0.00000
    387       8.3260      0.00000
    388       8.3810      0.00000
    389       8.5629      0.00000
```

The mean potential at the atoms differs from the perfect cell's so that +0.028 eV is added to each, and the perfect cell's highest filled level, 4.956 eV, is taken away. The shares are from VASP's projections on the atoms.

| Spin | Band | Level (eV) | Filling | Atoms spanned | Largest shares |
|---|---|---|---|---|---|
| up | 384 | 0.20 | 1.00 | 3.1 | Mn66 55%, O10 10%, O1 8% |
| up | 385 | 1.28 | 0.00 | 2.7 | Mn74 59%, O55 10%, O51 7% |
| down | 383 | 0.11 | 1.00 | 5.9 | Mn79 38%, Mn71 11%, O20 7% |
| down | 384 | 0.90 | 0.00 | 4.7 | O40 31%, Mn73 26%, O55 21% |
| down | 385 | 1.90 | 0.00 | 3.9 | Mn73 42%, O40 25%, O55 9% |

VASP's potentials at the atoms were these, in eV.

```
       1 -73.0327       2 -73.4772       3 -73.1797       4 -72.6255       5 -72.7328
       6 -73.0991       7 -73.4446       8 -73.2412       9 -72.7942      10 -72.8981
      11 -74.2429      12 -74.3028      13 -74.1195      14 -74.0051      15 -72.8478
      16 -74.5061      17 -74.2871      18 -72.5928      19 -73.4748      20 -73.0610
      21 -73.4597      22 -72.7300      23 -72.9190      24 -73.6598      25 -73.5965
      26 -73.2456      27 -72.6994      28 -73.1291      29 -74.3637      30 -74.1139
      31 -74.0089      32 -73.8310      33 -72.7472      34 -74.3367      35 -74.4713
      36 -72.8480      37 -73.1401      38 -73.2070      39 -73.0634      40 -73.5312
      41 -73.5708      42 -73.0755      43 -73.4274      44 -73.3849      45 -73.0059
      46 -73.0186      47 -74.3918      48 -74.4834      49 -74.1321      50 -74.1159
      51 -73.2961      52 -74.5514      53 -74.3683      54 -72.9492      55 -73.1601
      56 -92.3770      57 -92.4888      58 -92.1838      59 -92.3042      60 -92.4972
      61 -92.4944      62 -73.2866      63 -73.2571      64 -73.3034      65 -73.1956
      66 -72.9358      67 -73.1754      68 -73.2379      69 -73.4088      70 -73.1391
      71 -73.3144      72 -73.2796      73 -75.2734      74 -75.2700      75 -73.2963
      76 -73.1684      77 -73.3192      78 -73.2702      79 -73.0735      80-106.6614
      81-106.3404      82-106.4965      83-106.6193      84-106.8018      85-106.6125
      86-106.4801      87-106.7636      88-106.5530      89-106.5280      90-106.7010
      91-106.7352
```

Mn73, 3.5 Å away, lies 2.1 V from the far atoms' median, and its moment has gone from −4.59 to −3.77 μB, so it holds a carrier. So the alignment leaves out O41.

The point-charge model gives +0.173 eV for the images. Beyond 5.10 Å the 46 remaining far atoms' potentials differ from the model's by +0.005 V, with a scatter of 0.107 V. So E_corr = 0.173 − (+1)(0.005) = +0.169 eV.

E_defect − E_perfect = −1073.3278 − (−1063.4075) = −9.920 eV.

With the second sampling of k the same atoms gave this.

```
   1 F= -.10732963E+04 E0= -.10732963E+04  d E =-.250465E-21  mag=     1.0000
```

There the difference is −1073.2963 − (−1063.3734) = −9.923 eV. The error bar is √(0.003² + 0.107² + 0.002²), which is rounded to 0.11 eV.

Against the pure elements, with E_F = 0, E_f = −9.920 + (0.169) − (−5.676) + (+1)(4.984) = 0.91 ± 0.11 eV. It becomes 0.91 − (−2.16) = 3.07 eV when fixed by the rival phases.

##### Charge 0, from void 6

VASP printed this energy after each step of the relaxation, in eV, and then these last iterations.

```
   1 F= -.10693644E+04 E0= -.10693644E+04  d E =-.613174E-34  mag=     0.0003
   1 F= -.10706036E+04 E0= -.10706036E+04  d E =-.107060E+04  mag=    -0.0017
   2 F= -.10708073E+04 E0= -.10708073E+04  d E =-.107081E+04  mag=     0.0007
   3 F= -.10709052E+04 E0= -.10709052E+04  d E =-.107091E+04  mag=    -0.0012
   4 F= -.10709246E+04 E0= -.10709246E+04  d E =-.107092E+04  mag=     0.0001
   5 F= -.10709303E+04 E0= -.10709303E+04  d E =-.107093E+04  mag=     0.0000
   6 F= -.10709318E+04 E0= -.10709318E+04  d E =-.107093E+04  mag=     0.0002
   7 F= -.10709325E+04 E0= -.10709325E+04  d E =-.107093E+04  mag=    -0.0001
   8 F= -.10709329E+04 E0= -.10709329E+04  d E =-.107093E+04  mag=    -0.0001
   9 F= -.10709331E+04 E0= -.10709331E+04  d E =-.107093E+04  mag=     0.0000
  10 F= -.10709332E+04 E0= -.10709332E+04  d E =-.107093E+04  mag=    -0.0000
  11 F= -.10709332E+04 E0= -.10709332E+04  d E =-.107093E+04  mag=     0.0001
   1 F= -.10709334E+04 E0= -.10709334E+04  d E =-.756383E-13  mag=     0.0000

       N       E                     dE             d eps       ncg     rms          rms(c)
DAV:   1    -0.107093953603E+04   -0.10709E+04   -0.56392E-01  2136   0.349E+00    0.832E-01
DAV:   2    -0.107094208422E+04   -0.25482E-02   -0.80635E-02  1708   0.777E-01    0.630E-01
DAV:   3    -0.107093692477E+04    0.51595E-02   -0.46936E-03  1488   0.299E-01    0.418E-01
DAV:   4    -0.107093293197E+04    0.39928E-02   -0.11616E-02  1912   0.457E-01    0.165E-01
DAV:   5    -0.107093336253E+04   -0.43056E-03   -0.61782E-03  1680   0.181E-01    0.167E-01
DAV:   6    -0.107093338894E+04   -0.26402E-04   -0.25768E-04   880   0.459E-02
   1 F= -.10709334E+04 E0= -.10709334E+04  d E =-.756383E-13  mag=     0.0000

  free  energy   TOTEN  =     -1070.93338894 eV
  energy  without entropy=    -1070.93338894  energy(sigma->0) =    -1070.93338894
```

It has 2 holes more than the nominal charges would give. It started from PET-OMat's structure, with the bonds round one or two ions bent to hold the extra charge, slightly shaken. In 13 steps F fell by 1.57 eV, E0 ended at −1070.9334 eV, and the largest force ended at 0.027 eV/Å. The cell's moment is 0.00 μB, against 0.00 without the defect. The relaxation and the second sampling of k took 30 min of wall time on 16 CPU cores.

Its atoms are O 1 to 55, S 56 to 61, Mn 62 to 79 and Sn 80 to 91. These are the relaxed atoms nearest to the defect, and any others that moved far, with the moments that VASP found in their spheres.

| Atom | From the defect (Å) | Offset x, y, z (Å) | Moved (Å) | Moment (μB) |
|---|---|---|---|---|
| O55 (the defect's) | 0.00 | 0.00 0.00 0.00 |  | −0.01 |
| S56 | 1.43 | −1.20 0.03 −0.77 | 0.22 | 0.01 |
| Mn75 | 2.23 | 2.21 0.05 0.32 | 0.05 | −4.61 |
| O53 | 2.35 | −2.22 0.74 0.08 | 0.29 | 0.01 |
| O14 | 2.41 | −1.67 −1.29 −1.16 | 0.08 | 0.01 |
| O12 | 2.48 | −1.14 0.85 −2.03 | 0.12 | 0.00 |
| O16 | 2.58 | 1.58 −2.03 0.13 | 0.23 | −0.01 |
| O15 | 2.59 | 1.69 1.04 −1.66 | 0.06 | −0.01 |
| O49 | 2.64 | 1.38 1.60 1.58 | 0.42 | −0.01 |
| S57 | 2.89 | 0.46 −2.66 1.03 | 0.05 | −0.01 |
| S61 | 2.99 | 0.53 2.74 1.07 | 0.11 | −0.01 |
| O47 | 3.04 | 0.66 −1.83 2.33 | 0.09 | −0.01 |
| O18 | 3.33 | −2.24 −1.65 1.84 | 0.05 | 0.01 |
| Mn77 | 3.50 | −0.80 −0.65 3.34 | 0.04 | −4.58 |

VASP's levels round the last filled one were these, in eV.

```
 spin component 1
 k-point     1 :       0.2300    0.2700   -0.1670
  band No.  band energies     occupation
    379       4.8250      1.00000
    380       4.9225      1.00000
    381       4.9569      1.00000
    382       5.0075      1.00000
    383       5.0391      1.00000
    384       5.0594      1.00000
    385       7.7297      0.00000
    386       8.6737      0.00000
    387       8.7223      0.00000
    388       8.7542      0.00000
    389       9.0712      0.00000
    390       9.1375      0.00000
 spin component 2
 k-point     1 :       0.2300    0.2700   -0.1670
  band No.  band energies     occupation
    379       4.8540      1.00000
    380       4.9107      1.00000
    381       4.9468      1.00000
    382       4.9784      1.00000
    383       5.0099      1.00000
    384       5.0209      1.00000
    385       7.7049      0.00000
    386       8.6977      0.00000
    387       8.7505      0.00000
    388       8.7641      0.00000
    389       9.0094      0.00000
    390       9.0813      0.00000
```

The mean potential at the atoms differs from the perfect cell's so that −0.028 eV is added to each, and the perfect cell's highest filled level, 4.956 eV, is taken away. The shares are from VASP's projections on the atoms.

| Spin | Band | Level (eV) | Filling | Atoms spanned | Largest shares |
|---|---|---|---|---|---|
| up | 384 | 0.08 | 1.00 | 10.9 | Mn68 21%, Mn78 14%, Mn76 11% |
| up | 385 | 2.75 | 0.00 | 61.8 | Sn81 4%, Sn88 3%, Sn89 3% |
| down | 384 | 0.04 | 1.00 | 10.6 | Mn65 26%, Mn69 8%, Mn73 7% |
| down | 385 | 2.72 | 0.00 | 61.8 | Sn86 3%, Sn90 3%, Sn88 3% |

E_defect − E_perfect = −1070.9334 − (−1063.4075) = −7.526 eV.

With the second sampling of k the same atoms gave this.

```
   1 F= -.10709021E+04 E0= -.10709021E+04  d E =-.469938E-17  mag=    -0.0000
```

There the difference is −1070.9021 − (−1063.3734) = −7.529 eV. The error bar is √(0.003² + 0.000²), which is rounded to 0.01 eV.

Against the pure elements, with E_F = 0, E_f = −7.526 − (−5.676) = −1.85 ± 0.01 eV. It becomes −1.85 − (−2.16) = 0.31 eV when fixed by the rival phases.

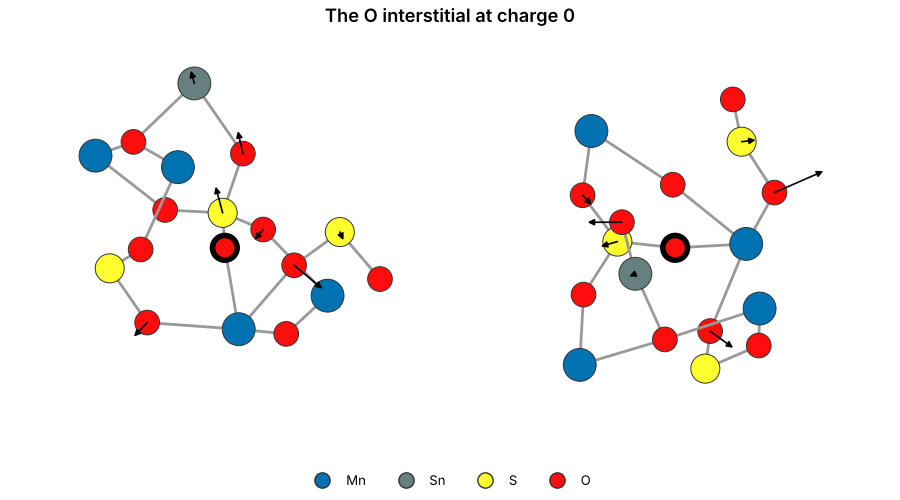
The relaxed atoms within 3.9 Å of the O interstitial at charge 0, in two views. The defect's own atom has a thick black ring. An arrow starts at an atom's new place and shows the move that brought it there, 3 times enlarged, where that is over 0.1 Å.

##### Charge 0, another start

VASP printed this energy after each step of the relaxation, in eV, and then these last iterations.

```
   1 F= -.10337005E+04 E0= -.10337005E+04  d E =-.342432E-17  mag=     4.0000
   1 F= -.10546355E+04 E0= -.10546355E+04  d E =-.105464E+04  mag=     5.9894
   2 F= -.10588876E+04 E0= -.10588876E+04  d E =-.105889E+04  mag=     6.0792
   3 F= -.10613942E+04 E0= -.10613942E+04  d E =-.106139E+04  mag=     6.0054
   4 F= -.10634816E+04 E0= -.10634816E+04  d E =-.106348E+04  mag=     6.0002
   5 F= -.10650134E+04 E0= -.10650134E+04  d E =-.106501E+04  mag=     6.0000
   6 F= -.10656588E+04 E0= -.10656588E+04  d E =-.106566E+04  mag=     6.0000
   7 F= -.10659714E+04 E0= -.10659714E+04  d E =-.106597E+04  mag=     6.0002
   8 F= -.10661795E+04 E0= -.10661795E+04  d E =-.106618E+04  mag=     6.0000
   9 F= -.10662544E+04 E0= -.10662544E+04  d E =-.106625E+04  mag=     6.0000
  10 F= -.10663012E+04 E0= -.10663012E+04  d E =-.106630E+04  mag=     6.0000
  11 F= -.10663299E+04 E0= -.10663299E+04  d E =-.106633E+04  mag=     6.0000
  12 F= -.10663510E+04 E0= -.10663510E+04  d E =-.106635E+04  mag=     6.0000
  13 F= -.10663741E+04 E0= -.10663741E+04  d E =-.106637E+04  mag=     5.9999
  14 F= -.10663989E+04 E0= -.10663989E+04  d E =-.106640E+04  mag=     6.0000
  15 F= -.10664285E+04 E0= -.10664285E+04  d E =-.106643E+04  mag=     6.0000
  16 F= -.10664566E+04 E0= -.10664566E+04  d E =-.106646E+04  mag=     6.0000
  17 F= -.10664772E+04 E0= -.10664772E+04  d E =-.106648E+04  mag=     6.0000
  18 F= -.10664986E+04 E0= -.10664986E+04  d E =-.106650E+04  mag=     6.0000
  19 F= -.10665284E+04 E0= -.10665284E+04  d E =-.106653E+04  mag=     6.0000
  20 F= -.10665695E+04 E0= -.10665695E+04  d E =-.106657E+04  mag=     6.0000
  21 F= -.10665972E+04 E0= -.10665972E+04  d E =-.106660E+04  mag=     6.0000
  22 F= -.10666810E+04 E0= -.10666810E+04  d E =-.106668E+04  mag=     6.0000
  23 F= -.10667484E+04 E0= -.10667484E+04  d E =-.106675E+04  mag=     6.0000
  24 F= -.10668212E+04 E0= -.10668212E+04  d E =-.106682E+04  mag=     6.0000
  25 F= -.10668984E+04 E0= -.10668984E+04  d E =-.106690E+04  mag=     6.0000
  26 F= -.10670015E+04 E0= -.10670015E+04  d E =-.106700E+04  mag=     6.0000
  27 F= -.10670838E+04 E0= -.10670838E+04  d E =-.106708E+04  mag=     6.0000
  28 F= -.10671325E+04 E0= -.10671325E+04  d E =-.106713E+04  mag=     6.0000
  29 F= -.10671780E+04 E0= -.10671780E+04  d E =-.106718E+04  mag=     6.0000
  30 F= -.10672646E+04 E0= -.10672646E+04  d E =-.106726E+04  mag=     6.0000
  31 F= -.10673108E+04 E0= -.10673108E+04  d E =-.106731E+04  mag=     6.0000
  32 F= -.10673612E+04 E0= -.10673612E+04  d E =-.106736E+04  mag=     6.0000
  33 F= -.10674012E+04 E0= -.10674012E+04  d E =-.106740E+04  mag=     6.0000
  34 F= -.10674189E+04 E0= -.10674189E+04  d E =-.106742E+04  mag=     6.0000
  35 F= -.10674320E+04 E0= -.10674320E+04  d E =-.106743E+04  mag=     6.0000
  36 F= -.10674387E+04 E0= -.10674387E+04  d E =-.106744E+04  mag=     6.0000
  37 F= -.10674445E+04 E0= -.10674445E+04  d E =-.106744E+04  mag=     6.0000
  38 F= -.10674559E+04 E0= -.10674559E+04  d E =-.106746E+04  mag=     6.0000
  39 F= -.10674716E+04 E0= -.10674716E+04  d E =-.106747E+04  mag=     6.0000
  40 F= -.10675256E+04 E0= -.10675256E+04  d E =-.106753E+04  mag=     6.0000
  41 F= -.10674811E+04 E0= -.10674811E+04  d E =-.106748E+04  mag=     6.0000
  42 F= -.10675654E+04 E0= -.10675654E+04  d E =-.106757E+04  mag=     6.0000
  43 F= -.10675968E+04 E0= -.10675968E+04  d E =-.106760E+04  mag=     6.0000
  44 F= -.10676292E+04 E0= -.10676292E+04  d E =-.106763E+04  mag=     6.0000
  45 F= -.10676924E+04 E0= -.10676924E+04  d E =-.106769E+04  mag=     6.0000
  46 F= -.10677409E+04 E0= -.10677409E+04  d E =-.106774E+04  mag=     6.0000
  47 F= -.10677622E+04 E0= -.10677622E+04  d E =-.106776E+04  mag=     6.0000
  48 F= -.10677775E+04 E0= -.10677775E+04  d E =-.106778E+04  mag=     6.0000
  49 F= -.10677852E+04 E0= -.10677852E+04  d E =-.106779E+04  mag=     6.0000
  50 F= -.10677906E+04 E0= -.10677906E+04  d E =-.106779E+04  mag=     6.0000
  51 F= -.10677931E+04 E0= -.10677931E+04  d E =-.106779E+04  mag=     6.0000
  52 F= -.10677961E+04 E0= -.10677961E+04  d E =-.106780E+04  mag=     6.0000
  53 F= -.10677978E+04 E0= -.10677978E+04  d E =-.106780E+04  mag=     6.0000
  54 F= -.10677990E+04 E0= -.10677990E+04  d E =-.106780E+04  mag=     6.0000
  55 F= -.10678032E+04 E0= -.10678032E+04  d E =-.106780E+04  mag=     6.0000
  56 F= -.10678039E+04 E0= -.10678039E+04  d E =-.106780E+04  mag=     6.0000
  57 F= -.10678072E+04 E0= -.10678072E+04  d E =-.106781E+04  mag=     6.0000
  58 F= -.10678119E+04 E0= -.10678119E+04  d E =-.106781E+04  mag=     6.0000
  59 F= -.10678168E+04 E0= -.10678168E+04  d E =-.106782E+04  mag=     6.0000
   1 F= -.10678198E+04 E0= -.10678198E+04  d E =-.378001E-38  mag=     6.0000

       N       E                     dE             d eps       ncg     rms          rms(c)
...
DAV:   6    -0.106782186577E+04   -0.37907E-03   -0.13579E-02  2080   0.276E-01    0.810E-01
DAV:   7    -0.106782048160E+04    0.13842E-02   -0.36929E-03  1824   0.188E-01    0.629E-01
DAV:   8    -0.106782050511E+04   -0.23512E-04   -0.15591E-02  2008   0.374E-01    0.305E-01
DAV:   9    -0.106781992667E+04    0.57844E-03   -0.35084E-03  1872   0.178E-01    0.195E-01
DAV:  10    -0.106781980138E+04    0.12529E-03   -0.25251E-03  1616   0.108E-01    0.123E-01
DAV:  11    -0.106781977110E+04    0.30287E-04   -0.23844E-04   928   0.606E-02
   1 F= -.10678198E+04 E0= -.10678198E+04  d E =-.378001E-38  mag=     6.0000

  free  energy   TOTEN  =     -1067.81977110 eV
  energy  without entropy=    -1067.81977110  energy(sigma->0) =    -1067.81977110
```

It has 2 holes more than the nominal charges would give. It started from PET-MAD's structure, with the bonds round one or two ions bent to hold the extra charge, slightly shaken. In 61 steps F fell by 34.12 eV, E0 ended at −1067.8198 eV, and the largest force ended at 0.132 eV/Å. The cell's moment is 6.00 μB, against 0.00 without the defect. The relaxation and the second sampling of k took 93 min of wall time on 16 CPU cores.

Its atoms are O 1 to 55, S 56 to 61, Mn 62 to 79 and Sn 80 to 91. These are the relaxed atoms nearest to the defect, and any others that moved far, with the moments that VASP found in their spheres.

| Atom | From the defect (Å) | Offset x, y, z (Å) | Moved (Å) | Moment (μB) |
|---|---|---|---|---|
| O55 (the defect's) | 0.00 | 0.00 0.00 0.00 |  | −0.05 |
| Mn72 | 1.80 | 1.64 −0.53 −0.51 | 0.69 | 3.85 |
| Mn74 | 2.02 | −0.84 −0.15 1.83 | 0.54 | 4.53 |
| Mn71 | 2.08 | −0.47 1.96 −0.52 | 0.17 | −4.58 |
| O29 | 2.57 | 1.18 1.20 −1.94 | 0.53 | −0.03 |
| O45 | 2.58 | 1.17 −2.30 0.00 | 0.79 | −0.03 |
| O19 | 2.60 | 0.70 1.13 2.24 | 0.66 | 0.03 |
| O40 | 2.68 | −2.30 1.08 0.87 | 0.45 | 0.01 |
| O42 | 2.90 | −2.21 −1.81 −0.53 | 0.04 | −0.04 |
| O54 | 3.00 | −2.00 1.07 −1.96 | 0.05 | 0.01 |
| O49 | 3.10 | 1.22 −1.08 −2.64 | 0.22 | 0.01 |
| S61 | 3.15 | 0.66 0.28 −3.06 | 0.29 | 0.00 |
| Sn89 | 3.28 | −3.23 0.00 −0.59 | 0.01 | 0.01 |
| Mn77 | 3.34 | −0.61 −3.25 −0.50 | 0.05 | −4.57 |
| Mn73 | 4.39 | −3.38 2.63 0.93 | 0.32 | 1.95 |
| O52 | 4.58 | 1.53 0.81 −4.24 | 0.40 | −0.01 |
| O30 | 4.80 | −2.24 3.42 2.50 | 0.32 | 0.02 |

On the way, 1 of the magnetic ions' moments turned over, so this energy also has that change of spin order in it.

VASP's levels round the last filled one were these, in eV.

```
 spin component 1
 k-point     1 :       0.2300    0.2700   -0.1670
  band No.  band energies     occupation
    382       4.8506      1.00000
    383       4.8977      1.00000
    384       4.9820      1.00000
    385       5.0024      1.00000
    386       5.0688      1.00000
    387       5.2807      1.00000
    388       6.6458      0.00000
    389       7.5166      0.00000
    390       7.7050      0.00000
    391       7.8150      0.00000
    392       8.6783      0.00000
    393       8.7073      0.00000
 spin component 2
 k-point     1 :       0.2300    0.2700   -0.1670
  band No.  band energies     occupation
    376       4.8497      1.00000
    377       4.8778      1.00000
    378       4.9705      1.00000
    379       5.0657      1.00000
    380       5.1130      1.00000
    381       5.3057      1.00000
    382       7.6708      0.00000
    383       7.8760      0.00000
    384       8.0376      0.00000
    385       8.1787      0.00000
    386       8.6211      0.00000
    387       8.6878      0.00000
```

The mean potential at the atoms differs from the perfect cell's so that +0.019 eV is added to each, and the perfect cell's highest filled level, 4.956 eV, is taken away. The shares are from VASP's projections on the atoms.

| Spin | Band | Level (eV) | Filling | Atoms spanned | Largest shares |
|---|---|---|---|---|---|
| up | 386 | 0.13 | 1.00 | 3.3 | Mn66 53%, O10 9%, O1 8% |
| up | 387 | 0.34 | 1.00 | 5 | Mn74 33%, O55 25%, O19 11% |
| up | 388 | 1.71 | 0.00 | 3 | Mn72 54%, O55 14%, O45 9% |
| up | 389 | 2.58 | 0.00 | 2.2 | Mn73 67%, O40 8%, O41 4% |
| down | 379 | 0.13 | 1.00 | 4 | Mn67 48%, O38 9%, O23 7% |
| down | 380 | 0.18 | 1.00 | 5.5 | Mn71 36%, Mn73 18%, O55 11% |
| down | 381 | 0.37 | 1.00 | 2.7 | Mn73 59%, Mn71 13%, O24 5% |
| down | 382 | 2.73 | 0.00 | 21.4 | Mn73 19%, Sn89 5%, Sn81 3% |

E_defect − E_perfect = −1067.8198 − (−1063.4075) = −4.412 eV.

With the second sampling of k the same atoms gave this.

```
   1 F= -.10677621E+04 E0= -.10677621E+04  d E =-.522999E-17  mag=     6.0001
```

There the difference is −1067.7621 − (−1063.3734) = −4.389 eV. The error bar is √(0.024² + 0.013²), which is rounded to 0.03 eV.

Against the pure elements, with E_F = 0, E_f = −4.412 − (−5.676) = 1.26 ± 0.03 eV. It becomes 1.26 − (−2.16) = 3.42 eV when fixed by the rival phases. The first start shown for this charge has a formation energy lower by 3.114 eV, and that one counts.

##### Charge −1

VASP printed this energy after each step of the relaxation, in eV, and then these last iterations.

```
   1 F= -.10267343E+04 E0= -.10267343E+04  d E =-.390763E-09  mag=     4.9998
   1 F= -.10469652E+04 E0= -.10469652E+04  d E =-.104697E+04  mag=     5.0001
   2 F= -.10531534E+04 E0= -.10531534E+04  d E =-.105315E+04  mag=     5.0000
   3 F= -.10558260E+04 E0= -.10558260E+04  d E =-.105583E+04  mag=     5.0000
   4 F= -.10579025E+04 E0= -.10579025E+04  d E =-.105790E+04  mag=     5.0000
   5 F= -.10588180E+04 E0= -.10588180E+04  d E =-.105882E+04  mag=     5.0000
   6 F= -.10594412E+04 E0= -.10594412E+04  d E =-.105944E+04  mag=     5.0000
   7 F= -.10595959E+04 E0= -.10595959E+04  d E =-.105960E+04  mag=     5.0000
   8 F= -.10597740E+04 E0= -.10597740E+04  d E =-.105977E+04  mag=     5.0000
   9 F= -.10598764E+04 E0= -.10598764E+04  d E =-.105988E+04  mag=     5.0000
  10 F= -.10599503E+04 E0= -.10599503E+04  d E =-.105995E+04  mag=     5.0000
  11 F= -.10599879E+04 E0= -.10599879E+04  d E =-.105999E+04  mag=     5.0000
  12 F= -.10600179E+04 E0= -.10600179E+04  d E =-.106002E+04  mag=     5.0000
  13 F= -.10600580E+04 E0= -.10600580E+04  d E =-.106006E+04  mag=     5.0000
  14 F= -.10601179E+04 E0= -.10601179E+04  d E =-.106012E+04  mag=     5.0000
  15 F= -.10601889E+04 E0= -.10601889E+04  d E =-.106019E+04  mag=     5.0000
  16 F= -.10602620E+04 E0= -.10602620E+04  d E =-.106026E+04  mag=     5.0000
  17 F= -.10603388E+04 E0= -.10603388E+04  d E =-.106034E+04  mag=     5.0000
  18 F= -.10604090E+04 E0= -.10604090E+04  d E =-.106041E+04  mag=     5.0000
  19 F= -.10604750E+04 E0= -.10604750E+04  d E =-.106048E+04  mag=     5.0000
  20 F= -.10605229E+04 E0= -.10605229E+04  d E =-.106052E+04  mag=     5.0000
  21 F= -.10605594E+04 E0= -.10605594E+04  d E =-.106056E+04  mag=     5.0000
  22 F= -.10605979E+04 E0= -.10605979E+04  d E =-.106060E+04  mag=     5.0000
  23 F= -.10606435E+04 E0= -.10606435E+04  d E =-.106064E+04  mag=     5.0000
  24 F= -.10606992E+04 E0= -.10606992E+04  d E =-.106070E+04  mag=     5.0000
  25 F= -.10607510E+04 E0= -.10607510E+04  d E =-.106075E+04  mag=     5.0000
  26 F= -.10607803E+04 E0= -.10607803E+04  d E =-.106078E+04  mag=     5.0000
  27 F= -.10608070E+04 E0= -.10608070E+04  d E =-.106081E+04  mag=     5.0000
  28 F= -.10608325E+04 E0= -.10608325E+04  d E =-.106083E+04  mag=     5.0000
  29 F= -.10608854E+04 E0= -.10608854E+04  d E =-.106089E+04  mag=     5.0000
  30 F= -.10609209E+04 E0= -.10609209E+04  d E =-.106092E+04  mag=     5.0000
  31 F= -.10609569E+04 E0= -.10609569E+04  d E =-.106096E+04  mag=     5.0000
  32 F= -.10609773E+04 E0= -.10609773E+04  d E =-.106098E+04  mag=     5.0000
  33 F= -.10609944E+04 E0= -.10609944E+04  d E =-.106099E+04  mag=     5.0000
  34 F= -.10609816E+04 E0= -.10609816E+04  d E =-.106098E+04  mag=     5.0000
  35 F= -.10609689E+04 E0= -.10609689E+04  d E =-.106097E+04  mag=     5.0000
  36 F= -.10609630E+04 E0= -.10609630E+04  d E =-.106096E+04  mag=     5.0000
  37 F= -.10609722E+04 E0= -.10609722E+04  d E =-.106097E+04  mag=     5.0000
  38 F= -.10609738E+04 E0= -.10609738E+04  d E =-.106097E+04  mag=     5.0000
   1 F= -.10609791E+04 E0= -.10609791E+04  d E =-.722337E-58  mag=     5.0000
   1 F= -.10609542E+04 E0= -.10609542E+04  d E =-.123272E-16  mag=     5.0000
   1 F= -.10624329E+04 E0= -.10624329E+04  d E =-.106648E-12  mag=     1.0001
   1 F= -.10625515E+04 E0= -.10625515E+04  d E =-.106255E+04  mag=     1.0000
   2 F= -.10625763E+04 E0= -.10625763E+04  d E =-.106258E+04  mag=     1.0000
   3 F= -.10625944E+04 E0= -.10625944E+04  d E =-.106259E+04  mag=     1.0000
   4 F= -.10626029E+04 E0= -.10626029E+04  d E =-.106260E+04  mag=     1.0000
   5 F= -.10626092E+04 E0= -.10626092E+04  d E =-.106261E+04  mag=     1.0000
   6 F= -.10626115E+04 E0= -.10626115E+04  d E =-.106261E+04  mag=     1.0000
   7 F= -.10626125E+04 E0= -.10626125E+04  d E =-.106261E+04  mag=     1.0000
   8 F= -.10626131E+04 E0= -.10626131E+04  d E =-.106261E+04  mag=     1.0000
   9 F= -.10626138E+04 E0= -.10626138E+04  d E =-.106261E+04  mag=     1.0000
  10 F= -.10626139E+04 E0= -.10626139E+04  d E =-.106261E+04  mag=     1.0000
  11 F= -.10626143E+04 E0= -.10626143E+04  d E =-.106261E+04  mag=     1.0000
  12 F= -.10626144E+04 E0= -.10626144E+04  d E =-.106261E+04  mag=     1.0000
   1 F= -.10626147E+04 E0= -.10626147E+04  d E =-.216565E-14  mag=     1.0000

       N       E                     dE             d eps       ncg     rms          rms(c)
DAV:   1    -0.106262307145E+04   -0.10626E+04   -0.65552E-01  2208   0.374E+00    0.987E-01
DAV:   2    -0.106262620177E+04   -0.31303E-02   -0.10485E-01  1728   0.911E-01    0.737E-01
DAV:   3    -0.106262069124E+04    0.55105E-02   -0.54542E-03  1600   0.298E-01    0.537E-01
DAV:   4    -0.106261432473E+04    0.63665E-02   -0.14514E-02  2032   0.562E-01    0.230E-01
DAV:   5    -0.106261473681E+04   -0.41209E-03   -0.98745E-03  1896   0.235E-01    0.219E-01
DAV:   6    -0.106261468496E+04    0.51856E-04   -0.80607E-04  1296   0.768E-02
   1 F= -.10626147E+04 E0= -.10626147E+04  d E =-.216565E-14  mag=     1.0000

  free  energy   TOTEN  =     -1062.61468496 eV
  energy  without entropy=    -1062.61468496  energy(sigma->0) =    -1062.61468496
```

It has 1 hole more than the nominal charges would give. It started from PET-MAD's structure, with the bonds round one or two ions bent to hold the extra charge, slightly shaken. In 55 steps F fell by 35.88 eV, E0 ended at −1062.6147 eV, and the largest force ended at 0.042 eV/Å. The cell's moment is 1.00 μB, against 0.00 without the defect. The last 14 of those steps, a run of their own, and the second sampling of k took 34 min of wall time on 16 CPU cores.

Its atoms are O 1 to 55, S 56 to 61, Mn 62 to 79 and Sn 80 to 91. These are the relaxed atoms nearest to the defect, and any others that moved far, with the moments that VASP found in their spheres.

| Atom | From the defect (Å) | Offset x, y, z (Å) | Moved (Å) | Moment (μB) |
|---|---|---|---|---|
| O55 (the defect's) | 0.00 | 0.00 0.00 0.00 |  | 0.04 |
| Mn72 | 1.94 | 1.83 −0.59 −0.24 | 0.54 | 4.52 |
| Mn71 | 1.95 | −0.37 1.86 −0.44 | 0.18 | −4.50 |
| Mn74 | 1.99 | −0.69 −0.33 1.83 | 0.44 | 4.54 |
| O19 | 2.64 | 0.87 0.91 2.32 | 0.54 | 0.03 |
| O40 | 2.65 | −2.24 0.96 1.03 | 0.51 | 0.04 |
| O29 | 2.69 | 1.05 1.34 −2.08 | 0.85 | −0.02 |
| O45 | 2.73 | 1.15 −2.46 0.27 | 0.67 | 0.03 |
| O54 | 2.84 | −1.94 0.94 −1.85 | 0.07 | 0.00 |
| O42 | 2.91 | −2.12 −1.95 −0.36 | 0.08 | −0.04 |
| O49 | 3.02 | 1.47 −1.05 −2.43 | 0.34 | 0.00 |
| S61 | 3.07 | 0.71 0.16 −2.98 | 0.37 | −0.01 |
| Sn89 | 3.16 | −3.13 −0.12 −0.45 | 0.04 | −0.01 |
| Mn77 | 3.44 | −0.52 −3.39 −0.32 | 0.06 | −4.55 |
| Mn73 | 4.30 | −3.29 2.51 1.17 | 0.27 | −3.87 |
| O52 | 4.54 | 1.54 0.63 −4.23 | 0.58 | −0.01 |

VASP's levels round the last filled one were these, in eV.

```
 spin component 1
 k-point     1 :       0.2300    0.2700   -0.1670
  band No.  band energies     occupation
    380       4.9286      1.00000
    381       4.9661      1.00000
    382       4.9793      1.00000
    383       5.0760      1.00000
    384       5.8041      1.00000
    385       6.1623      1.00000
    386       7.7550      0.00000
    387       8.4640      0.00000
    388       8.5700      0.00000
    389       8.6227      0.00000
    390       8.7050      0.00000
    391       8.7938      0.00000
 spin component 2
 k-point     1 :       0.2300    0.2700   -0.1670
  band No.  band energies     occupation
    379       4.8736      1.00000
    380       4.9184      1.00000
    381       5.0009      1.00000
    382       5.0860      1.00000
    383       5.2188      1.00000
    384       5.8255      1.00000
    385       6.4226      0.00000
    386       7.7512      0.00000
    387       8.6914      0.00000
    388       8.7348      0.00000
    389       8.8331      0.00000
    390       8.9835      0.00000
```

The mean potential at the atoms differs from the perfect cell's so that −0.015 eV is added to each, and the perfect cell's highest filled level, 4.956 eV, is taken away. The shares are from VASP's projections on the atoms.

| Spin | Band | Level (eV) | Filling | Atoms spanned | Largest shares |
|---|---|---|---|---|---|
| up | 383 | 0.10 | 1.00 | 5.1 | O55 32%, Mn72 24%, Mn74 17% |
| up | 384 | 0.83 | 1.00 | 4.4 | Mn74 32%, O55 31%, Mn72 15% |
| up | 385 | 1.19 | 1.00 | 3.3 | Mn72 51%, O55 19%, Mn74 7% |
| up | 386 | 2.78 | 0.00 | 57.1 | Sn85 4%, Sn89 4%, Sn81 4% |
| down | 382 | 0.11 | 1.00 | 6.8 | Mn77 30%, Mn67 20%, O45 6% |
| down | 383 | 0.25 | 1.00 | 4.2 | Mn71 42%, O55 24%, O27 5% |
| down | 384 | 0.85 | 1.00 | 3.3 | Mn71 49%, O55 23%, Mn73 5% |
| down | 385 | 1.45 | 0.00 | 3 | Mn73 56%, O40 10%, O24 6% |

VASP's potentials at the atoms were these, in eV.

```
       1 -73.1426       2 -73.4283       3 -73.2754       4 -72.7282       5 -72.9779
       6 -73.2842       7 -73.4393       8 -73.2478       9 -72.8450      10 -73.1123
      11 -74.2802      12 -74.4427      13 -74.1680      14 -74.1284      15 -72.9105
      16 -74.5671      17 -74.4180      18 -72.8389      19 -72.6731      20 -73.0641
      21 -73.4128      22 -72.6993      23 -72.8142      24 -73.5232      25 -73.4588
      26 -72.9264      27 -72.5848      28 -73.2179      29 -74.0295      30 -74.3112
      31 -73.9216      32 -74.0808      33 -72.7361      34 -74.3424      35 -74.5766
      36 -72.9169      37 -73.0815      38 -72.9360      39 -73.2476      40 -72.9600
      41 -73.3250      42 -73.1653      43 -73.6324      44 -73.2942      45 -72.1908
      46 -73.1810      47 -74.4045      48 -74.4059      49 -74.2173      50 -74.1641
      51 -72.5684      52 -74.4154      53 -74.5108      54 -72.9348      55 -71.0997
      56 -92.5695      57 -92.5627      58 -92.4224      59 -92.3313      60 -92.5482
      61 -92.4490      62 -73.4588      63 -73.1957      64 -73.3126      65 -73.2978
      66 -73.0216      67 -73.1224      68 -73.3698      69 -73.2927      70 -73.2787
      71 -72.6883      72 -72.6273      73 -74.9881      74 -72.8793      75 -73.5888
      76 -73.3097      77 -73.1907      78 -73.3917      79 -73.2233      80-106.8506
      81-106.5324      82-106.6116      83-106.6626      84-106.8725      85-106.6603
      86-106.3428      87-106.4739      88-106.7706      89-106.5901      90-106.3415
      91-106.7615
```

Mn73, 4.3 Å away, lies 1.8 V from the far atoms' median, and its moment has gone from −4.59 to −3.87 μB, so it holds a carrier. So the alignment leaves out O2 and O41.

The point-charge model gives +0.173 eV for the images. Beyond 5.10 Å the 43 remaining far atoms' potentials differ from the model's by −0.049 V, with a scatter of 0.095 V. So E_corr = 0.173 − (−1)(−0.049) = +0.124 eV.

E_defect − E_perfect = −1062.6147 − (−1063.4075) = 0.793 eV.

With the second sampling of k the same atoms gave this.

```
   1 F= -.10625975E+04 E0= -.10625975E+04  d E =-.696542E-32  mag=     1.0000
```

There the difference is −1062.5975 − (−1063.3734) = 0.776 eV. The error bar is √(0.017² + 0.095² + 0.000²), which is rounded to 0.10 eV.

Against the pure elements, with E_F = 0, E_f = 0.793 + (0.124) − (−5.676) + (−1)(4.984) = 1.61 ± 0.10 eV. It becomes 1.61 − (−2.16) = 3.77 eV when fixed by the rival phases.

##### Charge −2

VASP printed this energy after each step of the relaxation, in eV, and then these last iterations.

```
   1 F= -.10190785E+04 E0= -.10190785E+04  d E =-.176528E-43  mag=     4.0006
   1 F= -.10405314E+04 E0= -.10405314E+04  d E =-.104053E+04  mag=     3.9994
   2 F= -.10461303E+04 E0= -.10461303E+04  d E =-.104613E+04  mag=     4.0000
   3 F= -.10492923E+04 E0= -.10492923E+04  d E =-.104929E+04  mag=     4.0013
   4 F= -.10511943E+04 E0= -.10511943E+04  d E =-.105119E+04  mag=     2.0140
   1 F= -.10525706E+04 E0= -.10525706E+04  d E =-.245325E-11  mag=     2.0000
   1 F= -.10545835E+04 E0= -.10545835E+04  d E =-.148605E-42  mag=     0.0013
   1 F= -.10551083E+04 E0= -.10551083E+04  d E =-.695017E-31  mag=     0.0000
   1 F= -.10553973E+04 E0= -.10553973E+04  d E =-.568429E-14  mag=     0.0000
   1 F= -.10555368E+04 E0= -.10555368E+04  d E =-.340074E-39  mag=     0.0000
   1 F= -.10556399E+04 E0= -.10556399E+04  d E =-.220294E-19  mag=     0.0000
   1 F= -.10557177E+04 E0= -.10557177E+04  d E =-.137721E-13  mag=     0.0000
   1 F= -.10557912E+04 E0= -.10557912E+04  d E =-.504343E-18  mag=     0.0000
   1 F= -.10558702E+04 E0= -.10558702E+04  d E =-.550926E-46  mag=     0.0000
   1 F= -.10559390E+04 E0= -.10559390E+04  d E =-.174300E-24  mag=     0.0000
   1 F= -.10560231E+04 E0= -.10560231E+04  d E =-.248591E-27  mag=     0.0000
   1 F= -.10560692E+04 E0= -.10560692E+04  d E =-.165478E-16  mag=     0.0000
   1 F= -.10561074E+04 E0= -.10561074E+04  d E =-.909158E-55  mag=     0.0000
   1 F= -.10561350E+04 E0= -.10561350E+04  d E =-.592275E-33  mag=     0.0000
   1 F= -.10561541E+04 E0= -.10561541E+04  d E =-.101526E-39  mag=     0.0000
   1 F= -.10561714E+04 E0= -.10561714E+04  d E =-.275765E-20  mag=     0.0000
   1 F= -.10561901E+04 E0= -.10561901E+04  d E =-.133324E-14  mag=     0.0000
   1 F= -.10562283E+04 E0= -.10562283E+04  d E =-.518114E-12  mag=     0.0000
   1 F= -.10563018E+04 E0= -.10563018E+04  d E =-.107321E-61  mag=     0.0000
   1 F= -.10563595E+04 E0= -.10563595E+04  d E =-.200115E-45  mag=     0.0000
   1 F= -.10564064E+04 E0= -.10564064E+04  d E =-.141101E-14  mag=     0.0000
   1 F= -.10564270E+04 E0= -.10564270E+04  d E =-.122216E-24  mag=     0.0000
   1 F= -.10564731E+04 E0= -.10564731E+04  d E =-.963213E-17  mag=    -0.0000
   1 F= -.10565005E+04 E0= -.10565005E+04  d E =-.620906E-22  mag=    -0.0000
   1 F= -.10565265E+04 E0= -.10565265E+04  d E =-.516136E-19  mag=    -0.0000
   1 F= -.10565488E+04 E0= -.10565488E+04  d E =-.738353E-20  mag=    -0.0000
   1 F= -.10565646E+04 E0= -.10565646E+04  d E =-.263987E-17  mag=    -0.0000
   1 F= -.10565772E+04 E0= -.10565772E+04  d E =-.708417E-12  mag=    -0.0000
   1 F= -.10565840E+04 E0= -.10565840E+04  d E =-.163793E-64  mag=    -0.0000
   1 F= -.10565919E+04 E0= -.10565919E+04  d E =-.170813E-59  mag=    -0.0000
   1 F= -.10565873E+04 E0= -.10565873E+04  d E =-.699655E-48  mag=     0.0000
   1 F= -.10566025E+04 E0= -.10566025E+04  d E =-.767116E-58  mag=    -0.0000
   1 F= -.10566010E+04 E0= -.10566010E+04  d E =-.137238E-63  mag=    -0.0000
   1 F= -.10566093E+04 E0= -.10566093E+04  d E =-.841176E-66  mag=    -0.0000
   1 F= -.10565991E+04 E0= -.10565991E+04  d E =-.244425E-65  mag=     0.0000
   1 F= -.10566200E+04 E0= -.10566200E+04  d E =-.320807E-58  mag=    -0.0000
   1 F= -.10565693E+04 E0= -.10565693E+04  d E =-.113266E-11  mag=    -0.0000
   1 F= -.10566291E+04 E0= -.10566291E+04  d E =-.422065E-65  mag=    -0.0000
   1 F= -.10566350E+04 E0= -.10566350E+04  d E =-.445568E-61  mag=    -0.0000
   1 F= -.10566436E+04 E0= -.10566436E+04  d E =-.531752E-61  mag=    -0.0000
   1 F= -.10566516E+04 E0= -.10566516E+04  d E =-.757969E-54  mag=    -0.0000
   1 F= -.10566569E+04 E0= -.10566569E+04  d E =-.679402E-54  mag=     0.0000

       N       E                     dE             d eps       ncg     rms          rms(c)
...
DAV:   9    -0.105666226413E+04    0.12940E-01   -0.62757E-02  2080   0.724E-01    0.772E-01
DAV:  10    -0.105665905545E+04    0.32087E-02   -0.37750E-02  1752   0.412E-01    0.498E-01
DAV:  11    -0.105665862342E+04    0.43203E-03   -0.48830E-03  2312   0.245E-01    0.372E-01
DAV:  12    -0.105665721339E+04    0.14100E-02   -0.48033E-03  2216   0.359E-01    0.251E-01
DAV:  13    -0.105665691116E+04    0.30223E-03   -0.57819E-03  1808   0.197E-01    0.164E-01
DAV:  14    -0.105665692245E+04   -0.11292E-04   -0.17017E-03  1592   0.955E-02
   1 F= -.10566569E+04 E0= -.10566569E+04  d E =-.679402E-54  mag=     0.0000

  free  energy   TOTEN  =     -1056.65692245 eV
  energy  without entropy=    -1056.65692245  energy(sigma->0) =    -1056.65692245
```

At this charge every ion could keep its nominal one. It started from PET-MAD's structure, slightly shaken. In 47 steps F fell by 37.58 eV, E0 ended at −1056.6569 eV, and the largest force ended at 0.189 eV/Å. The cell's moment is 0.00 μB, against 0.00 without the defect. The relaxation and the second sampling of k took 118 min of wall time on 16 CPU cores.

Its atoms are O 1 to 55, S 56 to 61, Mn 62 to 79 and Sn 80 to 91. These are the relaxed atoms nearest to the defect, and any others that moved far, with the moments that VASP found in their spheres.

| Atom | From the defect (Å) | Offset x, y, z (Å) | Moved (Å) | Moment (μB) |
|---|---|---|---|---|
| O55 (the defect's) | 0.00 | 0.00 0.00 0.00 |  | 0.03 |
| Mn72 | 1.88 | 1.62 −0.93 −0.23 | 0.59 | 4.48 |
| Mn71 | 1.92 | −0.49 1.75 −0.60 | 0.53 | −4.52 |
| Mn74 | 2.01 | −0.77 −0.85 1.65 | 0.37 | 4.54 |
| O29 | 2.59 | 0.86 0.99 −2.24 | 1.12 | −0.02 |
| O19 | 2.63 | 0.58 0.50 2.52 | 0.60 | 0.03 |
| O45 | 2.69 | 0.58 −2.54 0.68 | 0.19 | 0.03 |
| O40 | 2.79 | −2.47 0.26 1.27 | 0.46 | −0.01 |
| O54 | 2.84 | −2.16 0.56 −1.75 | 0.07 | 0.01 |
| S61 | 3.00 | 0.39 −0.27 −2.97 | 0.47 | 0.00 |
| O49 | 3.01 | 1.19 −1.44 −2.37 | 0.37 | 0.01 |
| O27 | 3.17 | 0.54 3.04 0.72 | 0.06 | 0.03 |
| O42 | 3.31 | −2.32 −2.35 −0.23 | 0.02 | −0.04 |
| Sn86 | 3.41 | 1.77 2.08 2.05 | 0.09 | 0.00 |
| O52 | 4.47 | 1.03 0.01 −4.35 | 0.96 | 0.01 |

VASP's levels round the last filled one were these, in eV.

```
 spin component 1
 k-point     1 :       0.2300    0.2700   -0.1670
  band No.  band energies     occupation
    380       5.0379      1.00000
    381       5.1051      1.00000
    382       5.2924      1.00000
    383       5.4958      1.00000
    384       6.0200      1.00000
    385       6.3756      1.00000
    386       7.7984      0.00000
    387       8.6465      0.00000
    388       8.7031      0.00000
    389       8.8145      0.00000
    390       9.0028      0.00000
    391       9.1115      0.00000
 spin component 2
 k-point     1 :       0.2300    0.2700   -0.1670
  band No.  band energies     occupation
    380       4.9771      1.00000
    381       5.0133      1.00000
    382       5.0922      1.00000
    383       5.3320      1.00000
    384       5.4064      1.00000
    385       6.0271      1.00000
    386       7.7548      0.00000
    387       8.6908      0.00000
    388       8.7490      0.00000
    389       8.8503      0.00000
    390       8.9781      0.00000
    391       9.0667      0.00000
```

The mean potential at the atoms differs from the perfect cell's so that −0.058 eV is added to each, and the perfect cell's highest filled level, 4.956 eV, is taken away. The shares are from VASP's projections on the atoms.

| Spin | Band | Level (eV) | Filling | Atoms spanned | Largest shares |
|---|---|---|---|---|---|
| up | 382 | 0.28 | 1.00 | 5.2 | Mn74 40%, Mn66 9%, O55 8% |
| up | 383 | 0.48 | 1.00 | 5.1 | O55 34%, Mn74 22%, Mn72 17% |
| up | 384 | 1.01 | 1.00 | 3.4 | Mn72 50%, O55 16%, Mn74 11% |
| up | 385 | 1.36 | 1.00 | 3.9 | Mn74 40%, O55 27%, Mn72 13% |
| up | 386 | 2.78 | 0.00 | 59 | Sn81 4%, Sn80 4%, Sn85 4% |
| down | 383 | 0.32 | 1.00 | 5.7 | O55 29%, Mn71 26%, Mn73 13% |
| down | 384 | 0.39 | 1.00 | 4.1 | Mn73 46%, O40 11%, Mn71 8% |
| down | 385 | 1.01 | 1.00 | 2.7 | Mn71 58%, O55 18%, O27 6% |
| down | 386 | 2.74 | 0.00 | 59.8 | Sn81 4%, Sn80 4%, Sn86 4% |

VASP's potentials at the atoms were these, in eV.

```
       1 -73.1882       2 -73.1133       3 -73.3721       4 -72.8041       5 -72.9119
       6 -73.3507       7 -73.4296       8 -73.2192       9 -72.7049      10 -73.1983
      11 -74.3997      12 -74.5332      13 -74.2141      14 -74.2350      15 -72.7987
      16 -74.5983      17 -74.5885      18 -72.8735      19 -72.5569      20 -72.9976
      21 -73.3351      22 -72.7254      23 -72.8647      24 -73.1977      25 -73.5324
      26 -72.9211      27 -72.6268      28 -73.3719      29 -74.1534      30 -74.4635
      31 -74.0594      32 -74.1558      33 -72.7295      34 -74.4550      35 -74.4299
      36 -72.9267      37 -73.1257      38 -72.9423      39 -73.2820      40 -71.8762
      41 -72.9292      42 -73.1298      43 -73.6735      44 -73.3821      45 -72.5223
      46 -72.9954      47 -74.4792      48 -74.1524      49 -74.2935      50 -74.0276
      51 -72.4939      52 -74.3973      53 -74.5939      54 -72.6913      55 -70.9139
      56 -92.6492      57 -92.6027      58 -92.5858      59 -92.4733      60 -92.3580
      61 -92.5211      62 -73.4570      63 -73.2876      64 -73.2745      65 -73.3241
      66 -72.9363      67 -73.1273      68 -73.4109      69 -73.2966      70 -73.4110
      71 -72.4285      72 -72.6522      73 -72.8937      74 -72.2688      75 -73.5753
      76 -73.3625      77 -73.2666      78 -73.1399      79 -73.2722      80-106.9399
      81-106.6140      82-106.4857      83-106.7070      84-106.7348      85-106.5752
      86-106.4077      87-106.4760      88-106.8228      89-106.3129      90-106.3977
      91-106.8410
```

The point-charge model gives +0.692 eV for the images. Beyond 5.10 Å the 43 far atoms' potentials differ from the model's by −0.089 V, with a scatter of 0.082 V. So E_corr = 0.692 − (−2)(−0.089) = +0.515 eV.

E_defect − E_perfect = −1056.6569 − (−1063.4075) = 6.751 eV.

With the second sampling of k the same atoms gave this.

```
   1 F= -.10566255E+04 E0= -.10566255E+04  d E =-.277171E-37  mag=    -0.0000
```

There the difference is −1056.6255 − (−1063.3734) = 6.748 eV. The error bar is √(0.003² + 0.164² + 0.022²), which is rounded to 0.17 eV.

Against the pure elements, with E_F = 0, E_f = 6.751 + (0.515) − (−5.676) + (−2)(4.984) = 2.97 ± 0.17 eV. It becomes 2.97 − (−2.16) = 5.13 eV when fixed by the rival phases.

##### Charge −2, another start, from void 6

VASP printed this energy after each step of the relaxation, in eV, and then these last iterations.

```
   1 F= -.10551264E+04 E0= -.10551264E+04  d E =-.223830E-42  mag=    -0.0000
   1 F= -.10554942E+04 E0= -.10554942E+04  d E =-.105549E+04  mag=     0.0000
   2 F= -.10555474E+04 E0= -.10555474E+04  d E =-.105555E+04  mag=     0.0000
   3 F= -.10555657E+04 E0= -.10555657E+04  d E =-.105557E+04  mag=     0.0000
   4 F= -.10555712E+04 E0= -.10555712E+04  d E =-.105557E+04  mag=     0.0000
   5 F= -.10555728E+04 E0= -.10555728E+04  d E =-.105557E+04  mag=     0.0000
   6 F= -.10555736E+04 E0= -.10555736E+04  d E =-.105557E+04  mag=     0.0000
   7 F= -.10555740E+04 E0= -.10555740E+04  d E =-.105557E+04  mag=     0.0000
   8 F= -.10555743E+04 E0= -.10555743E+04  d E =-.105557E+04  mag=     0.0000
   1 F= -.10555752E+04 E0= -.10555752E+04  d E =-.102861E-14  mag=     0.0000
   1 F= -.10555746E+04 E0= -.10555746E+04  d E =-.937279E-16  mag=     0.0000

       N       E                     dE             d eps       ncg     rms          rms(c)
...
DAV:   2    -0.105560719808E+04   -0.99493E-02   -0.31464E-01  1720   0.156E+00    0.124E+00
DAV:   3    -0.105558609214E+04    0.21106E-01   -0.23656E-02  1896   0.637E-01    0.788E-01
DAV:   4    -0.105557340942E+04    0.12683E-01   -0.40717E-02  2016   0.820E-01    0.335E-01
DAV:   5    -0.105557459051E+04   -0.11811E-02   -0.17255E-02  1712   0.330E-01    0.296E-01
DAV:   6    -0.105557460526E+04   -0.14748E-04   -0.24873E-03  1984   0.120E-01    0.212E-01
DAV:   7    -0.105557460058E+04    0.46804E-05   -0.24144E-04   904   0.494E-02
   1 F= -.10555746E+04 E0= -.10555746E+04  d E =-.937279E-16  mag=     0.0000

  free  energy   TOTEN  =     -1055.57460058 eV
  energy  without entropy=    -1055.57460058  energy(sigma->0) =    -1055.57460058
```

It started from PET-OMat's structure, slightly shaken. In 11 steps F fell by 0.45 eV, E0 ended at −1055.5746 eV, and the largest force ended at 0.026 eV/Å. The cell's moment is 0.00 μB, against 0.00 without the defect. The relaxation and the second sampling of k took 21 min of wall time on 16 CPU cores.

Its atoms are O 1 to 55, S 56 to 61, Mn 62 to 79 and Sn 80 to 91. These are the relaxed atoms nearest to the defect, and any others that moved far, with the moments that VASP found in their spheres.

| Atom | From the defect (Å) | Offset x, y, z (Å) | Moved (Å) | Moment (μB) |
|---|---|---|---|---|
| O55 (the defect's) | 0.00 | 0.00 0.00 0.00 |  | −0.01 |
| S56 | 1.43 | −1.19 0.04 −0.78 | 0.21 | 0.01 |
| Mn75 | 2.23 | 2.21 0.06 0.31 | 0.04 | −4.61 |
| O53 | 2.35 | −2.22 0.75 0.06 | 0.29 | 0.01 |
| O14 | 2.41 | −1.66 −1.30 −1.16 | 0.07 | 0.01 |
| O12 | 2.48 | −1.12 0.84 −2.04 | 0.14 | 0.00 |
| O16 | 2.58 | 1.58 −2.03 0.14 | 0.24 | −0.01 |
| O15 | 2.59 | 1.68 1.04 −1.67 | 0.07 | −0.01 |
| O49 | 2.63 | 1.37 1.61 1.57 | 0.42 | −0.01 |
| S57 | 2.89 | 0.45 −2.66 1.03 | 0.04 | −0.01 |
| S61 | 2.99 | 0.52 2.75 1.07 | 0.11 | −0.01 |
| O47 | 3.04 | 0.64 −1.83 2.33 | 0.10 | −0.01 |
| O18 | 3.33 | −2.24 −1.65 1.84 | 0.04 | 0.01 |
| Mn77 | 3.51 | −0.81 −0.65 3.36 | 0.03 | −4.57 |

VASP's levels round the last filled one were these, in eV.

```
 spin component 1
 k-point     1 :       0.2300    0.2700   -0.1670
  band No.  band energies     occupation
    380       4.9744      1.00000
    381       5.0036      1.00000
    382       5.0531      1.00000
    383       5.0737      1.00000
    384       5.1005      1.00000
    385       7.6595      1.00000
    386       8.6040      0.00000
    387       8.6540      0.00000
    388       8.6699      0.00000
    389       8.9944      0.00000
    390       9.0617      0.00000
    391       9.2564      0.00000
 spin component 2
 k-point     1 :       0.2300    0.2700   -0.1670
  band No.  band energies     occupation
    380       4.9541      1.00000
    381       4.9925      1.00000
    382       5.0179      1.00000
    383       5.0470      1.00000
    384       5.0551      1.00000
    385       7.6347      1.00000
    386       8.6254      0.00000
    387       8.6724      0.00000
    388       8.6919      0.00000
    389       8.9325      0.00000
    390       9.0096      0.00000
    391       9.2021      0.00000
```

The mean potential at the atoms differs from the perfect cell's so that −0.060 eV is added to each, and the perfect cell's highest filled level, 4.956 eV, is taken away. The shares are from VASP's projections on the atoms.

| Spin | Band | Level (eV) | Filling | Atoms spanned | Largest shares |
|---|---|---|---|---|---|
| up | 385 | 2.64 | 1.00 | 61.1 | Sn81 4%, Sn88 4%, Sn89 3% |
| up | 386 | 3.59 | 0.00 | 34.5 | Sn87 8%, Sn84 8%, Sn89 6% |
| down | 385 | 2.62 | 1.00 | 61.4 | Sn88 3%, Sn86 3%, Sn90 3% |
| down | 386 | 3.61 | 0.00 | 37.6 | Sn87 9%, Sn84 6%, Sn89 5% |

The defect, or an ion beside it, has given up one or more of the electrons that its nominal charge would keep. The orbital that holds the electron, or part of it, spans 61.1 atoms and lies near the conduction band's edge, so the electron has gone to the band. Another start for this charge left no carrier in a band, and that one counts as the defect's own state. Its cell's energy is 1.08 eV lower than this.

##### Its transition levels

Of these states, that at 0 is lowest for every Fermi level in the gap.

#### The O-on-S antisite, on site S1

##### Charge 0

VASP printed this energy after each step of the relaxation, in eV, and then these last iterations.

```
   1 F= -.10537698E+04 E0= -.10537645E+04  d E =-.104643E-01  mag=    -3.3014
   1 F= -.10557153E+04 E0= -.10557153E+04  d E =-.105572E+04  mag=     6.0054
   2 F= -.10562555E+04 E0= -.10562555E+04  d E =-.105626E+04  mag=     6.0006
   3 F= -.10564322E+04 E0= -.10564322E+04  d E =-.105643E+04  mag=     5.9978
   4 F= -.10565184E+04 E0= -.10565184E+04  d E =-.105652E+04  mag=     5.9974
   5 F= -.10565649E+04 E0= -.10565649E+04  d E =-.105656E+04  mag=     5.9998
   6 F= -.10565894E+04 E0= -.10565894E+04  d E =-.105659E+04  mag=     6.0000
   7 F= -.10566045E+04 E0= -.10566045E+04  d E =-.105660E+04  mag=     6.0002
   8 F= -.10566136E+04 E0= -.10566136E+04  d E =-.105661E+04  mag=     5.9997
   9 F= -.10566184E+04 E0= -.10566184E+04  d E =-.105662E+04  mag=     5.9999
  10 F= -.10566212E+04 E0= -.10566212E+04  d E =-.105662E+04  mag=     6.0000
  11 F= -.10566217E+04 E0= -.10566217E+04  d E =-.105662E+04  mag=     6.0004
  12 F= -.10566234E+04 E0= -.10566234E+04  d E =-.105662E+04  mag=     6.0002
  13 F= -.10566248E+04 E0= -.10566248E+04  d E =-.105662E+04  mag=     5.9994
  14 F= -.10566260E+04 E0= -.10566260E+04  d E =-.105663E+04  mag=     5.9997
  15 F= -.10566274E+04 E0= -.10566274E+04  d E =-.105663E+04  mag=     6.0003
  16 F= -.10566275E+04 E0= -.10566275E+04  d E =-.105663E+04  mag=     5.9999
  17 F= -.10566301E+04 E0= -.10566301E+04  d E =-.105663E+04  mag=     6.0000
  18 F= -.10566324E+04 E0= -.10566324E+04  d E =-.105663E+04  mag=     5.9998
  19 F= -.10566357E+04 E0= -.10566357E+04  d E =-.105664E+04  mag=     6.0000
  20 F= -.10566364E+04 E0= -.10566364E+04  d E =-.105664E+04  mag=     6.0002
  21 F= -.10566382E+04 E0= -.10566382E+04  d E =-.105664E+04  mag=     6.0000
  22 F= -.10566375E+04 E0= -.10566375E+04  d E =-.105664E+04  mag=     5.9998
  23 F= -.10566400E+04 E0= -.10566400E+04  d E =-.105664E+04  mag=     6.0000
   1 F= -.10566404E+04 E0= -.10566404E+04  d E =-.635490E-51  mag=     6.0000

       N       E                     dE             d eps       ncg     rms          rms(c)
...
DAV:   4    -0.105663960107E+04    0.58433E-01   -0.12156E-01  2056   0.155E+00    0.666E-01
DAV:   5    -0.105664141096E+04   -0.18099E-02   -0.81231E-02  1856   0.676E-01    0.566E-01
DAV:   6    -0.105664147368E+04   -0.62726E-04   -0.67466E-03  1856   0.201E-01    0.470E-01
DAV:   7    -0.105664070278E+04    0.77090E-03   -0.25508E-03  1760   0.161E-01    0.346E-01
DAV:   8    -0.105664048380E+04    0.21899E-03   -0.41839E-03  1920   0.189E-01    0.201E-01
DAV:   9    -0.105664035663E+04    0.12717E-03   -0.66532E-04  1216   0.814E-02
   1 F= -.10566404E+04 E0= -.10566404E+04  d E =-.635490E-51  mag=     6.0000

  free  energy   TOTEN  =     -1056.64035663 eV
  energy  without entropy=    -1056.64035663  energy(sigma->0) =    -1056.64035663
```

At this charge every ion could keep its nominal one. It started from PET-MAD's structure, slightly shaken. In 25 steps F fell by 2.87 eV, E0 ended at −1056.6404 eV, and the largest force ended at 0.057 eV/Å. The cell's moment is 6.00 μB, against 0.00 without the defect. The relaxation and the second sampling of k took 29 min of wall time on 16 CPU cores.

Its atoms are O 1 to 55, S 56 to 60, Mn 61 to 78 and Sn 79 to 90. These are the relaxed atoms nearest to the defect, and any others that moved far, with the moments that VASP found in their spheres.

| Atom | From the defect (Å) | Offset x, y, z (Å) | Moved (Å) | Moment (μB) |
|---|---|---|---|---|
| O55 (the defect's) | 0.00 | 0.00 0.00 0.00 | 0.72 | −0.82 |
| O50 | 1.27 | −0.81 −0.83 −0.51 | 0.26 | −0.50 |
| O48 | 2.44 | −0.29 1.60 −1.81 | 0.60 | −0.15 |
| O35 | 2.53 | −1.37 1.73 1.25 | 0.42 | −0.07 |
| O52 | 2.74 | 2.24 −1.33 0.85 | 0.07 | −0.02 |
| Mn63 | 2.95 | −2.05 −1.97 0.78 | 0.06 | 4.51 |
| S60 | 2.96 | 1.20 −1.98 1.84 | 0.02 | −0.01 |
| O51 | 3.01 | 2.32 1.72 −0.83 | 0.13 | −0.04 |
| Mn78 | 3.16 | −1.51 0.48 −2.73 | 0.07 | 4.43 |
| O54 | 3.17 | −1.41 −1.02 2.65 | 0.05 | 0.00 |
| Mn68 | 3.25 | 2.96 0.68 1.15 | 0.05 | −4.61 |
| O31 | 3.47 | 1.76 2.04 2.18 | 0.06 | −0.02 |
| O4 | 3.50 | −0.25 −1.29 −3.24 | 0.06 | 0.03 |
| O29 | 3.59 | 1.45 −1.10 3.10 | 0.03 | −0.01 |

On the way, 1 of the magnetic ions' moments turned over, so this energy also has that change of spin order in it.

These pairs are much closer than any of their kind in the perfect crystal: O–O at 1.27 Å.

VASP's levels round the last filled one were these, in eV.

```
 spin component 1
 k-point     1 :       0.2300    0.2700   -0.1670
  band No.  band energies     occupation
    379       4.6029      1.00000
    380       4.6535      1.00000
    381       4.6916      1.00000
    382       4.7893      1.00000
    383       4.9699      1.00000
    384       5.3251      1.00000
    385       6.1035      0.00000
    386       6.2444      0.00000
    387       6.6223      0.00000
    388       6.7044      0.00000
    389       7.5296      0.00000
    390       8.4261      0.00000
 spin component 2
 k-point     1 :       0.2300    0.2700   -0.1670
  band No.  band energies     occupation
    373       4.4930      1.00000
    374       4.5965      1.00000
    375       4.6268      1.00000
    376       4.7474      1.00000
    377       4.7761      1.00000
    378       4.8202      1.00000
    379       7.4812      0.00000
    380       8.2720      0.00000
    381       8.3303      0.00000
    382       8.3804      0.00000
    383       8.5440      0.00000
    384       8.6020      0.00000
```

The mean potential at the atoms differs from the perfect cell's so that +0.207 eV is added to each, and the perfect cell's highest filled level, 4.956 eV, is taken away. The shares are from VASP's projections on the atoms.

| Spin | Band | Level (eV) | Filling | Atoms spanned | Largest shares |
|---|---|---|---|---|---|
| up | 383 | 0.22 | 1.00 | 5.9 | O48 33%, Mn78 21%, Mn73 10% |
| up | 384 | 0.58 | 1.00 | 5.3 | Mn78 35%, O48 22%, O4 8% |
| up | 385 | 1.36 | 0.00 | 6 | O55 27%, O50 21%, Mn75 20% |
| up | 386 | 1.50 | 0.00 | 5.8 | O55 30%, O50 19%, Mn75 17% |
| up | 387 | 1.87 | 0.00 | 6.5 | Mn75 24%, O55 23%, O50 13% |
| up | 388 | 1.96 | 0.00 | 4.3 | Mn73 44%, O48 17%, Mn78 6% |
| down | 378 | 0.07 | 1.00 | 8.4 | Mn72 30%, Mn76 8%, Mn70 8% |
| down | 379 | 2.73 | 0.00 | 58.5 | Sn81 4%, Sn85 3%, Mn75 3% |

E_defect − E_perfect = −1056.6404 − (−1063.4075) = 6.767 eV.

With the second sampling of k the same atoms gave this.

```
   1 F= -.10566026E+04 E0= -.10566026E+04  d E =-.311544E-17  mag=     6.0000
```

There the difference is −1056.6026 − (−1063.3734) = 6.771 eV. The error bar is √(0.004² + 0.002²), which is rounded to 0.01 eV.

Against the pure elements, with E_F = 0, E_f = 6.767 + (−7.878) − (−5.676) = 4.57 ± 0.01 eV. It becomes 4.57 + (−0.19) − (−2.16) = 6.53 eV when fixed by the rival phases.

##### Its transition levels

Only charge 0 counts as a state of its own, so no level is found.

### Self-trapping

A carrier can trap itself in the perfect crystal, if the ions' relaxation pays for its confinement. To test that, it's added to the perfect supercell and started on one ion of the kind that makes up its band's edge, which needn't be the best site.

#### An added hole

VASP printed this energy after each step of the relaxation, in eV, and then these last iterations.

```
   1 F= -.10681585E+04 E0= -.10681557E+04  d E =-.561849E-02  mag=    -0.9069
   1 F= -.10683320E+04 E0= -.10683307E+04  d E =-.106833E+04  mag=    -0.9952
   2 F= -.10684638E+04 E0= -.10684632E+04  d E =-.106846E+04  mag=    -1.0000
   3 F= -.10685645E+04 E0= -.10685645E+04  d E =-.106856E+04  mag=    -0.9995
   4 F= -.10684960E+04 E0= -.10684960E+04  d E =-.106850E+04  mag=    -1.0029
   5 F= -.10686251E+04 E0= -.10686251E+04  d E =-.106863E+04  mag=    -0.9998
   6 F= -.10686340E+04 E0= -.10686340E+04  d E =-.106863E+04  mag=    -0.9998
   7 F= -.10686392E+04 E0= -.10686392E+04  d E =-.106864E+04  mag=    -1.0001
   8 F= -.10686407E+04 E0= -.10686407E+04  d E =-.106864E+04  mag=    -1.0001
   9 F= -.10686403E+04 E0= -.10686403E+04  d E =-.106864E+04  mag=    -1.0001
  10 F= -.10686421E+04 E0= -.10686421E+04  d E =-.106864E+04  mag=    -0.9995
  11 F= -.10686413E+04 E0= -.10686413E+04  d E =-.106864E+04  mag=    -1.0002
  12 F= -.10686434E+04 E0= -.10686434E+04  d E =-.106864E+04  mag=    -1.0001
  13 F= -.10686440E+04 E0= -.10686440E+04  d E =-.106864E+04  mag=    -1.0002
  14 F= -.10686443E+04 E0= -.10686443E+04  d E =-.106864E+04  mag=    -1.0000
   1 F= -.10686446E+04 E0= -.10686446E+04  d E =-.249703E-61  mag=    -1.0000

       N       E                     dE             d eps       ncg     rms          rms(c)
...
DAV:   5    -0.106864544926E+04   -0.35044E-02   -0.50274E-02  1816   0.539E-01    0.486E-01
DAV:   6    -0.106864527243E+04    0.17683E-03   -0.38328E-03  2040   0.152E-01    0.405E-01
DAV:   7    -0.106864474377E+04    0.52866E-03   -0.19908E-03  1504   0.129E-01    0.288E-01
DAV:   8    -0.106864477990E+04   -0.36136E-04   -0.42525E-03  1864   0.182E-01    0.151E-01
DAV:   9    -0.106864452919E+04    0.25072E-03   -0.14644E-03  1608   0.117E-01    0.999E-02
DAV:  10    -0.106864455344E+04   -0.24256E-04   -0.62725E-04  1144   0.625E-02
   1 F= -.10686446E+04 E0= -.10686446E+04  d E =-.249703E-61  mag=    -1.0000

  free  energy   TOTEN  =     -1068.64455344 eV
  energy  without entropy=    -1068.64455344  energy(sigma->0) =    -1068.64455344
```

It started from the perfect crystal's positions, with the bonds round one or two ions bent to hold the extra charge, slightly shaken. In 16 steps F fell by 0.49 eV, E0 ended at −1068.6445 eV, and the largest force ended at 0.047 eV/Å. The cell's moment is −1.00 μB, against 0.00 without the defect. The relaxation and the second sampling of k took 36 min of wall time on 16 CPU cores.

Its atoms are O 1 to 54, S 55 to 60, Mn 61 to 78 and Sn 79 to 90. These are the relaxed atoms nearest to the carrier, which is placed at the centre of the change in the moments, and any others that moved far, with the moments that VASP found in their spheres.

| Atom | From the carrier (Å) | Offset x, y, z (Å) | Moved (Å) | Moment (μB) |
|---|---|---|---|---|
| Mn61 | 0.01 | −0.01 0.00 0.00 | 0.24 | 3.85 |
| O4 | 1.95 | −1.17 1.18 −1.02 | 0.25 | −0.05 |
| O15 | 1.96 | 1.20 −0.96 1.22 | 0.23 | −0.06 |
| O37 | 1.97 | 1.43 1.36 −0.10 | 0.08 | 0.00 |
| O12 | 2.04 | −1.48 −1.13 0.83 | 0.12 | −0.01 |
| O9 | 2.25 | 1.20 −1.27 −1.41 | 0.08 | 0.06 |
| Sn90 | 3.03 | 2.56 0.53 1.54 | 0.05 | 0.01 |
| O6 | 3.17 | −1.60 −1.35 −2.38 | 0.06 | −0.04 |
| Mn77 | 3.21 | 2.56 0.38 −1.90 | 0.02 | 4.59 |
| S55 | 3.21 | −1.27 −2.03 2.14 | 0.05 | 0.01 |
| O50 | 3.26 | −1.90 1.96 1.77 | 0.04 | 0.02 |
| Sn81 | 3.33 | 2.52 −2.17 −0.14 | 0.05 | 0.00 |
| O52 | 3.45 | 1.13 1.33 2.97 | 0.04 | −0.01 |
| Mn76 | 3.45 | 0.03 2.59 −2.28 | 0.03 | −4.58 |

VASP's levels round the last filled one were these, in eV.

```
 spin component 1
 k-point     1 :       0.2300    0.2700   -0.1670
  band No.  band energies     occupation
    375       4.6884      1.00000
    376       4.7335      1.00000
    377       4.7891      1.00000
    378       4.9358      1.00000
    379       4.9840      1.00000
    380       5.0006      1.00000
    381       5.8015      0.00000
    382       7.6701      0.00000
    383       8.5791      0.00000
    384       8.6262      0.00000
    385       8.6406      0.00000
    386       8.9470      0.00000
 spin component 2
 k-point     1 :       0.2300    0.2700   -0.1670
  band No.  band energies     occupation
    376       4.7802      1.00000
    377       4.8265      1.00000
    378       4.8902      1.00000
    379       4.9224      1.00000
    380       4.9460      1.00000
    381       4.9744      1.00000
    382       7.5862      0.00000
    383       7.9799      0.00000
    384       7.9928      0.00000
    385       8.1616      0.00000
    386       8.4106      0.00000
    387       8.4546      0.00000
```

The mean potential at the atoms differs from the perfect cell's so that +0.046 eV is added to each, and the perfect cell's highest filled level, 4.956 eV, is taken away. The shares are from VASP's projections on the atoms.

| Spin | Band | Level (eV) | Filling | Atoms spanned | Largest shares |
|---|---|---|---|---|---|
| up | 380 | 0.09 | 1.00 | 6.6 | Mn73 33%, Mn63 16%, O40 7% |
| up | 381 | 0.89 | 0.00 | 2.7 | Mn61 59%, O15 9%, O4 7% |
| down | 381 | 0.06 | 1.00 | 13.9 | Mn64 14%, Mn68 13%, Mn66 11% |
| down | 382 | 2.68 | 0.00 | 30.3 | Mn61 14%, Sn81 5%, Sn87 3% |

VASP's potentials at the atoms were these, in eV.

```
       1 -73.2124       2 -73.2756       3 -73.2274       4 -73.1918       5 -73.0102
       6 -73.1576       7 -73.3883       8 -73.4088       9 -72.7708      10 -73.2648
      11 -74.3686      12 -74.7186      13 -74.1104      14 -74.2561      15 -73.4017
      16 -74.5145      17 -74.4518      18 -72.9476      19 -73.1613      20 -73.1423
      21 -73.2937      22 -72.6643      23 -72.9110      24 -73.1706      25 -73.5034
      26 -73.2593      27 -72.6862      28 -73.0715      29 -74.3721      30 -74.3398
      31 -74.1037      32 -74.0689      33 -72.7409      34 -74.4667      35 -74.4794
      36 -72.7058      37 -73.6290      38 -73.1151      39 -73.2979      40 -72.6964
      41 -72.9614      42 -73.2702      43 -73.6042      44 -73.4317      45 -72.7566
      46 -73.1251      47 -74.4053      48 -74.4037      49 -74.1088      50 -74.0953
      51 -72.7966      52 -74.4685      53 -74.5923      54 -72.7986      55 -92.6451
      56 -92.4931      57 -92.4309      58 -92.4603      59 -92.4687      60 -92.4461
      61 -75.6826      62 -73.2455      63 -73.2369      64 -73.2602      65 -73.2326
      66 -73.1470      67 -73.2697      68 -73.2473      69 -73.4757      70 -73.2842
      71 -73.1226      72 -73.1663      73 -73.2780      74 -73.4788      75 -73.2644
      76 -73.3762      77 -73.2279      78 -73.4056      79-106.6642      80-106.5784
      81-106.6413      82-106.7215      83-106.6752      84-106.4367      85-106.4366
      86-106.7008      87-106.8158      88-106.4763      89-106.5726      90-106.8843
```

The point-charge model gives +0.173 eV for the images. Beyond 5.10 Å the 42 far atoms' potentials differ from the model's by +0.029 V, with a scatter of 0.052 V. So E_corr = 0.173 − (+1)(0.029) = +0.144 eV.

E_defect − E_perfect = −1068.6445 − (−1063.4075) = −5.237 eV.

With the second sampling of k the same atoms gave this.

```
   1 F= -.10686113E+04 E0= -.10686113E+04  d E =-.944287E-69  mag=    -1.0000
```

There the difference is −1068.6113 − (−1063.3734) = −5.238 eV. The error bar is √(0.001² + 0.052² + 0.001²), which is rounded to 0.05 eV.

Against a free hole at the band's edge its energy is −5.237 + 0.144 + (+1)(4.984) = −0.11 ± 0.05 eV. A negative value means that it traps itself.

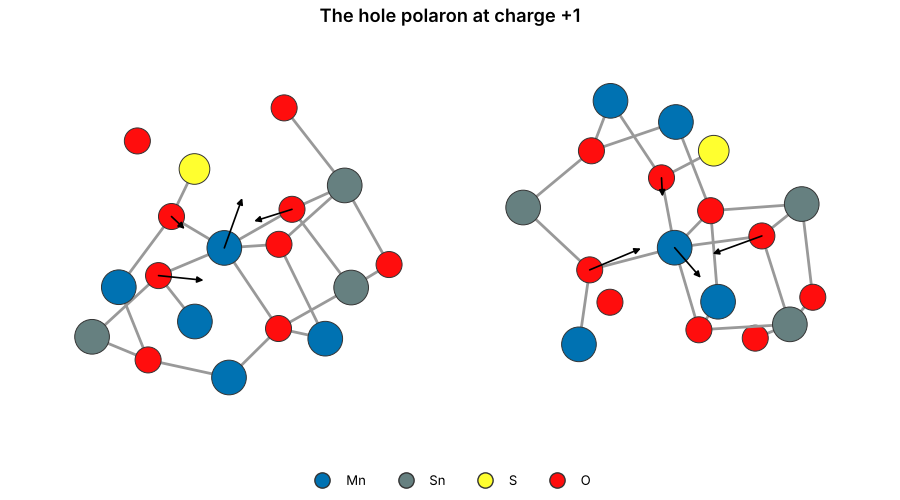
The relaxed atoms within 3.7 Å of the hole polaron at charge +1, in two views. An arrow starts at an atom's new place and shows the move that brought it there, 5 times enlarged, where that is over 0.1 Å.

#### An added electron

VASP printed this energy after each step of the relaxation, in eV, and then these last iterations.

```
   1 F= -.10548841E+04 E0= -.10548839E+04  d E =-.306549E-03  mag=    -0.9948
   1 F= -.10553050E+04 E0= -.10553049E+04  d E =-.105530E+04  mag=    -0.9973
   2 F= -.10557338E+04 E0= -.10557337E+04  d E =-.105573E+04  mag=    -0.9957
   3 F= -.10557586E+04 E0= -.10557585E+04  d E =-.105576E+04  mag=    -0.9955
   4 F= -.10557685E+04 E0= -.10557684E+04  d E =-.105577E+04  mag=    -0.9959
   5 F= -.10557704E+04 E0= -.10557703E+04  d E =-.105577E+04  mag=    -0.9958
   6 F= -.10557710E+04 E0= -.10557709E+04  d E =-.105577E+04  mag=    -0.9956
   7 F= -.10557712E+04 E0= -.10557711E+04  d E =-.105577E+04  mag=    -0.9955
   8 F= -.10557714E+04 E0= -.10557714E+04  d E =-.105577E+04  mag=    -0.9956
   1 F= -.10557718E+04 E0= -.10557717E+04  d E =-.193930E-03  mag=    -0.9957

       N       E                     dE             d eps       ncg     rms          rms(c)
DAV:   1    -0.105578971321E+04   -0.10558E+04   -0.15998E+00  2264   0.615E+00    0.142E+00
DAV:   2    -0.105579784450E+04   -0.81313E-02   -0.24561E-01  1744   0.139E+00    0.107E+00
DAV:   3    -0.105578208076E+04    0.15764E-01   -0.13142E-02  1528   0.557E-01    0.719E-01
DAV:   4    -0.105576993059E+04    0.12150E-01   -0.37548E-02  2088   0.906E-01    0.290E-01
DAV:   5    -0.105577172642E+04   -0.17958E-02   -0.19711E-02  1776   0.318E-01    0.292E-01
DAV:   6    -0.105577184280E+04   -0.11638E-03   -0.93883E-04  1392   0.771E-02
   1 F= -.10557718E+04 E0= -.10557717E+04  d E =-.193930E-03  mag=    -0.9957

  free  energy   TOTEN  =     -1055.77184280 eV
  energy  without entropy=    -1055.77164887  energy(sigma->0) =    -1055.77174584
```

It started from the perfect crystal's positions, with the bonds round one or two ions bent to hold the extra charge, slightly shaken. In 10 steps F fell by 0.89 eV, E0 ended at −1055.7718 eV, and the largest force ended at 0.040 eV/Å. The cell's moment is −1.00 μB, against 0.00 without the defect. The relaxation and the second sampling of k took 35 min of wall time on 16 CPU cores.

Its atoms are O 1 to 54, S 55 to 60, Mn 61 to 78 and Sn 79 to 90. None ended more than 0.03 Å from its place in the perfect crystal.

VASP's levels round the last filled one were these, in eV.

```
 spin component 1
 k-point     1 :       0.2300    0.2700   -0.1670
  band No.  band energies     occupation
    376       4.8074      1.00000
    377       4.8853      1.00000
    378       4.9088      1.00000
    379       4.9471      1.00000
    380       4.9625      1.00000
    381       4.9772      1.00000
    382       7.6874      0.00218
    383       8.6125      0.00000
    384       8.6242      0.00000
    385       8.6350      0.00000
    386       8.9888      0.00000
    387       9.0089      0.00000
 spin component 2
 k-point     1 :       0.2300    0.2700   -0.1670
  band No.  band energies     occupation
    377       4.8646      1.00000
    378       4.8994      1.00000
    379       4.9281      1.00000
    380       4.9291      1.00000
    381       4.9644      1.00000
    382       7.6068      0.99782
    383       8.5811      0.00000
    384       8.5906      0.00000
    385       8.6294      0.00000
    386       8.8926      0.00000
    387       8.9191      0.00000
    388       9.1523      0.00000
```

The mean potential at the atoms differs from the perfect cell's so that −0.016 eV is added to each, and the perfect cell's highest filled level, 4.956 eV, is taken away. The shares are from VASP's projections on the atoms.

| Spin | Band | Level (eV) | Filling | Atoms spanned | Largest shares |
|---|---|---|---|---|---|
| up | 381 | 0.01 | 1.00 | 16.2 | Mn73 14%, Mn61 12%, Mn67 12% |
| up | 382 | 2.72 | 0.00 | 62.3 | Sn80 3%, Sn84 3%, Sn88 3% |
| down | 382 | 2.64 | 1.00 | 61.2 | Sn81 3%, Sn85 3%, Sn89 3% |
| down | 383 | 3.61 | 0.00 | 52.7 | Sn82 5%, Sn79 4%, Sn86 4% |

The orbital that holds the electron, or part of it, spans 61.2 atoms and lies near the conduction band's edge, so the electron has gone to the band. It didn't trap itself from this one start, though another start might find a trapped state.

### All the formation energies

| Defect | Charge | fixed by the rival phases (eV) | Error bar (eV) |
|---|---|---|---|
| Mn vacancy | 0 | 2.95 | 0.01 |
| Mn vacancy | −1 | 3.28 | 0.08 |
| Mn vacancy | −2 | 4.16 | 0.09 |
| Mn interstitial | +4 | 0.42 | 0.66 |
| Mn interstitial | +3 | 1.79 | 0.37 |
| Mn interstitial | +2 | 2.09 | 0.17 |
| Mn-on-Sn antisite | +1 | 0.16 | 0.07 |
| Mn-on-Sn antisite | 0 | 0.32 | 0.01 |
| Mn-on-Sn antisite | −1 | 1.11 | 0.03 |
| Sn vacancy | −1 | 5.35 | 0.11 |
| Sn vacancy | −2 | 6.57 | 0.19 |
| Sn vacancy | −3 | 8.04 | 0.30 |
| Sn vacancy | −4 | 9.30 | 0.33 |
| Sn interstitial | +4 | 2.13 | 0.48 |
| Sn interstitial | +3 | 1.77 | 0.25 |
| Sn interstitial | +2 | 1.99 | 0.21 |
| Sn-on-Mn antisite | +1 | 1.38 | 0.03 |
| Sn-on-Mn antisite | 0 | 1.70 | 0.01 |
| S vacancy | +2 | 4.60 | 0.18 |
| S vacancy | +1 | 4.49 | 0.09 |
| S vacancy | 0 | 3.68 | 0.02 |
| S interstitial | +1 | 2.06 | 0.08 |
| S interstitial | 0 | 2.38 | 0.01 |
| S interstitial | −2 | 5.65 | 0.15 |
| S-on-O antisite | +1 | 1.09 | 0.07 |
| S-on-O antisite | 0 | 0.47 | 0.01 |
| O vacancy | +2 | 0.52 | 0.18 |
| O vacancy | +1 | 0.62 | 0.04 |
| O vacancy | 0 | 1.28 | 0.01 |
| O vacancy | −1 | 4.53 | 0.06 |
| O interstitial | +1 | 3.07 | 0.11 |
| O interstitial | 0 | 0.31 | 0.01 |
| O interstitial | −1 | 3.77 | 0.10 |
| O interstitial | −2 | 5.13 | 0.17 |
| O-on-S antisite | 0 | 6.53 | 0.01 |

These are for a Fermi level at the valence band's top, and each grows by its charge times the Fermi level.

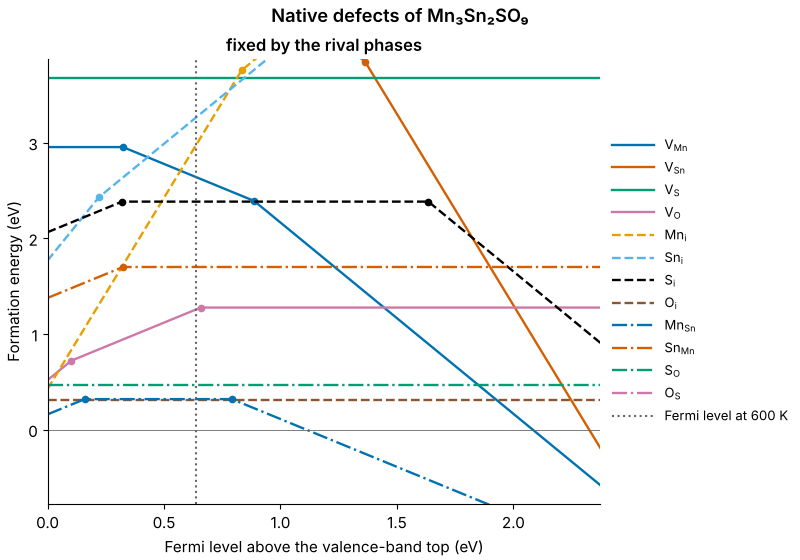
Each defect's formation energy against the Fermi level, in the lowest of the charge states that gave an energy, at the chemical potentials that the rival phases calculated here fix. A line's slope is the charge, and a dot is a transition level. Vacancies (V) are solid, interstitials (i) dashed and antisites dash-dotted. The dotted line is the Fermi level at which the undoped crystal is neutral at 600 K. Lines above 3.9 eV or below −0.8 eV are cut off.

| Defect | Transition levels (eV above the valence band's top) |
|---|---|
| Mn vacancy | (0/−1) at 0.32 ± 0.08; (−1/−2) at 0.89 ± 0.12 (at 0 a hole is on a host Mn 4.6 Å away) |
| Mn interstitial | (+4/+2) at 0.83 ± 0.34 (at +4 a hole is on a host Mn 5.7 Å away) |
| Mn-on-Sn antisite | (+1/0) at 0.16 ± 0.07; (0/−1) at 0.79 ± 0.03 (at +1 the hole is on a host Mn 5.3 Å away) |
| Sn vacancy | (−1/−2) at 1.22 ± 0.22; (−2/−4) at 1.36 ± 0.19 |
| Sn interstitial | (+3/+2) at 0.22 ± 0.32 |
| Sn-on-Mn antisite | (+1/0) at 0.32 ± 0.03 (no energy for charge −1) |
| S vacancy | 0 throughout, of the charges tried (at 0 a hole is on a host Mn 2.1 Å away) |
| S interstitial | (+1/0) at 0.32 ± 0.08; (0/−2) at 1.63 ± 0.07 |
| S-on-O antisite | 0 throughout, of the charges tried |
| O vacancy | (+2/+1) at 0.10 ± 0.18; (+1/0) at 0.66 ± 0.04 (at +2 a hole is on a host Mn 3.0 Å away) |
| O interstitial | 0 throughout, of the charges tried |
| O-on-S antisite | 0 throughout, of the charges tried |

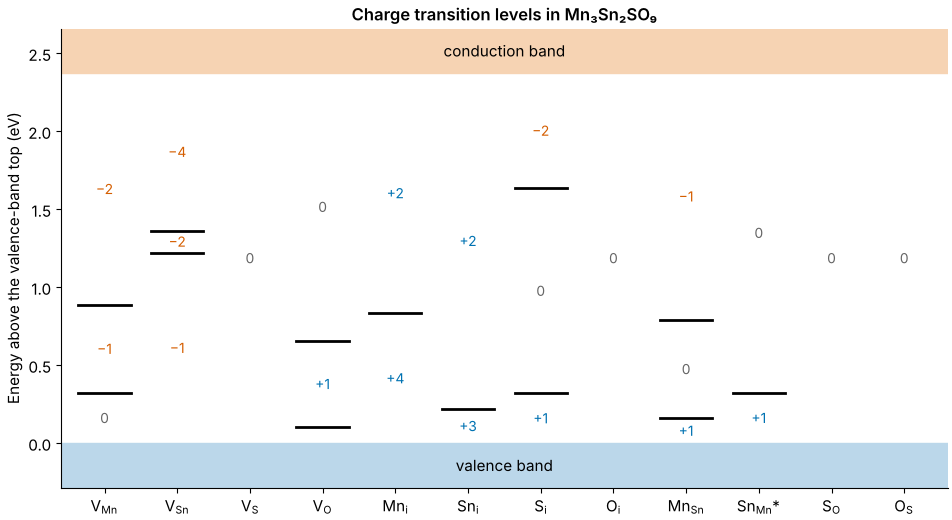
Each defect's transition levels in the gap, as black bars, with the charge that it takes for a Fermi level between them. Only some charges were tried, so a level can be missing, most of all for a dear defect. A defect without a bar keeps one of those charges across the gap, and a range too narrow for a label has none. A star marks one for which some charge gave no energy, so that its levels may be incomplete or misplaced.

### Disorder that keeps the composition

A set of defects that changes neither the composition nor the charge has an energy that depends on no chemical potential or band edge. Its members are far apart, and take the cheapest of their calculated charges that cancel, one for each kind. Where a charge gave no energy, that can force unlikely ones, and the sum is only an upper bound. In its error bar their changes with k add with their signs.

| Set | Defects | Their E_f against the pure elements (eV) | Sum (eV) | For each defect (eV) |
|---|---|---|---|---|
| O Frenkel pair | O vacancy at 0, O interstitial at 0 | (3.43) + (−1.85) | 1.59 ± 0.01 | 0.79 |
| Mn–Sn exchange | Mn-on-Sn antisite at 0, Sn-on-Mn antisite at 0 | (−0.90) + (2.92) | 2.02 ± 0.01 | 1.01 |
| Schottky set | 3 × Mn vacancy at −1, 9 × O vacancy at +1, S vacancy at 0, 2 × Sn vacancy at −3 | 3 × (5.89) + 9 × (2.78) + (3.87) + 2 × (9.44), with 15 atoms returned to the crystal at −2.017 each | 35.15 ± 0.74 | 2.34 |
| S Frenkel pair | S vacancy at 0, S interstitial at 0 | (3.87) + (2.19) | 6.06 ± 0.02 | 3.03 |
| Mn Frenkel pair | Mn vacancy at −2, Mn interstitial at +2 | (6.78) + (−0.52) | 6.25 ± 0.20 | 3.13 |
| S–O exchange | S-on-O antisite at 0, O-on-S antisite at 0 | (2.44) + (4.57) | 7.00 ± 0.01 | 3.50 |
| Sn Frenkel pair | Sn vacancy at −2, Sn interstitial at +2 | (7.97) + (0.59) | 8.56 ± 0.29 | 4.28 |

### A larger supercell

The error bars leave out the supercell's size, so the leading defects were relaxed again in 180 atoms, a cell with edges of 13.65, 13.65 and 14.93 Å. Only the directions in which it grew are tested. Each started from the smaller cell's displacements, with the k-point (0.230, 0.270, 0.250).

The perfect supercell's runs took 22 min of wall time on 16 CPU cores. VASP's last iterations for it, and its energy in eV, were these.

```
       N       E                     dE             d eps       ncg     rms          rms(c)
...
DAV:  13    -0.212683314365E+04    0.96462E-02   -0.45228E-01  3760   0.134E+00    0.876E-01
DAV:  14    -0.212684776900E+04   -0.14625E-01   -0.63231E-02  3960   0.407E-01    0.695E-01
DAV:  15    -0.212684608722E+04    0.16818E-02   -0.39632E-03  3352   0.137E-01    0.550E-01
DAV:  16    -0.212685078815E+04   -0.47009E-02   -0.22692E-02  3928   0.308E-01    0.276E-01
DAV:  17    -0.212685140290E+04   -0.61475E-03   -0.41217E-03  2816   0.100E-01    0.197E-01
DAV:  18    -0.212685139349E+04    0.94126E-05   -0.18180E-03  2416   0.754E-02
   1 F= -.21268514E+04 E0= -.21268514E+04  d E =-.596307E-49  mag=    -0.0000

  free  energy   TOTEN  =     -2126.85139349 eV
  energy  without entropy=    -2126.85139349  energy(sigma->0) =    -2126.85139349
```

It printed this electrostatic potential at each atom, as an electron's energy in eV. Its atoms are O 1 to 108, S 109 to 120, Mn 121 to 156 and Sn 157 to 180.

```
       1 -73.2290       2 -73.1597       3 -73.2943       4 -72.7373       5 -72.9646
       6 -73.2286       7 -73.4595       8 -73.2944       9 -72.7375      10 -73.1595
      11 -74.4089      12 -74.4087      13 -74.1181      14 -74.1184      15 -72.8112
      16 -74.4999      17 -74.4997      18 -72.8110      19 -73.2288      20 -73.1597
      21 -73.2945      22 -72.7377      23 -72.9645      24 -73.2289      25 -73.4595
      26 -73.2946      27 -72.7374      28 -73.1595      29 -74.4088      30 -74.4087
      31 -74.1182      32 -74.1184      33 -72.8113      34 -74.5001      35 -74.4999
      36 -72.8110      37 -73.2288      38 -73.1594      39 -73.2940      40 -72.7371
      41 -72.9645      42 -73.2285      43 -73.4597      44 -73.2941      45 -72.7373
      46 -73.1592      47 -74.4086      48 -74.4087      49 -74.1183      50 -74.1185
      51 -72.8109      52 -74.4999      53 -74.4996      54 -72.8106      55 -73.2288
      56 -73.1594      57 -73.2941      58 -72.7374      59 -72.9646      60 -73.2286
      61 -73.4598      62 -73.2943      63 -72.7372      64 -73.1592      65 -74.4090
      66 -74.4086      67 -74.1180      68 -74.1183      69 -72.8111      70 -74.4998
      71 -74.4996      72 -72.8106      73 -73.2290      74 -73.1598      75 -73.2941
      76 -72.7375      77 -72.9646      78 -73.2286      79 -73.4594      80 -73.2946
      81 -72.7375      82 -73.1596      83 -74.4088      84 -74.4088      85 -74.1181
      86 -74.1185      87 -72.8114      88 -74.5003      89 -74.4997      90 -72.8109
      91 -73.2287      92 -73.1594      93 -73.2942      94 -72.7373      95 -72.9645
      96 -73.2286      97 -73.4600      98 -73.2942      99 -72.7372     100 -73.1592
     101 -74.4087     102 -74.4089     103 -74.1181     104 -74.1187     105 -72.8110
     106 -74.4998     107 -74.4997     108 -72.8107     109 -92.4953     110 -92.4951
     111 -92.4952     112 -92.4953     113 -92.4954     114 -92.4955     115 -92.4951
     116 -92.4952     117 -92.4954     118 -92.4952     119 -92.4955     120 -92.4952
     121 -73.3458     122 -73.2872     123 -73.2877     124 -73.3461     125 -73.1899
     126 -73.1898     127 -73.3456     128 -73.2872     129 -73.2875     130 -73.3463
     131 -73.1899     132 -73.1900     133 -73.3453     134 -73.2877     135 -73.2877
     136 -73.3457     137 -73.1895     138 -73.1900     139 -73.3451     140 -73.2877
     141 -73.2880     142 -73.3457     143 -73.1897     144 -73.1898     145 -73.3458
     146 -73.2870     147 -73.2876     148 -73.3461     149 -73.1899     150 -73.1899
     151 -73.3452     152 -73.2874     153 -73.2880     154 -73.3455     155 -73.1895
     156 -73.1900     157-106.7480     158-106.5064     159-106.5070     160-106.7481
     161-106.7483     162-106.5066     163-106.5067     164-106.7482     165-106.7475
     166-106.5063     167-106.5064     168-106.7478     169-106.7476     170-106.5062
     171-106.5062     172-106.7476     173-106.7477     174-106.5067     175-106.5070
     176-106.7485     177-106.7476     178-106.5062     179-106.5062     180-106.7475
```

#### The Mn-on-Sn antisite at 0

VASP's energies, step by step, were these.

```
   1 F= -.21164119E+04 E0= -.21164119E+04  d E =-.222689E-18  mag=    -3.0000
   1 F= -.21164707E+04 E0= -.21164707E+04  d E =-.211647E+04  mag=    -2.9993
   2 F= -.21165198E+04 E0= -.21165198E+04  d E =-.211652E+04  mag=    -3.0000
   3 F= -.21165251E+04 E0= -.21165251E+04  d E =-.211653E+04  mag=    -3.0000
   4 F= -.21165294E+04 E0= -.21165294E+04  d E =-.211653E+04  mag=    -2.9997
   5 F= -.21165288E+04 E0= -.21165288E+04  d E =-.211653E+04  mag=    -2.9997
   6 F= -.21165281E+04 E0= -.21165281E+04  d E =-.211653E+04  mag=    -3.0000
   7 F= -.21165310E+04 E0= -.21165310E+04  d E =-.211653E+04  mag=    -3.0000
   8 F= -.21165310E+04 E0= -.21165310E+04  d E =-.211653E+04  mag=    -3.0001
   9 F= -.21165320E+04 E0= -.21165320E+04  d E =-.211653E+04  mag=    -3.0000
   1 F= -.21165321E+04 E0= -.21165321E+04  d E =-.648607E-12  mag=    -3.0000

  free  energy   TOTEN  =     -2116.53211257 eV
  energy  without entropy=    -2116.53211257  energy(sigma->0) =    -2116.53211257
```

The difference from the perfect cell is −2116.5321 − (−2126.8514) = 10.319 eV. So the formation energy changes by (10.319) − (10.326) = −0.01 eV. The relaxation took 65 min of wall time on 16 CPU cores.

#### The O interstitial at 0

VASP's energies, step by step, were these.

```
   1 F= -.21342369E+04 E0= -.21342369E+04  d E =-.200488E-13  mag=     0.0008
   1 F= -.21343207E+04 E0= -.21343207E+04  d E =-.213432E+04  mag=     0.0000
   2 F= -.21343740E+04 E0= -.21343740E+04  d E =-.213437E+04  mag=     0.0000
   3 F= -.21343824E+04 E0= -.21343824E+04  d E =-.213438E+04  mag=    -0.0000
   4 F= -.21343869E+04 E0= -.21343869E+04  d E =-.213439E+04  mag=    -0.0000
   5 F= -.21343882E+04 E0= -.21343882E+04  d E =-.213439E+04  mag=    -0.0000
   6 F= -.21343890E+04 E0= -.21343890E+04  d E =-.213439E+04  mag=    -0.0000
   7 F= -.21343893E+04 E0= -.21343893E+04  d E =-.213439E+04  mag=    -0.0000
   8 F= -.21343896E+04 E0= -.21343896E+04  d E =-.213439E+04  mag=    -0.0000
   9 F= -.21343899E+04 E0= -.21343899E+04  d E =-.213439E+04  mag=    -0.0000
  10 F= -.21343903E+04 E0= -.21343903E+04  d E =-.213439E+04  mag=    -0.0000
   1 F= -.21343898E+04 E0= -.21343898E+04  d E =-.365561E-40  mag=    -0.0000
   1 F= -.21342126E+04 E0= -.21342126E+04  d E =-.213927E-31  mag=    -0.0000
   1 F= -.21343906E+04 E0= -.21343906E+04  d E =-.222789E-46  mag=    -0.0000

  free  energy   TOTEN  =     -2134.39059825 eV
  energy  without entropy=    -2134.39059825  energy(sigma->0) =    -2134.39059825
```

The difference from the perfect cell is −2134.3906 − (−2126.8514) = −7.539 eV. So the formation energy changes by (−7.539) − (−7.526) = −0.01 eV. The relaxation took 77 min of wall time on 16 CPU cores.

The tables and diagrams keep the smaller cell's energies, so that all the defects are treated alike.

### Equilibrium

A charge state's concentration is its sites per cm³ times exp(−E_f/kT), held below the number of sites, which a defect's charges share, and the Fermi level is where all charges cancel. Different defects don't compete for a site. Only the chosen site and its equivalents are counted. The entropy of vibrations and of spins is left out, as are clusters of defects. Free carriers follow Boltzmann's statistics in one parabolic valley, whose mass comes from the curvatures along x, y and z at the band's very edge. Those are taken from the calculation that relaxed the crystal with no Hubbard term and parallel spins. In a band this undercounts the states, and so the carriers, if there are several valleys, other bands near the edge, or a heavy direction between the axes. For holes the inverse masses along x, y and z are 0.294, 0.147 and 0.273, so the mass is (1² × 3.40 × 6.80 × 3.66)^(1/3) = 4.39, where the first factor is the edge's degeneracy. For electrons the inverse masses along x, y and z are 1.008, 2.131 and 1.722, so the mass is (1² × 0.99 × 0.47 × 0.58)^(1/3) = 0.65, where the first factor is the edge's degeneracy. A band then offers 2(2πmkT/h²)^(3/2) states, which at 600 K is 6.5×10²⁰ cm⁻³ for holes and 3.7×10¹⁹ cm⁻³ for electrons. Self-trapped carriers count towards the neutrality too, with one site on each ion of the kind that holds them. The temperatures are chosen to show the trend, and aren't a recipe for growth. The crystal may not survive the higher ones.

#### fixed by the rival phases

|  | 450 K | 600 K | 750 K | 900 K | E_f at 600 K (eV) |
|---|---|---|---|---|---|
| Fermi level (eV) | 0.63 | 0.64 | 0.65 | 0.65 |  |
| O interstitial at 0 (cm⁻³) | 1.8×10¹⁸ | 1.4×10¹⁹ | 4.5×10¹⁹ | 9.8×10¹⁹ | 0.31 |
| Mn-on-Sn antisite at 0 (cm⁻³) | 1.5×10¹⁸ | 1.1×10¹⁹ | 3.9×10¹⁹ | 8.8×10¹⁹ | 0.32 |
| S-on-O antisite at 0 (cm⁻³) | 2.9×10¹⁶ | 6.1×10¹⁷ | 3.7×10¹⁸ | 1.3×10¹⁹ | 0.47 |
| Mn-on-Sn antisite at −1 (cm⁻³) | 2.4×10¹⁶ | 5.9×10¹⁷ | 4.1×10¹⁸ | 1.5×10¹⁹ | 0.47 |
| Mn-on-Sn antisite at +1 (cm⁻³) | 7.8×10¹² | 1.1×10¹⁵ | 2.1×10¹⁶ | 1.5×10¹⁷ | 0.80 |
| O vacancy at +1 (cm⁻³) | 2.8×10⁷ | 7.6×10¹⁰ | 8.7×10¹² | 2.0×10¹⁴ | 1.26 |
| O vacancy at 0 (cm⁻³) | 1.4×10⁷ | 5.2×10¹⁰ | 7.2×10¹² | 1.9×10¹⁴ | 1.28 |
| Sn-on-Mn antisite at 0 (cm⁻³) | 4.9×10² | 2.8×10⁷ | 2.0×10¹⁰ | 1.6×10¹² | 1.70 |
| S-on-O antisite at +1 (cm⁻³) | 2.7×10² | 1.6×10⁷ | 1.1×10¹⁰ | 8.9×10¹¹ | 1.73 |
| O vacancy at +2 (cm⁻³) | 3.3×10¹ | 2.4×10⁶ | 1.9×10⁹ | 1.6×10¹¹ | 1.79 |
| Sn-on-Mn antisite at +1 (cm⁻³) | under 1 | 6.5×10⁴ | 1.4×10⁸ | 2.3×10¹⁰ | 2.01 |
| S interstitial at 0 (cm⁻³) | under 1 | 5.1×10¹ | 5.2×10⁵ | 2.4×10⁸ | 2.38 |
| Mn vacancy at −1 (cm⁻³) | under 1 | under 1 | 1.1×10⁴ | 1.1×10⁷ | 2.64 |
| S interstitial at +1 (cm⁻³) | under 1 | under 1 | 3.3×10³ | 3.3×10⁶ | 2.70 |
| Free holes (cm⁻³) | 3.7×10¹³ | 2.9×10¹⁵ | 4.2×10¹⁶ | 2.6×10¹⁷ |  |
| Free electrons (cm⁻³) | under 1 | 9.7×10⁴ | 1.3×10⁸ | 1.6×10¹⁰ |  |
| Fermi level after cooling to 300 K (eV) | 0.57 | 0.54 | 0.53 | 0.52 |  |
| Free holes after cooling (cm⁻³) | 6.0×10¹⁰ | 1.7×10¹¹ | 3.2×10¹¹ | 4.5×10¹¹ |  |
| Free electrons after cooling (cm⁻³) | under 1 | under 1 | under 1 | under 1 |  |
| Self-trapped holes (cm⁻³) | 2.3×10¹⁶ | 5.9×10¹⁷ | 4.0×10¹⁸ | 1.4×10¹⁹ |  |
| Self-trapped holes after cooling (cm⁻³) | 2.9×10¹⁴ | 8.3×10¹⁴ | 1.5×10¹⁵ | 2.2×10¹⁵ |  |

For example, the O interstitial at 0 has 5.4×10²¹ sites per cm³, and at 600 K it costs 0.309 eV, where kT is 0.0517 eV. That gives 1.4×10¹⁹ cm⁻³.

The neutrality was solved again 300 times, with each formation and trapping energy drawn independently from its error bar. The middle 68% of those put the Fermi level at 600 K at 0.61 to 0.66 eV and the O interstitial at 0 at 1.1×10¹⁹ to 1.7×10¹⁹ cm⁻³, and after cooling gave 6.9×10¹⁰ to 4.5×10¹¹ free holes and under 1 free electrons per cm³, with 2.2×10¹⁴ to 2.2×10¹⁵ self-trapped holes.

In cooling, each kind of defect keeps the number that it had when hot, and only its charge changes.

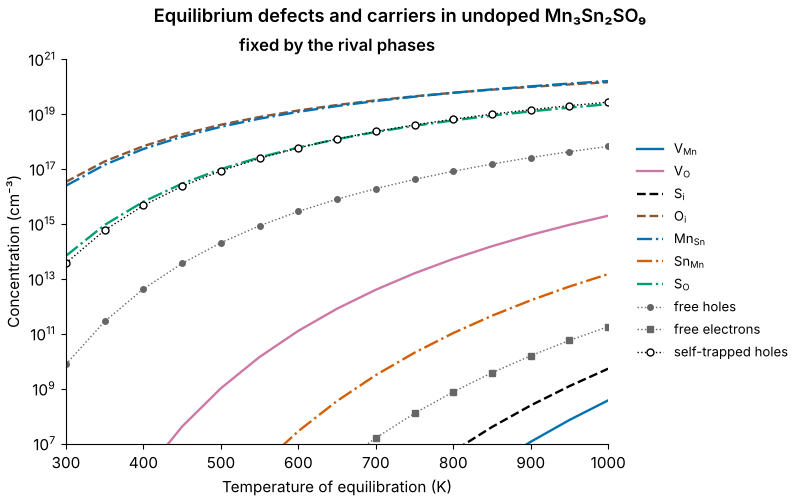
The concentrations of defects, summed over their charge states, and of carriers, if the crystal reaches equilibrium at each temperature. The formation energies and chemical potentials are those at 0 K. Two defects that compensate each other have nearly the same curve, so one can hide the other. What stays below the axis is left out.

#### With the masses of the whole bands

The calculation of the carriers' transport fitted the whole of its own r²SCAN+U bands, and gave density-of-states masses at 300 K of 10.19 for holes and 0.64 for electrons. Such masses change with the temperature, but held at those values they make 2(2πmkT/h²)^(3/2) at 600 K 2.3×10²¹ and 3.6×10¹⁹ cm⁻³. Solving the neutrality again with them shows how much the masses matter.

| Condition | Fermi level at 600 K (eV) | Free holes (cm⁻³) | Free electrons (cm⁻³) | Holes after cooling (cm⁻³) | Electrons after cooling (cm⁻³) |
|---|---|---|---|---|---|
| fixed by the rival phases | 0.64 | 1.0×10¹⁶ | 9.6×10⁴ | 6.0×10¹¹ | under 1 |

Everything else here keeps the masses at the edges.

### Limits on doping

Doping moves the Fermi level towards a band, which makes the defects of opposite sign cheaper, and it stops where one of them costs nothing. Each limit is taken at the point of the chemical potentials' region that favours it most, which a linear programme finds, and which can lie between corners. For n-type doping that is Δμ = −2.61 eV for Mn, −1.40 eV for Sn, −0.19 eV for S and −2.16 eV for O. Under any conditions, the hole polaron at +1 costs nothing once the Fermi level falls to 0.11 eV, which is 0.11 eV short of the valence band. Even under the best conditions for n-type doping, the Mn-on-Sn antisite at −1 costs nothing once the Fermi level rises to 1.11 eV, which is 1.26 eV short of the conduction band. This says nothing of whether a suitable dopant exists.

### Limits

The supercell has 90 atoms. In 180 atoms the energy changed by −0.01 eV for the Mn-on-Sn antisite at 0 and −0.01 eV for the O interstitial at 0. Each kind was calculated on one site, from one start for each charge, except for the few that were started again, where the lowest corrected formation energy counts. Clusters and impurities are left out, so the commonest defect is only that among defects of single atoms. The crystal has covalent S–O bonds, so a defect of a whole bonded group, which wasn't tried, could be cheaper. The diagrams, the sets and the equilibrium lack the Sn-on-Mn antisite at −1, for which no run reached a usable energy. In 5 of the states that count the energy had nearly stopped falling, but a force of over 0.1 eV/Å was left. The error bars cover the k-points, the charge correction and the unfinished relaxation, and leave out the cell's size, the functional and any lower minimum that no start found. The gap of 2.37 eV is that of r²SCAN+rVV10+U, against 3.34 eV in HSE06, and the free carriers and doping limits depend on it. Charges beyond those listed weren't tried. Semilocal DFT tends to bind holes on anions too weakly. The filling of the shells with U wasn't controlled, so part of an energy's change with k may be a change of filling. Spin–orbit coupling is left out. The balance between an ion's charges, and so the levels and chemical potentials, depends on U. The ions' moments start with 3 Mn up and 3 Mn down in the cell of 30 atoms, an order taken from the study of its magnetism. A Hubbard term is added, with U − J = 1.7 eV on the d shell of Mn (fitted so that the shell has HSE06's moment), in the crystal and in every phase that holds that element.

## Optical transitions of the defects in polymorph S1 of Mn₃Sn₂SO₉

Light moves an electron faster than the atoms can follow. So a defect absorbs at its level's distance from a band plus the energy by which its new charge then relaxes, and emits at that distance less the relaxation of its old one. Each of those relaxation energies needs one charge calculated with the atoms where the other charge had left them.

The supercell of 90 atoms, the settings of VASP's r²SCAN+rVV10+U, the formation energy and the crystal's chemical potentials are those of the native point defects. There the perfect cell's energy was −1063.4075 eV, and the band edges gave E_v = 4.984 eV and a gap of 2.37 eV.

In such a cell the atoms screen the old charge q′, and only the electrons screen the new one, q. A unit charge's images cost 0.5476 eV with the electronic permittivity (as DFT gave it for the dielectric response, with principal values of 3.49, 3.62 and 3.78) and 0.1731 eV with the static one, so the relaxed atoms hold a charge p = −q′(1 − 0.1731/0.5476). After Gake, Kumagai, Freysoldt and Oba, the correction is then the old charge's own, less 0.5476(q′ + p)², plus 0.5476(q + p)², less (q + p)C + (q − q′)C′. C is the constant by which the sudden change of potential at the far atoms differs from a point charge's, and C′ is the old charge's such constant, from its table. That point charge is put on the atom with the largest share of the orbital, if that is over a quarter, and otherwise on the defect. A transition's error bar has those two constants' scatter and the two states' change with k. Levels in the gap were taken with common defects first. The list needn't be complete, and some of its defects may be rare.

### The O interstitial (−1/−2)

Among the native defects, the two relaxed states gave these values.

| State | E_defect − E_perfect (eV) | Far atoms' constant (V) | E_corr (eV) | E_f against the pure elements, at E_F = 0 (eV) |
|---|---|---|---|---|
| O interstitial at −1 | 0.793 | −0.049 | 0.124 | 1.61 |
| O interstitial at −2 | 6.751 | −0.089 | 0.515 | 2.97 |

At charge −1, with the atoms of charge −2, VASP ended with these iterations and levels, in eV.

```
       N       E                     dE             d eps       ncg     rms          rms(c)
...
DAV:  15    -0.106214601917E+04    0.23949E-02   -0.50720E-02  2312   0.842E-01    0.115E+00
DAV:  16    -0.106214871412E+04   -0.26950E-02   -0.20994E-02  2184   0.504E-01    0.710E-01
DAV:  17    -0.106215087241E+04   -0.21583E-02   -0.74810E-03  1960   0.337E-01    0.446E-01
DAV:  18    -0.106215230730E+04   -0.14349E-02   -0.41831E-03  1744   0.155E-01    0.303E-01
DAV:  19    -0.106215360491E+04   -0.12976E-02   -0.10493E-03  1352   0.171E-01    0.439E-01
DAV:  20    -0.106215355027E+04    0.54639E-04   -0.14007E-03  1352   0.182E-01
   1 F= -.10621536E+04 E0= -.10621531E+04  d E =-.815718E-03  mag=     1.0000

  free  energy   TOTEN  =     -1062.15355027 eV
  energy  without entropy=    -1062.15273455  energy(sigma->0) =    -1062.15314241

 spin component 1
 k-point     1 :       0.2300    0.2700   -0.1670
  band No.  band energies     occupation
    380       4.9749      1.00000
    381       5.0243      1.00000
    382       5.0928      1.00000
    383       5.1539      1.00000
    384       5.4628      1.00000
    385       5.7812      1.00000
    386       7.7857      0.00000
    387       8.6163      0.00000
    388       8.6489      0.00000
    389       8.7455      0.00000
    390       8.8305      0.00000
    391       8.8634      0.00000
 spin component 2
 k-point     1 :       0.2300    0.2700   -0.1670
  band No.  band energies     occupation
    379       4.7738      1.00000
    380       4.8785      1.00000
    381       4.9474      1.00000
    382       4.9946      1.00000
    383       5.0829      1.00000
    384       5.1311      0.98905
    385       5.1960      0.01095
    386       7.7580      0.00000
    387       8.6556      0.00000
    388       8.8136      0.00000
    389       8.8638      0.00000
    390       9.0115      0.00000
```

This single point took 6 min of wall time on 16 CPU cores. Its potentials at the atoms were these, and are compared with those of the old charge's relaxed cell. Its atoms are O 1 to 55, S 56 to 61, Mn 62 to 79 and Sn 80 to 91.

```
       1 -73.1192       2 -73.1699       3 -73.2832       4 -72.6914       5 -72.8606
       6 -73.2630       7 -73.3945       8 -73.0993       9 -72.5947      10 -73.1151
      11 -74.3333      12 -74.3573      13 -74.0517      14 -74.0465      15 -72.6968
      16 -74.4345      17 -74.4430      18 -72.7487      19 -72.6714      20 -72.9803
      21 -73.3198      22 -72.7134      23 -72.8799      24 -73.6737      25 -73.4323
      26 -72.8653      27 -73.2403      28 -73.3563      29 -74.4319      30 -74.4248
      31 -74.1005      32 -74.0612      33 -72.7398      34 -74.3905      35 -74.4195
      36 -72.8472      37 -73.0813      38 -72.9554      39 -73.2711      40 -72.2578
      41 -73.0522      42 -73.1786      43 -73.5495      44 -73.2968      45 -72.7873
      46 -73.0756      47 -74.3490      48 -74.1159      49 -74.3528      50 -73.9632
      51 -72.4964      52 -74.4047      53 -74.4499      54 -73.1396      55 -72.2444
      56 -92.4607      57 -92.4260      58 -92.4776      59 -92.4186      60 -92.3056
      61 -92.5990      62 -73.3114      63 -73.2805      64 -73.2646      65 -73.2813
      66 -72.9829      67 -73.1604      68 -73.4734      69 -73.3841      70 -73.2468
      71 -74.7932      72 -73.0528      73 -73.6040      74 -72.6331      75 -73.4587
      76 -73.2401      77 -73.3647      78 -73.0655      79 -73.2110      80-106.8086
      81-106.4895      82-106.3751      83-106.5992      84-106.8286      85-106.6115
      86-106.4862      87-106.4237      88-106.7136      89-106.4160      90-106.4091
      91-106.7397
```

Here p = 1.368, and C = 0.113 V with a scatter of 0.063 V, so the correction is 0.515 − 0.5476 × (−0.632)² + 0.5476 × (0.368)² − (0.368)(0.113) − (+1)(−0.089) = +0.417 eV. Charge −1 then relaxes by (−1062.1531 + (0.417)) − (−1062.6147 + (0.124)) = 0.76 eV.

At charge −2, with the atoms of charge −1, VASP ended with these iterations and levels, in eV.

```
       N       E                     dE             d eps       ncg     rms          rms(c)
...
DAV:  14    -0.105570033613E+04   -0.74880E-02   -0.43706E-02  1880   0.470E-01    0.615E-01
DAV:  15    -0.105570160010E+04   -0.12640E-02   -0.63694E-03  2008   0.193E-01    0.348E-01
DAV:  16    -0.105570242756E+04   -0.82746E-03   -0.63378E-03  1856   0.224E-01    0.196E-01
DAV:  17    -0.105570324818E+04   -0.82062E-03   -0.20119E-03  1592   0.119E-01    0.112E-01
DAV:  18    -0.105570347030E+04   -0.22212E-03   -0.64026E-04  1184   0.823E-02    0.881E-02
DAV:  19    -0.105570355733E+04   -0.87030E-04   -0.76380E-04  1256   0.871E-02
   1 F= -.10557036E+04 E0= -.10557036E+04  d E =-.174073E-16  mag=     0.0000

  free  energy   TOTEN  =     -1055.70355733 eV
  energy  without entropy=    -1055.70355733  energy(sigma->0) =    -1055.70355733

 spin component 1
 k-point     1 :       0.2300    0.2700   -0.1670
  band No.  band energies     occupation
    380       4.8899      1.00000
    381       4.9118      1.00000
    382       5.1550      1.00000
    383       5.2570      1.00000
    384       5.9883      1.00000
    385       6.3296      1.00000
    386       7.7720      0.00000
    387       8.6302      0.00000
    388       8.6930      0.00000
    389       8.7695      0.00000
    390       8.9771      0.00000
    391       9.0800      0.00000
 spin component 2
 k-point     1 :       0.2300    0.2700   -0.1670
  band No.  band energies     occupation
    380       5.1553      1.00000
    381       5.3174      1.00000
    382       5.6172      1.00000
    383       6.0253      1.00000
    384       6.1435      1.00000
    385       7.4883      1.00000
    386       7.7460      0.00000
    387       8.6737      0.00000
    388       8.7559      0.00000
    389       8.8127      0.00000
    390       8.9650      0.00000
    391       9.0265      0.00000
```

This single point took 4 min of wall time on 16 CPU cores. Its potentials at the atoms were these, and are compared with those of the old charge's relaxed cell. Its atoms are O 1 to 55, S 56 to 61, Mn 62 to 79 and Sn 80 to 91.

```
       1 -73.2189       2 -72.6704       3 -73.4219       4 -72.8938       5 -72.8591
       6 -73.4321       7 -73.4975       8 -73.2457       9 -72.8254      10 -73.2896
      11 -74.4466      12 -74.6356      13 -74.2950      14 -74.3229      15 -72.7839
      16 -74.6947      17 -74.4449      18 -73.0172      19 -72.7322      20 -73.2086
      21 -73.2702      22 -72.6445      23 -72.9857      24 -72.6972      25 -73.6479
      26 -73.0932      27 -72.6008      28 -73.2404      29 -74.0937      30 -74.0461
      31 -74.0970      32 -73.9803      33 -72.8407      34 -74.5115      35 -74.6027
      36 -72.9329      37 -73.0061      38 -72.9916      39 -73.3259      40 -71.7122
      41 -72.5121      42 -73.1666      43 -73.6327      44 -73.2619      45 -72.1074
      46 -72.7816      47 -74.5108      48 -74.4614      49 -74.3219      50 -74.2947
      51 -72.6678      52 -74.5104      53 -74.6997      54 -72.7464      55 -70.8258
      56 -92.7564      57 -92.6978      58 -92.3278      59 -92.5054      60 -92.6399
      61 -92.5576      62 -73.5391      63 -73.3517      64 -73.4351      65 -73.3811
      66 -73.1423      67 -73.2473      68 -73.3604      69 -73.4486      70 -73.4142
      71 -72.2956      72 -72.6146      73 -71.6002      74 -72.6045      75 -73.6266
      76 -73.3199      77 -73.2580      78 -73.2518      79 -73.3367      80-106.9341
      81-106.7299      82-106.4415      83-106.7794      84-106.6863      85-106.4098
      86-106.4928      87-106.6345      88-106.9435      89-106.3065      90-106.2340
      91-106.6235
```

Here p = 0.684, and C = −0.061 V with a scatter of 0.036 V, so the correction is 0.124 − 0.5476 × (−0.316)² + 0.5476 × (−1.316)² − (−1.316)(−0.061) − (−1)(−0.049) = +0.888 eV. Charge −2 then relaxes by (−1055.7036 + (0.888)) − (−1056.6569 + (0.515)) = 1.33 eV.

The level is the difference of the two formation energies, 2.97 − (1.61) = 1.36 eV above the valence band. Between the two relaxed structures the atoms move by ΔQ = √(Σ m Δr²) = 7.03 amu^½ Å, and the furthest by 0.52 Å. At charge −1 the hole is on a host Mn 4.3 Å away. Charge −1 is never the lowest, so it is metastable. Charge −2 is never the lowest, so it is metastable. ΔQ counts only the supercell's atoms, so the frequency takes the relaxation energies E′ before any correction, 0.462 eV at charge −1 and 0.953 eV at −2. Taking that one coordinate as harmonic, ħω = ħ√(2E′)/ΔQ is then 8.8 and 12.7 meV. The Huang–Rhys factors, the corrected energies over those, are 85.5 and 104.5. An emission band's width is √(8 ln 2) S_g ħω_g √(coth(ħω_e/2kT)/S_e), where g is the state that it ends in and e the one that it starts from.

| The carrier comes from or goes to the | Zero-phonon line (eV) | Absorption (eV) | Emission (eV) | Width at 300 K (eV) |
|---|---|---|---|---|
| conduction band | 2.37 − 1.36 = 1.01 | 1.01 + 0.76 = 1.76 ± 0.09 | 1.01 − 1.33 = −0.32 ± 0.11 (so no light) |  |
| valence band | 1.36 | 1.36 + 1.33 = 2.69 ± 0.11 | 1.36 − 0.76 = 0.61 ± 0.09 | 0.35 |

### The O vacancy (+2/+1)

Among the native defects, the two relaxed states gave these values.

| State | E_defect − E_perfect (eV) | Far atoms' constant (V) | E_corr (eV) | E_f against the pure elements, at E_F = 0 (eV) |
|---|---|---|---|---|
| O vacancy at +2 | −2.020 | 0.144 | 0.404 | 2.68 |
| O vacancy at +1 | 3.385 | 0.088 | 0.085 | 2.78 |

At charge +2, with the atoms of charge +1, VASP ended with these iterations and levels, in eV.

```
       N       E                     dE             d eps       ncg     rms          rms(c)
...
DAV:  24    -0.106496936322E+04    0.97890E-03   -0.83656E-03  1720   0.324E-01    0.133E+00
DAV:  25    -0.106496856897E+04    0.79425E-03   -0.49804E-03  1960   0.259E-01    0.787E-01
DAV:  26    -0.106496899645E+04   -0.42748E-03   -0.32716E-03  1752   0.190E-01    0.823E-01
DAV:  27    -0.106496882157E+04    0.17488E-03   -0.26961E-03  1728   0.164E-01    0.214E-01
DAV:  28    -0.106496906945E+04   -0.24787E-03   -0.10866E-03  1384   0.724E-02    0.243E-01
DAV:  29    -0.106496905001E+04    0.19444E-04   -0.10227E-04   880   0.358E-02
   1 F= -.10649691E+04 E0= -.10649635E+04  d E =-.111112E-01  mag=     0.0000

  free  energy   TOTEN  =     -1064.96905001 eV
  energy  without entropy=    -1064.95793883  energy(sigma->0) =    -1064.96349442

 spin component 1
 k-point     1 :       0.2300    0.2700   -0.1670
  band No.  band energies     occupation
    372       4.6032      1.00000
    373       4.7274      1.00000
    374       4.7964      1.00000
    375       4.8172      0.99953
    376       4.8409      0.94889
    377       4.8549      0.73902
    378       4.8709      0.31256
    379       7.5920      0.00000
    380       8.4063      0.00000
    381       8.4928      0.00000
    382       8.5918      0.00000
    383       8.8089      0.00000
 spin component 2
 k-point     1 :       0.2300    0.2700   -0.1670
  band No.  band energies     occupation
    372       4.6785      1.00000
    373       4.7084      1.00000
    374       4.8197      1.00000
    375       4.8743      1.00000
    376       4.9153      1.00000
    377       4.9740      1.00000
    378       5.5256      0.00000
    379       7.5724      0.00000
    380       8.4098      0.00000
    381       8.4741      0.00000
    382       8.5814      0.00000
    383       8.7124      0.00000
```

This single point took 4 min of wall time on 16 CPU cores. Its potentials at the atoms were these, and are compared with those of the old charge's relaxed cell. Its atoms are O 1 to 53, S 54 to 59, Mn 60 to 77 and Sn 78 to 89.

```
       1 -73.2689       2 -73.2015       3 -73.3097       4 -72.8030       5 -72.8859
       6 -73.2749       7 -73.3820       8 -73.3975       9 -72.7754      10 -73.1744
      11 -74.3494      12 -74.5073      13 -74.0417      14 -74.2025      15 -73.0091
      16 -74.4942      17 -74.4648      18 -72.8059      19 -73.6906      20 -73.1442
      21 -73.3099      22 -72.8548      23 -73.1117      24 -73.1801      25 -73.5164
      26 -73.3318      27 -72.8868      28 -73.5395      29 -75.6957      30 -74.3398
      31 -74.0762      32 -74.0640      33 -72.8114      34 -74.4467      35 -74.4262
      36 -72.9492      37 -73.3959      38 -73.6711      39 -73.2085      40 -72.7947
      41 -73.0160      42 -73.1665      43 -73.6968      44 -73.4535      45 -72.8429
      46 -73.1108      47 -74.3542      48 -74.3391      49 -74.0622      50 -72.9747
      51 -75.5553      52 -74.5757      53 -72.9204      54 -92.5860      55 -92.4205
      56 -92.4108      57 -92.4263      58 -92.4091      59 -92.6265      60 -73.6686
      61 -73.2093      62 -73.3936      63 -73.3264      64 -73.4193      65 -73.4315
      66 -73.5503      67 -73.4413      68 -73.4778      69 -73.7932      70 -74.6845
      71 -73.1278      72 -73.5861      73 -73.9448      74 -73.4754      75 -73.3523
      76 -73.3176      77 -73.0705      78-106.7688      79-106.4751      80-106.4901
      81-106.6730      82-106.6554      83-106.5451      84-106.5188      85-106.8455
      86-106.6635      87-106.4203      88-106.6023      89-106.8937
```

Here p = −0.684, and C = 0.176 V with a scatter of 0.085 V, so the correction is 0.085 − 0.5476 × (0.316)² + 0.5476 × (1.316)² − (1.316)(0.176) − (+1)(0.088) = +0.660 eV. Charge +2 then relaxes by (−1064.9635 + (0.660)) − (−1065.4275 + (0.404)) = 0.72 eV. At these atoms the hole is spread widely enough to count as a band's, so the defect's own relaxation energy may be larger than this.

At charge +1, with the atoms of charge +2, VASP ended with these iterations and levels, in eV.

```
       N       E                     dE             d eps       ncg     rms          rms(c)
...
DAV:  13    -0.105950857627E+04   -0.86515E-02   -0.73015E-02  2248   0.872E-01    0.113E+00
DAV:  14    -0.105951360420E+04   -0.50279E-02   -0.33983E-02  1936   0.429E-01    0.730E-01
DAV:  15    -0.105951564516E+04   -0.20410E-02   -0.26138E-03  1752   0.153E-01    0.552E-01
DAV:  16    -0.105951975541E+04   -0.41103E-02   -0.10759E-02  2112   0.343E-01    0.235E-01
DAV:  17    -0.105952036638E+04   -0.61097E-03   -0.19442E-03  1584   0.118E-01    0.180E-01
DAV:  18    -0.105952039079E+04   -0.24412E-04   -0.92848E-04  1296   0.812E-02
   1 F= -.10595204E+04 E0= -.10595204E+04  d E =-.171136E-55  mag=    -0.9999

  free  energy   TOTEN  =     -1059.52039079 eV
  energy  without entropy=    -1059.52039079  energy(sigma->0) =    -1059.52039079

 spin component 1
 k-point     1 :       0.2300    0.2700   -0.1670
  band No.  band energies     occupation
    372       4.6991      1.00000
    373       4.7296      1.00000
    374       4.8305      1.00000
    375       4.8570      1.00000
    376       5.0062      1.00000
    377       6.0328      1.00000
    378       6.7253      0.00000
    379       7.5796      0.00000
    380       8.4742      0.00000
    381       8.5007      0.00000
    382       8.5622      0.00000
    383       8.8591      0.00000
 spin component 2
 k-point     1 :       0.2300    0.2700   -0.1670
  band No.  band energies     occupation
    373       4.7271      1.00000
    374       4.7609      1.00000
    375       4.7921      1.00000
    376       4.8432      1.00000
    377       4.9161      1.00000
    378       5.8005      1.00000
    379       7.5515      0.00000
    380       8.4651      0.00000
    381       8.5134      0.00000
    382       8.5437      0.00000
    383       8.8020      0.00000
    384       8.8474      0.00000
```

This single point took 4 min of wall time on 16 CPU cores. Its potentials at the atoms were these, and are compared with those of the old charge's relaxed cell. Its atoms are O 1 to 53, S 54 to 59, Mn 60 to 77 and Sn 78 to 89.

```
       1 -73.3639       2 -73.3214       3 -73.2700       4 -72.8167       5 -73.0622
       6 -73.3406       7 -73.5585       8 -73.4625       9 -72.9049      10 -73.2546
      11 -74.6103      12 -74.5731      13 -74.3234      14 -74.3249      15 -72.8698
      16 -74.6658      17 -74.6297      18 -72.9374      19 -73.3109      20 -73.2909
      21 -73.3089      22 -72.9303      23 -72.9014      24 -73.1712      25 -73.6345
      26 -73.4407      27 -72.7866      28 -73.0624      29 -74.4803      30 -74.5153
      31 -74.2551      32 -74.2570      33 -72.9721      34 -74.6808      35 -74.5089
      36 -73.0006      37 -73.3588      38 -73.4906      39 -73.4084      40 -72.7362
      41 -73.0614      42 -73.3123      43 -73.4967      44 -73.4103      45 -72.5378
      46 -73.2295      47 -74.5261      48 -74.3928      49 -74.0533      50 -72.9857
      51 -74.3231      52 -74.6375      53 -72.7525      54 -92.6730      55 -92.6556
      56 -92.6180      57 -92.6625      58 -92.4319      59 -90.7924      60 -73.3847
      61 -73.4962      62 -73.3287      63 -73.5498      64 -73.3555      65 -73.4722
      66 -73.5001      67 -73.2795      68 -73.4559      69 -73.2945      70 -73.7966
      71 -73.2717      72 -73.3606      73 -73.5450      74 -73.4688      75 -73.4231
      76 -73.3863      77 -73.2150      78-106.7407      79-106.5146      80-106.6433
      81-106.8738      82-106.7445      83-106.5628      84-106.5325      85-106.9379
      86-106.8488      87-106.5686      88-106.5478      89-106.7840
```

Here p = −1.368, and C = −0.071 V with a scatter of 0.052 V, so the correction is 0.404 − 0.5476 × (0.632)² + 0.5476 × (−0.368)² − (−0.368)(−0.071) − (−1)(0.144) = +0.377 eV. Charge +1 then relaxes by (−1059.5204 + (0.377)) − (−1060.0230 + (0.085)) = 0.79 eV.

The level is the difference of the two formation energies, 2.78 − (2.68) = 0.10 eV above the valence band. At charge +2 a hole is on a host Mn 3.0 Å away. A carrier spread out at the other charge's atoms, so the marked energies may be only bounds, with no band shape.

| The carrier comes from or goes to the | Zero-phonon line (eV) | Absorption (eV) | Emission (eV) | Width at 300 K (eV) |
|---|---|---|---|---|
| conduction band | 2.37 − 0.10 = 2.27 | 2.27 + 0.72 = 2.99 ± 0.12 or more | 2.27 − 0.79 = 1.48 ± 0.10 |  |
| valence band | 0.10 | 0.10 + 0.79 = 0.90 ± 0.10 | 0.10 − 0.72 = −0.62 ± 0.12 or less (so no light) |  |

### The O vacancy (+1/0)

Among the native defects, the two relaxed states gave these values.

| State | E_defect − E_perfect (eV) | Far atoms' constant (V) | E_corr (eV) | E_f against the pure elements, at E_F = 0 (eV) |
|---|---|---|---|---|
| O vacancy at +1 | 3.385 | 0.088 | 0.085 | 2.78 |
| O vacancy at 0 | 9.111 | 0.000 | 0.000 | 3.43 |

At charge +1, with the atoms of charge 0, VASP ended with these iterations and levels, in eV.

```
       N       E                     dE             d eps       ncg     rms          rms(c)
...
DAV:  16    -0.105948674963E+04    0.93167E-02   -0.82779E-02  1640   0.758E-01    0.105E+00
DAV:  17    -0.105949710205E+04   -0.10352E-01   -0.21467E-02  2024   0.332E-01    0.834E-01
DAV:  18    -0.105949856596E+04   -0.14639E-02   -0.10530E-02  1912   0.281E-01    0.544E-01
DAV:  19    -0.105949977438E+04   -0.12084E-02   -0.40447E-03  2000   0.199E-01    0.237E-01
DAV:  20    -0.105950072686E+04   -0.95248E-03   -0.16721E-03  1520   0.120E-01    0.458E-01
DAV:  21    -0.105950061236E+04    0.11449E-03   -0.67356E-04  1152   0.753E-02
   1 F= -.10595006E+04 E0= -.10594977E+04  d E =-.581698E-02  mag=    -0.8911

  free  energy   TOTEN  =     -1059.50061236 eV
  energy  without entropy=    -1059.49479538  energy(sigma->0) =    -1059.49770387

 spin component 1
 k-point     1 :       0.2300    0.2700   -0.1670
  band No.  band energies     occupation
    372       4.6478      1.00000
    373       4.8063      1.00000
    374       4.8671      1.00000
    375       4.8814      1.00000
    376       4.9143      0.98969
    377       4.9202      0.97125
    378       4.9646      0.10691
    379       7.5956      0.00000
    380       8.0546      0.00000
    381       8.4105      0.00000
    382       8.6134      0.00000
    383       8.6813      0.00000
 spin component 2
 k-point     1 :       0.2300    0.2700   -0.1670
  band No.  band energies     occupation
    373       4.7049      1.00000
    374       4.7449      1.00000
    375       4.8186      1.00000
    376       4.8594      1.00000
    377       4.9057      0.99826
    378       4.9257      0.93389
    379       7.5745      0.00000
    380       8.0724      0.00000
    381       8.3836      0.00000
    382       8.6060      0.00000
    383       8.7258      0.00000
    384       8.7895      0.00000
```

This single point took 6 min of wall time on 16 CPU cores. Its potentials at the atoms were these, and are compared with those of the old charge's relaxed cell. Its atoms are O 1 to 53, S 54 to 59, Mn 60 to 77 and Sn 78 to 89.

```
       1 -73.1682       2 -73.1247       3 -73.3632       4 -72.7419       5 -72.8666
       6 -73.2629       7 -73.3791       8 -73.2574       9 -72.7260      10 -73.1554
      11 -74.3446      12 -74.4899      13 -74.0611      14 -74.1698      15 -73.0049
      16 -74.4903      17 -74.4353      18 -72.7705      19 -73.4442      20 -73.1217
      21 -73.2768      22 -72.7736      23 -73.1156      24 -73.1473      25 -73.4505
      26 -73.2460      27 -72.7710      28 -73.4162      29 -75.4062      30 -74.3088
      31 -74.1028      32 -74.0312      33 -72.7799      34 -74.4354      35 -74.4908
      36 -72.8613      37 -73.2947      38 -73.4680      39 -73.2439      40 -72.7410
      41 -72.9572      42 -73.2169      43 -73.7321      44 -73.3677      45 -72.9238
      46 -73.1509      47 -74.4126      48 -74.3907      49 -74.1723      50 -72.9062
      51 -75.2422      52 -74.6271      53 -72.9834      54 -92.6286      55 -92.4459
      56 -92.3947      57 -92.4291      58 -92.5210      59 -92.1517      60 -73.4407
      61 -73.2480      62 -73.4019      63 -73.3269      64 -73.2289      65 -73.3255
      66 -73.3963      67 -73.4821      68 -73.3042      69 -73.6235      70 -74.2613
      71 -73.1432      72 -73.4561      73 -74.0553      74 -73.3727      75 -73.4037
      76 -73.2601      77 -73.2192      78-106.7960      79-106.5007      80-106.4572
      81-106.6605      82-106.7134      83-106.4986      84-106.5060      85-106.7759
      86-106.6956      87-106.4684      88-106.5800      89-106.8496
```

Here p = 0.000, and C = 0.105 V with a scatter of 0.053 V, so the correction is 0.000 − 0.5476 × (0.000)² + 0.5476 × (1.000)² − (1.000)(0.105) − (+1)(0.000) = +0.443 eV. Charge +1 then relaxes by (−1059.4977 + (0.443)) − (−1060.0230 + (0.085)) = 0.88 eV.

At charge 0, with the atoms of charge +1, VASP ended with these iterations and levels, in eV.

```
       N       E                     dE             d eps       ncg     rms          rms(c)
...
DAV:  14    -0.105370341160E+04   -0.60761E-02   -0.33965E-02  1648   0.432E-01    0.512E-01
DAV:  15    -0.105370415083E+04   -0.73924E-03   -0.61668E-03  1792   0.179E-01    0.332E-01
DAV:  16    -0.105370514101E+04   -0.99018E-03   -0.93332E-03  1784   0.249E-01    0.203E-01
DAV:  17    -0.105370599618E+04   -0.85517E-03   -0.22764E-03  1608   0.136E-01    0.121E-01
DAV:  18    -0.105370632919E+04   -0.33301E-03   -0.18192E-03  1616   0.927E-02    0.100E-01
DAV:  19    -0.105370623190E+04    0.97286E-04   -0.34466E-04   904   0.540E-02
   1 F= -.10537062E+04 E0= -.10537062E+04  d E =-.118170E-18  mag=    -0.0000

  free  energy   TOTEN  =     -1053.70623190 eV
  energy  without entropy=    -1053.70623190  energy(sigma->0) =    -1053.70623190

 spin component 1
 k-point     1 :       0.2300    0.2700   -0.1670
  band No.  band energies     occupation
    373       4.7082      1.00000
    374       4.8126      1.00000
    375       4.8794      1.00000
    376       5.2441      1.00000
    377       5.5651      1.00000
    378       6.7539      1.00000
    379       7.5796      0.00000
    380       8.4625      0.00000
    381       8.5285      0.00000
    382       8.5727      0.00000
    383       8.8796      0.00000
    384       8.9219      0.00000
 spin component 2
 k-point     1 :       0.2300    0.2700   -0.1670
  band No.  band energies     occupation
    373       4.7013      1.00000
    374       4.7465      1.00000
    375       4.7830      1.00000
    376       4.8644      1.00000
    377       4.9288      1.00000
    378       6.7101      1.00000
    379       7.5611      0.00000
    380       8.4828      0.00000
    381       8.5502      0.00000
    382       8.5863      0.00000
    383       8.8352      0.00000
    384       8.8978      0.00000
```

This single point took 13 min of wall time on 16 CPU cores. Its potentials at the atoms were these, and are compared with those of the old charge's relaxed cell. Its atoms are O 1 to 53, S 54 to 59, Mn 60 to 77 and Sn 78 to 89.

```
       1 -73.4331       2 -73.3536       3 -73.2690       4 -72.8700       5 -73.1413
       6 -73.3955       7 -73.5911       8 -73.5163       9 -72.9447      10 -73.3240
      11 -74.6404      12 -74.5349      13 -74.3826      14 -74.2858      15 -72.8091
      16 -74.7217      17 -74.6971      18 -72.9533      19 -73.2293      20 -73.3667
      21 -73.3751      22 -72.9515      23 -73.0053      24 -73.2857      25 -73.6186
      26 -73.4122      27 -72.8578      28 -72.9825      29 -73.5651      30 -74.6199
      31 -74.2589      32 -74.3433      33 -73.0392      34 -74.7069      35 -74.5393
      36 -72.9684      37 -73.3040      38 -73.2685      39 -73.4299      40 -72.8105
      41 -73.0748      42 -73.3285      43 -73.4095      44 -73.3069      45 -72.5865
      46 -73.2726      47 -74.5789      48 -74.4428      49 -74.0317      50 -72.9020
      51 -73.7107      52 -74.5478      53 -72.7233      54 -92.6170      55 -92.7235
      56 -92.7179      57 -92.6923      58 -92.4467      59 -89.6784      60 -73.4458
      61 -73.5345      62 -73.2538      63 -73.5779      64 -73.3957      65 -73.4461
      66 -73.5677      67 -73.1764      68 -73.4532      69 -73.2984      70 -72.4706
      71 -73.3465      72 -73.3947      73 -73.4390      74 -73.4947      75 -73.4478
      76 -73.4077      77 -73.3067      78-106.7588      79-106.6087      80-106.7017
      81-106.9516      82-106.7907      83-106.5864      84-106.6084      85-106.8678
      86-106.8873      87-106.6129      88-106.5565      89-106.6650
```

Here p = −0.684, and C = −0.045 V with a scatter of 0.043 V, so the correction is 0.085 − 0.5476 × (0.316)² + 0.5476 × (−0.684)² − (−0.684)(−0.045) − (−1)(0.088) = +0.344 eV. Charge 0 then relaxes by (−1053.7062 + (0.344)) − (−1054.2965 + (0.000)) = 0.93 eV.

The level is the difference of the two formation energies, 3.43 − (2.78) = 0.66 eV above the valence band. Between the two relaxed structures the atoms move by ΔQ = √(Σ m Δr²) = 2.63 amu^½ Å, and the furthest by 0.18 Å. ΔQ counts only the supercell's atoms, so the frequency takes the relaxation energies E′ before any correction, 0.525 eV at charge +1 and 0.590 eV at 0. Taking that one coordinate as harmonic, ħω = ħ√(2E′)/ΔQ is then 25.2 and 26.7 meV. The Huang–Rhys factors, the corrected energies over those, are 35.1 and 35.0. An emission band's width is √(8 ln 2) S_g ħω_g √(coth(ħω_e/2kT)/S_e), where g is the state that it ends in and e the one that it starts from.

| The carrier comes from or goes to the | Zero-phonon line (eV) | Absorption (eV) | Emission (eV) | Width at 300 K (eV) |
|---|---|---|---|---|
| conduction band | 2.37 − 0.66 = 1.72 | 1.72 + 0.88 = 2.60 ± 0.06 | 1.72 − 0.93 = 0.78 ± 0.05 | 0.55 |
| valence band | 0.66 | 0.66 + 0.93 = 1.59 ± 0.05 | 0.66 − 0.88 = −0.23 ± 0.06 (so no light) |  |

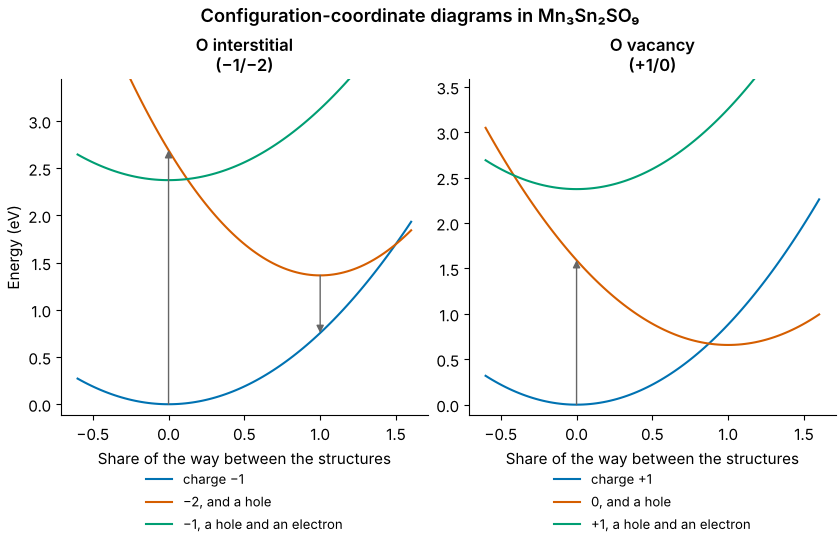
For two transitions that have a band shape, each charge state's energy along the straight line between the two relaxed structures, drawn as a parabola through its two calculated points. The arrow up is absorption of an electron from the valence band into the defect, and any arrow down is emission as a hole is caught. The green curve is the blue one raised by the gap.

### Limits

Only two points fix each parabola, so a large change of structure is described roughly. No transition's strength was calculated, nor the rate at which it would pass without light, so these are where bands would lie and not how bright they would be. An absorption above the gap would be hidden by the crystal's own. The error bars leave out the cell's size and the functional. The Mn-on-Sn antisite (+1/0) is left out, as the orbital that would be filled or emptied is centred far from the defect.
